# Simulated properties of Mn2Zn3Cu2Ni2Cl18, polymorph F2 (part 6 of 6)

The nominal charges in Mn2Zn3Cu2Ni2Cl18 are Mn +2, Zn +2, Cu +2, Ni +2 and Cl -1. A structure search gave the polymorphs and their orderings their names. “The learned potential” is the interatomic potential of that search. PET-MAD and PET-OMat are open learned potentials, and are named wherever they're used. These logs supplement a report on the compound, whose other calculations supply the inputs that aren't derived here.

S469, an ordered state of polymorph F2, as relaxed in r²SCAN+rVV10 with no U, in fractional coordinates:
P1; a 6.228, b 12.157, c 15.694, α 75.9, β 84.2, γ 79.0
Mn 0.499 0.994 0.496
Mn 0.943 0.109 0.553
Mn 0.833 0.336 0.666
Mn 0.279 0.450 0.723
Zn 0.056 0.897 0.948
Zn 0.723 0.566 0.781
Zn 0.168 0.676 0.837
Zn 0.612 0.767 0.383
Zn 0.056 0.878 0.439
Zn 0.500 0.011 0.003
Cu 0.943 0.119 0.058
Cu 0.388 0.226 0.112
Cu 0.833 0.332 0.166
Cu 0.278 0.439 0.219
Ni 0.612 0.788 0.893
Ni 0.388 0.222 0.609
Ni 0.723 0.546 0.273
Ni 0.167 0.657 0.328
Cl 0.929 0.866 0.817
Cl 0.735 0.798 0.517
Cl 0.389 0.974 0.871
Cl 0.493 0.757 0.761
Cl 0.295 0.711 0.970
Cl 0.171 0.910 0.575
Cl 0.303 0.204 0.978
Cl 0.079 0.143 0.689
Cl 0.697 0.302 0.530
Cl 0.839 0.090 0.928
Cl 0.610 0.034 0.634
Cl 0.505 0.252 0.743
Cl 0.606 0.534 0.645
Cl 0.401 0.487 0.860
Cl 0.044 0.646 0.702
Cl 0.166 0.411 0.585
Cl 0.947 0.374 0.805
Cl 0.841 0.602 0.915
Cl 0.940 0.842 0.305
Cl 0.726 0.820 0.025
Cl 0.377 0.956 0.359
Cl 0.489 0.731 0.251
Cl 0.285 0.687 0.459
Cl 0.157 0.936 0.082
Cl 0.271 0.193 0.476
Cl 0.020 0.146 0.190
Cl 0.757 0.305 0.033
Cl 0.830 0.070 0.414
Cl 0.582 0.040 0.140
Cl 0.464 0.253 0.245
Cl 0.640 0.517 0.138
Cl 0.394 0.472 0.345
Cl 0.053 0.619 0.199
Cl 0.201 0.412 0.087
Cl 0.918 0.357 0.298
Cl 0.847 0.578 0.402
Mn has 6 Cl at 2.51–2.53 Å; Zn has 6 Cl at 2.38–2.57 Å; Cu has 6 Cl at 2.29–2.73 Å; Ni has 6 Cl at 2.34–2.46 Å.
By those neighbours, the Mn polyhedra share edges with one another and form chains; the Zn polyhedra share edges with one another and form chains; the Cu polyhedra share edges with one another and form chains; the Ni polyhedra share edges with one another and form isolated groups and chains. All the bonds between cations and anions together form sheets.

A calculation below may use another cell or other axes, or relax the structure again.

## Native point defects in polymorph F2 of Mn₂Zn₃Cu₂Ni₂Cl₁₈

### The set-up

The host is state S469, which belongs to polymorph F2. Its space group is P1, with 54 atoms in its smallest cell. Only one of the polymorph's orderings was used, and it stands for orderings with 75% of the weight at 300 K.

Each defect is put in a supercell of 108 atoms, whose edges are 12.46, 12.55 and 15.69 Å and whose angles are 79.3°, 84.2° and 108.1°. A defect lies 12.46 Å from its nearest image. The supercell's vectors are the rows (2, 0, 0), (−1, 1, 0) and (0, 0, 1) in the small cell's. The cell is held at the perfect crystal's size and shape, as suits a dilute defect, and all the atoms move, with no symmetry imposed.

The energies are from VASP in r²SCAN+rVV10, with plane waves to 330 eV and lighter PAW datasets than the crystal's own relaxation had, as is usual for supercells. The supercell has one k-point, (0.230, −0.230, 0.500), chosen so that the waves of the shortest lattice vectors are small there, which is meant to average a defect level's dispersion. A second point, (0.188, −0.313, −0.208), is used to measure the error of that choice. VASP's output for the small cell, with these settings, ended as follows.

```
       N       E                     dE             d eps       ncg     rms          rms(c)
...
DAV:  23    -0.464633457701E+03    0.45703E-02   -0.22811E-02 23990   0.177E+00    0.183E-01
DAV:  24    -0.464638210189E+03   -0.47525E-02   -0.48178E-02 15140   0.537E-01    0.388E-01
DAV:  25    -0.464638088930E+03    0.12126E-03   -0.14396E-03 19640   0.195E-01    0.304E-01
DAV:  26    -0.464637820813E+03    0.26812E-03   -0.15992E-04 16470   0.136E-01    0.251E-01
DAV:  27    -0.464637687376E+03    0.13344E-03   -0.52976E-04 22750   0.236E-01    0.131E-01
DAV:  28    -0.464637660943E+03    0.26433E-04   -0.30419E-04 19180   0.126E-01    0.122E-01
DAV:  29    -0.464637626706E+03    0.34236E-04   -0.41909E-05 12020   0.107E-01    0.976E-02
DAV:  30    -0.464637618362E+03    0.83446E-05   -0.22953E-04 17610   0.890E-02
   1 F= -.46463762E+03 E0= -.46463762E+03  d E =-.207283E-13  mag=    15.9999

  free  energy   TOTEN  =      -464.63761836 eV
  energy  without entropy=     -464.63761836  energy(sigma->0) =     -464.63761836
```

The perfect supercell's runs took 105 min of wall time on 16 CPU cores. VASP's last iterations for it, and its energy in eV, were these.

```
       N       E                     dE             d eps       ncg     rms          rms(c)
DAV:   1    -0.929302727998E+03   -0.92930E+03   -0.11475E-04  1048   0.751E-02    0.198E-02
DAV:   2    -0.929302728907E+03   -0.90925E-06   -0.33458E-05  1048   0.134E-02    0.187E-02
DAV:   3    -0.929302730359E+03   -0.14523E-05   -0.11227E-05  1048   0.881E-03
   1 F= -.92930273E+03 E0= -.92930273E+03  d E =-.278405E-21  mag=    32.0000

  free  energy   TOTEN  =      -929.30273036 eV
  energy  without entropy=     -929.30273036  energy(sigma->0) =     -929.30273036
```

With the second sampling of k, which measures the error of the first, it gave this.

```
   1 F= -.92928888E+03 E0= -.92928888E+03  d E =-.584911E-47  mag=    32.0000
```

Its levels round the gap, in eV, were these.

```
 spin component 1
 k-point     1 :       0.2300   -0.2300    0.5000
  band No.  band energies     occupation
    471       1.4156      1.00000
    472       1.4206      1.00000
    473       1.4650      1.00000
    474       1.4769      1.00000
    475       1.4841      1.00000
    476       1.5040      1.00000
    477       2.8907      0.00000
    478       2.8970      0.00000
    479       2.9100      0.00000
    480       2.9171      0.00000
    481       3.0273      0.00000
    482       3.0317      0.00000
 spin component 2
 k-point     1 :       0.2300   -0.2300    0.5000
  band No.  band energies     occupation
    439       0.9197      1.00000
    440       0.9282      1.00000
    441       0.9417      1.00000
    442       0.9685      1.00000
    443       1.0293      1.00000
    444       1.0495      1.00000
    445       4.2927      0.00000
    446       4.2951      0.00000
    447       4.3133      0.00000
    448       4.3173      0.00000
    449       4.3234      0.00000
    450       4.3266      0.00000
```

It printed this electrostatic potential at each atom, as an electron's energy in eV. Its atoms are Cl 1 to 72, Mn 73 to 80, Ni 81 to 88, Cu 89 to 96 and Zn 97 to 108.

```
       1 -96.2062       2 -96.1078       3 -96.1565       4 -96.1645       5 -96.1997
       6 -96.0799       7 -95.9401       8 -96.0954       9 -96.0727      10 -96.2090
      11 -96.0854      12 -96.0782      13 -96.0891      14 -96.1073      15 -96.1139
      16 -96.0800      17 -96.0857      18 -96.1425      19 -96.1521      20 -96.1355
      21 -96.0977      22 -96.1697      23 -96.1543      24 -96.2372      25 -96.0794
      26 -96.1288      27 -96.1089      28 -96.0770      29 -95.9456      30 -96.1268
      31 -95.9348      32 -96.3357      33 -96.3283      34 -96.1243      35 -95.9403
      36 -96.1706      37 -96.2065      38 -96.1086      39 -96.1564      40 -96.1625
      41 -96.1988      42 -96.0804      43 -95.9394      44 -96.0949      45 -96.0777
      46 -96.2089      47 -96.0882      48 -96.0878      49 -96.0899      50 -96.1022
      51 -96.1140      52 -96.0924      53 -96.0840      54 -96.1409      55 -96.1520
      56 -96.1345      57 -96.1000      58 -96.1700      59 -96.1550      60 -96.2379
      61 -96.0834      62 -96.1297      63 -96.1082      64 -96.0743      65 -95.9453
      66 -96.1277      67 -95.9336      68 -96.3365      69 -96.3286      70 -96.1247
      71 -95.9397      72 -96.1682      73 -76.9570      74 -76.9571      75 -76.9524
      76 -76.9583      77 -76.9562      78 -76.9570      79 -76.9504      80 -76.9595
      81 -95.1679      82 -95.1787      83 -95.0328      84 -95.1434      85 -95.1677
      86 -95.1819      87 -95.0323      88 -95.1435      89 -74.5817      90 -74.4895
      91 -74.4493      92 -74.5807      93 -74.5818      94 -74.4895      95 -74.4488
      96 -74.5808      97 -41.6653      98 -41.6841      99 -41.6978     100 -41.6700
     101 -41.6792     102 -41.5759     103 -41.6650     104 -41.6827     105 -41.6970
     106 -41.6700     107 -41.6792     108 -41.5758
```

With these settings the largest force in the small cell was 0.116 eV/Å, so its atoms were relaxed again, which left 0.017 eV/Å on a 4×2×2 mesh. All the work on the small cell took 38 min of wall time on 60 CPU cores. The perfect supercell's energy is −929.3027 eV, or −8.6047 eV per atom, against −464.6376/54 = −8.6044 from the small cell on that mesh. Defects are compared with the perfect supercell, and the second sampling shows how much of that difference cancels. The ions' moments start with 4 Mn + 2 Ni up and 2 Ni + 4 Cu down in the cell of 54 atoms, an order taken from the study of its magnetism. A Hubbard term is added, with U − J = 1.7 eV on the d shell of Mn (fitted to give half of HSE06's gap), 2.3 eV on the d shell of Ni (fitted so that the shell has HSE06's moment) and 3.3 eV on the d shell of Cu (fitted so that the shell has HSE06's moment), in the crystal and in every phase that holds those elements.

A defect's formation energy is

E_f = E_defect − E_perfect + E_corr − Σ n_i μ_i + q (E_v + E_F),

where n_i atoms of element i are added from a reservoir at the chemical potential μ_i, q is the defect's charge, E_v is the top of the valence band, E_F is the Fermi level above it, and E_corr removes what the charge owes to the cell's finite size. The sections that follow find each term.

### The band edges and the screening

These are the small cell's levels, in eV, at the k-points that hold the valence band's top and the conduction band's bottom.

```
 spin component 1
 k-point     2 :       0.0000    0.0000    0.5000
  band No.  band energies     occupation
    235       1.3635      1.00000
    236       1.3911      1.00000
    237       1.4621      1.00000
    238       1.5081      1.00000
    239       2.8890      0.00000
    240       2.9239      0.00000
    241       3.0296      0.00000
    242       3.0880      0.00000
```

In the small cell the valence band's top is at 1.508 eV and the conduction band's bottom at 2.889 eV, from the cell's mean electrostatic potential. That is a gap of 1.38 eV with the Hubbard term, against 0.67 eV with the fuller PAW datasets and cutoff of the crystal's own relaxation and no such term, where the spins were also parallel.

The edges aren't shifted to a hybrid functional's here, so E_v = 1.508 eV and the gap of 1.38 eV are those of r²SCAN+rVV10+U. The calculation of the optical properties, which has its error bar, gave this polymorph an HSE06 gap of 2.43 eV, 1.05 eV wider than the one used here. So a level's distance from an edge may be off by about that much, and the free carriers are probably overcounted.

A charged defect is screened by both the electrons and the relaxed ions, so its correction needs the static permittivity.

DFT gave this polymorph's dielectric response for other orderings, so its mean over directions stands in for the tensor, and its principal values are 7.1, 7.1 and 7.1.

| Static permittivity | x | y | z |
|---|---|---|---|
| x | 7.10 | 0.00 | 0.00 |
| y | 0.00 | 7.10 | 0.00 |
| z | 0.00 | 0.00 | 7.10 |

### The chemical potentials

The potentials must add up to the crystal's energy, and mustn't be so high that another phase would grow instead. From the competing phases that the structure search had relaxed in its learned potential, those that bound this region were picked, with the pure elements, and calculated with the supercells' settings. Each takes the form that that potential puts lowest at 0 K, or a nearly equal one, so molecular elements are solids or lone molecules with no thermal energy. A U suits ions and not metals, so the pure metals that have one, and their alloys, may be far too high, the more so if they ran without moments. That shifts their Δμ and every value against the pure elements, but cancels under any condition that those phases don't bound. A phase whose cell had already been relaxed in DFT, for the crystal's stability, keeps that cell, and only its atoms move.

VASP's last line for each phase is this, with the cell that it's for.

```
Cl4             1 F= -.23795499E+02 E0= -.23795499E+02  d E =-.137388E-20
Cl2Ni1          1 F= -.25875357E+02 E0= -.25875357E+02  d E =-.201214E-29  mag=     2.0000
Cl2Mn1          1 F= -.30569419E+02 E0= -.30569419E+02  d E =-.117172E-80  mag=     5.0000
Mn29            1 F= -.38060043E+03 E0= -.38055190E+03  d E =-.970641E-01  mag=   113.2596
Cl2Cu1          1 F= -.23534995E+02 E0= -.23534995E+02  d E =-.581167E-23  mag=     1.0000
Cl4Zn2          1 F= -.48520244E+02 E0= -.48520244E+02  d E =-.170143E-24
Cu1             1 F= -.94205610E+01 E0= -.94198908E+01  d E =-.134056E-02
Ni1             1 F= -.10286354E+02 E0= -.10283862E+02  d E =-.498380E-02  mag=     0.7808
Zn2             1 F= -.17116649E+02 E0= -.17116188E+02  d E =-.922897E-03
Cl1Cu1          1 F= -.16600346E+02 E0= -.16600346E+02  d E =-.318411E-39
```

A phase's energy is its E0 over its atoms, and its formation energy is that less the pure elements' in the same proportions. For the crystal that is −8.6044 − (0.0741 × (−13.1225) + 0.1111 × (−8.5581) + 0.0741 × (−9.4199) + 0.0741 × (−10.2839) + 0.6667 × (−5.9489)) = −1.256 eV per atom.

| Phase | Space group | Energy (eV/atom) | Formation energy (eV/atom) | In the learned potential | Source | Wall time |
|---|---|---|---|---|---|---|
| Cl | Cmce | −5.9489 | 0.000 | 0.000 | DFT | 3 min on 16 CPU cores, with the cell's relaxation |
| NiCl₂ | R-3m | −8.6251 | −1.231 | −0.977 | DFT | 1 min on 16 CPU cores, with the cell held |
| MnCl₂ | R-3m | −10.1898 | −1.850 | −1.599 | DFT | 2 min on 16 CPU cores, with the cell held |
| Mn | I-43m | −13.1225 | 0.000 | 0.000 | DFT | 184 min on 60 CPU cores, with the cell's relaxation |
| CuCl₂ | C2/m | −7.8450 | −0.739 | −0.626 | DFT | 3 min on 16 CPU cores, with the cell held |
| ZnCl₂ | P4_2/nmc | −8.0867 | −1.268 | −1.333 | DFT | 57 s on 16 CPU cores, with the cell held |
| Cu | Fm-3m | −9.4199 | 0.000 | 0.000 | DFT | 2 min on 16 CPU cores, with the cell's relaxation |
| Ni | Fm-3m | −10.2839 | 0.000 | 0.000 | DFT | 35 s on 16 CPU cores, with the cell held |
| Zn | P6_3/mmc | −8.5581 | 0.000 | 0.000 | DFT | 2 min on 16 CPU cores, with the cell's relaxation |
| CuCl | F-43m | −8.3002 | −0.616 | −0.595 | DFT | 18 s on 16 CPU cores, with the cell held |
| Mn₂Zn₃Cu₂Ni₂Cl₁₈ | P1 | −8.6044 | −1.256 |  | DFT |  |

With these settings the crystal lies 16 meV per atom above a mixture of NiCl₂, MnCl₂, CuCl₂ and ZnCl₂, so no chemical potentials make it stable. A choice has to be made, and the one made here is to raise every other phase by those 16 meV per atom. The crystal then just touches that mixture, and the potentials can move only as far as the mixture's own can. This describes a metastable crystal that is kept from splitting, and a potential can exceed its pure element's by that much.

Writing Δμ for a potential less the pure element's, the crystal requires 0.0741 Δμ(Mn) + 0.1111 Δμ(Zn) + 0.0741 Δμ(Cu) + 0.0741 Δμ(Ni) + 0.6667 Δμ(Cl) = −1.256 eV. The region's corners are these, in eV.

| Δμ(Mn) | Δμ(Zn) | Δμ(Cu) | Δμ(Ni) | Δμ(Cl) | Phases that it touches |
|---|---|---|---|---|---|
| −5.53 | −3.79 | −2.20 | −3.68 | 0.02 | Cl, NiCl₂, MnCl₂, CuCl₂, ZnCl₂ |
| −3.56 | −1.82 | −0.23 | −1.71 | −0.97 | NiCl₂, MnCl₂, CuCl₂, ZnCl₂, CuCl |

Two conditions are followed in full, each the mean of the corners at one extreme. Cl-rich, where the crystal touches Cl, NiCl₂, MnCl₂, CuCl₂ and ZnCl₂, has Δμ = −5.53 eV for Mn, −3.79 eV for Zn, −2.20 eV for Cu, −3.68 eV for Ni and 0.02 eV for Cl. Cl-poor, where the crystal touches NiCl₂, MnCl₂, CuCl₂, ZnCl₂ and CuCl, has Δμ = −3.56 eV for Mn, −1.82 eV for Zn, −0.23 eV for Cu, −1.71 eV for Ni and −0.97 eV for Cl.

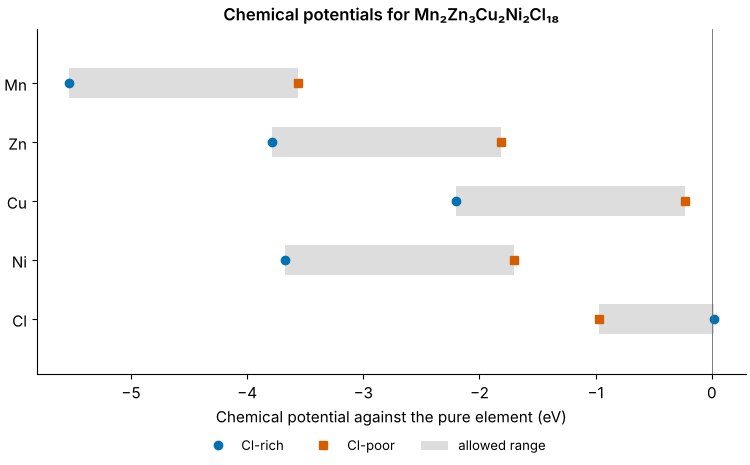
The range over which each element's chemical potential can vary, and its values under the two conditions that are used. The ranges aren't independent, since the potentials must add up to the crystal's own energy.

### Choosing each defect's site

The small cell has 54 distinct sites, and the widest corners of the atoms' Voronoi cells give 8 distinct voids. Its vectors are (6.228, 0.001, −0.002), (2.326, 11.932, −0.018) and (1.590, 3.597, 15.193) Å.

| Site | Fractional coordinates | In the small cell | Nearest atom (Å) |
|---|---|---|---|
| Mn1 | 0.499 0.994 0.496 | 1 |  |
| Mn2 | 0.943 0.109 0.553 | 1 |  |
| Mn3 | 0.834 0.336 0.666 | 1 |  |
| Mn4 | 0.279 0.450 0.723 | 1 |  |
| Zn1 | 0.057 0.898 0.948 | 1 |  |
| Zn2 | 0.723 0.567 0.781 | 1 |  |
| Zn3 | 0.169 0.676 0.837 | 1 |  |
| Zn4 | 0.612 0.768 0.383 | 1 |  |
| Zn5 | 0.057 0.878 0.439 | 1 |  |
| Zn6 | 0.500 0.011 0.003 | 1 |  |
| Cu1 | 0.944 0.119 0.058 | 1 |  |
| Cu2 | 0.389 0.226 0.112 | 1 |  |
| Cu3 | 0.833 0.333 0.166 | 1 |  |
| Cu4 | 0.279 0.439 0.219 | 1 |  |
| Ni1 | 0.612 0.788 0.893 | 1 |  |
| Ni2 | 0.389 0.222 0.609 | 1 |  |
| Ni3 | 0.724 0.546 0.272 | 1 |  |
| Ni4 | 0.167 0.657 0.328 | 1 |  |
| Cl1 | 0.930 0.866 0.816 | 1 |  |
| Cl2 | 0.735 0.798 0.517 | 1 |  |
| Cl3 | 0.389 0.974 0.871 | 1 |  |
| Cl4 | 0.493 0.757 0.761 | 1 |  |
| Cl5 | 0.295 0.711 0.970 | 1 |  |
| Cl6 | 0.172 0.910 0.575 | 1 |  |
| Cl7 | 0.303 0.204 0.978 | 1 |  |
| Cl8 | 0.079 0.143 0.689 | 1 |  |
| Cl9 | 0.697 0.302 0.530 | 1 |  |
| Cl10 | 0.840 0.091 0.928 | 1 |  |
| Cl11 | 0.611 0.034 0.634 | 1 |  |
| Cl12 | 0.506 0.252 0.743 | 1 |  |
| Cl13 | 0.606 0.534 0.645 | 1 |  |
| Cl14 | 0.402 0.488 0.860 | 1 |  |
| Cl15 | 0.044 0.646 0.702 | 1 |  |
| Cl16 | 0.167 0.411 0.585 | 1 |  |
| Cl17 | 0.947 0.374 0.805 | 1 |  |
| Cl18 | 0.841 0.602 0.914 | 1 |  |
| Cl19 | 0.940 0.842 0.305 | 1 |  |
| Cl20 | 0.726 0.820 0.025 | 1 |  |
| Cl21 | 0.377 0.957 0.359 | 1 |  |
| Cl22 | 0.490 0.731 0.251 | 1 |  |
| Cl23 | 0.285 0.687 0.459 | 1 |  |
| Cl24 | 0.157 0.936 0.082 | 1 |  |
| Cl25 | 0.272 0.193 0.476 | 1 |  |
| Cl26 | 0.021 0.146 0.190 | 1 |  |
| Cl27 | 0.757 0.305 0.033 | 1 |  |
| Cl28 | 0.830 0.070 0.414 | 1 |  |
| Cl29 | 0.582 0.041 0.140 | 1 |  |
| Cl30 | 0.464 0.253 0.245 | 1 |  |
| Cl31 | 0.640 0.517 0.138 | 1 |  |
| Cl32 | 0.394 0.472 0.345 | 1 |  |
| Cl33 | 0.054 0.620 0.199 | 1 |  |
| Cl34 | 0.202 0.413 0.087 | 1 |  |
| Cl35 | 0.918 0.357 0.298 | 1 |  |
| Cl36 | 0.847 0.578 0.402 | 1 |  |
| void 1 | 0.157 0.159 0.335 | 1 | 2.54 |
| void 2 | 0.597 0.268 0.388 | 1 | 2.52 |
| void 3 | 0.187 0.179 0.836 | 1 | 2.52 |
| void 4 | 0.078 0.407 0.941 | 1 | 2.51 |
| void 5 | 0.623 0.289 0.880 | 1 | 2.51 |
| void 6 | 0.791 0.831 0.661 | 1 | 2.46 |
| void 7 | 0.987 0.614 0.558 | 1 | 2.46 |
| void 8 | 0.769 0.072 0.781 | 1 | 2.46 |

Every vacancy, interstitial and antisite was first relaxed, shaken and neutral, in the potential PET-MAD, with the far atoms held, and the lowest site of each kind went on to DFT. Cations and anions were put on one another's sites only where their electronegativities are close. Such a potential knows no charge states, so a charged defect may prefer another site. The table gives the energy that it returned for each, in eV, with a star where the relaxation hadn't ended. The perfect supercell's was −414.219.

| Defect | Sites | Chosen |
|---|---|---|
| Mn vacancy | Mn1 −404.524; Mn2 −404.417; Mn3 −404.393; Mn4 −404.338 | Mn1 |
| Mn interstitial | void 1 −423.345; void 2 −423.120; void 3 −422.786; void 4 −423.511; void 5 −423.247; void 6 −421.911; void 7 −421.716; void 8 −422.689 | void 4 |
| Mn-on-Zn antisite | Zn1 −421.111; Zn2 −420.743; Zn3 −420.915; Zn4 −420.820; Zn5 −420.703; Zn6 −421.255 | Zn6 |
| Mn-on-Cu antisite | Cu1 −420.434; Cu2 −420.699; Cu3 −420.778; Cu4 −420.619 | Cu3 |
| Mn-on-Ni antisite | Ni1 −418.201; Ni2 −417.820; Ni3 −418.548; Ni4 −418.216 | Ni3 |
| Zn vacancy | Zn1 −409.603; Zn2 −410.904; Zn3 −410.422*; Zn4 −410.428; Zn5 −411.020; Zn6 −409.606 | Zn5 |
| Zn interstitial | void 1 −417.746; void 2 −417.455*; void 3 −416.875; void 4 −417.372; void 5 −417.201; void 6 −415.769; void 7 −415.491; void 8 −416.242 | void 1 |
| Zn-on-Mn antisite | Mn1 −407.798; Mn2 −407.448; Mn3 −407.449; Mn4 −407.787 | Mn1 |
| Zn-on-Cu antisite | Cu1 −413.522; Cu2 −413.502; Cu3 −413.501; Cu4 −413.435 | Cu1 |
| Zn-on-Ni antisite | Ni1 −411.817; Ni2 −410.974; Ni3 −411.325; Ni4 −411.397 | Ni1 |
| Cu vacancy | Cu1 −408.698; Cu2 −408.655; Cu3 −408.563; Cu4 −408.715 | Cu4 |
| Cu interstitial | void 1 −418.885*; void 2 −418.762; void 3 −418.938*; void 4 −418.868*; void 5 −419.144*; void 6 −417.832; void 7 −417.666; void 8 −418.012 | void 5 |
| Cu-on-Mn antisite | Mn1 −409.088; Mn2 −408.870; Mn3 −408.872; Mn4 −409.029 | Mn1 |
| Cu-on-Zn antisite | Zn1 −415.040; Zn2 −415.532; Zn3 −415.289; Zn4 −415.423; Zn5 −415.574; Zn6 −414.993 | Zn5 |
| Cu-on-Ni antisite | Ni1 −412.626; Ni2 −412.568; Ni3 −412.113; Ni4 −412.349 | Ni1 |
| Ni vacancy | Ni1 −407.498; Ni2 −408.352; Ni3 −406.522; Ni4 −407.337 | Ni2 |
| Ni interstitial | void 1 −420.018; void 2 −419.831; void 3 −419.728; void 4 −420.235; void 5 −420.041; void 6 −419.041; void 7 −419.063*; void 8 −419.336 | void 4 |
| Ni-on-Mn antisite | Mn1 −410.432; Mn2 −410.395; Mn3 −410.419; Mn4 −410.450 | Mn4 |
| Ni-on-Zn antisite | Zn1 −417.010; Zn2 −417.001; Zn3 −417.054; Zn4 −417.048; Zn5 −417.018; Zn6 −416.880 | Zn3 |
| Ni-on-Cu antisite | Cu1 −416.199; Cu2 −416.353; Cu3 −416.265; Cu4 −416.249 | Cu2 |
| Cl vacancy | Cl1 −410.860; Cl2 −409.609; Cl3 −411.145; Cl4 −410.492; Cl5 −410.797; Cl6 −409.281; Cl7 −411.151; Cl8 −409.477; Cl9 −409.466; Cl10 −410.953; Cl11 −409.477; Cl12 −409.488; Cl13 −409.334; Cl14 −409.715; Cl15 −409.743; Cl16 −409.497; Cl17 −409.345; Cl18 −410.451; Cl19 −410.077*; Cl20 −411.108; Cl21 −409.598; Cl22 −410.730; Cl23 −410.093; Cl24 −411.002; Cl25 −409.470; Cl26 −411.452; Cl27 −411.435; Cl28 −409.290; Cl29 −411.085; Cl30 −411.528; Cl31 −411.297; Cl32 −411.324; Cl33 −411.281; Cl34 −411.522; Cl35 −411.317; Cl36 −410.799 | Cl30 |
| Cl interstitial | void 1 −415.238*; void 2 −415.143*; void 3 −415.079; void 4 −414.866; void 5 −414.797*; void 6 −414.131; void 7 −414.478; void 8 −414.531* | void 1 |

Together these 148 relaxations took 6 min of wall time on 60 CPU cores.

As a check on that choice, the same relaxations were made in PET-OMat. The two potentials move the perfect crystal's atoms from DFT's places by 0.36 and 0.01 Å (root mean square). Where the second prefers another site, that one went to DFT too, and the lower energy counts.

| Defect | Sites |
|---|---|
| Mn vacancy | Mn1 −369.700; Mn2 −369.866; Mn3 −369.858; Mn4 −369.701 |
| Mn interstitial | void 1 −391.261; void 2 −391.029; void 3 −390.790; void 4 −391.279; void 5 −391.075; void 6 −390.417; void 7 −390.457; void 8 −390.557 |
| Mn-on-Zn antisite | Zn1 −389.042; Zn2 −389.031; Zn3 −389.043; Zn4 −389.046; Zn5 −389.032; Zn6 −389.102 |
| Mn-on-Cu antisite | Cu1 −388.257; Cu2 −388.414; Cu3 −388.430; Cu4 −388.220 |
| Mn-on-Ni antisite | Ni1 −385.966; Ni2 −385.999; Ni3 −386.008; Ni4 −385.945 |
| Zn vacancy | Zn1 −376.971; Zn2 −377.522; Zn3 −377.295; Zn4 −377.308; Zn5 −377.530; Zn6 −376.736 |
| Zn interstitial | void 1 −383.317; void 2 −383.142; void 3 −382.884; void 4 −383.343; void 5 −383.137; void 6 −382.507; void 7 −382.556; void 8 −382.677 |
| Zn-on-Mn antisite | Mn1 −373.345; Mn2 −373.363; Mn3 −373.366; Mn4 −373.347 |
| Zn-on-Cu antisite | Cu1 −380.308; Cu2 −380.289; Cu3 −380.266; Cu4 −380.293 |
| Zn-on-Ni antisite | Ni1 −378.109; Ni2 −378.197; Ni3 −378.098; Ni4 −378.088 |
| Cu vacancy | Cu1 −375.869; Cu2 −375.610; Cu3 −375.599; Cu4 −375.851 |
| Cu interstitial | void 1 −384.789; void 2 −384.679; void 3 −384.510; void 4 −384.780; void 5 −384.658; void 6 −384.274; void 7 −384.309; void 8 −384.386 |
| Cu-on-Mn antisite | Mn1 −374.213; Mn2 −374.231; Mn3 −374.245; Mn4 −374.217 |
| Cu-on-Zn antisite | Zn1 −382.055; Zn2 −382.055; Zn3 −382.031; Zn4 −382.044; Zn5 −382.053; Zn6 −382.093 |
| Cu-on-Ni antisite | Ni1 −378.967; Ni2 −379.053; Ni3 −378.993; Ni4 −378.965 |
| Ni vacancy | Ni1 −373.962; Ni2 −374.779; Ni3 −373.714; Ni4 −373.991 |
| Ni interstitial | void 1 −386.456; void 2 −386.288; void 3 −386.031; void 4 −386.476; void 5 −386.291; void 6 −385.687; void 7 −385.726; void 8 −385.845 |
| Ni-on-Mn antisite | Mn1 −376.398; Mn2 −376.399; Mn3 −376.401; Mn4 −376.399 |
| Ni-on-Zn antisite | Zn1 −384.286; Zn2 −384.241; Zn3 −384.252; Zn4 −384.261; Zn5 −384.238; Zn6 −384.276 |
| Ni-on-Cu antisite | Cu1 −383.408; Cu2 −383.368; Cu3 −383.380; Cu4 −383.416 |
| Cl vacancy | Cl1 −377.874; Cl2 −377.914; Cl3 −377.987; Cl4 −377.861; Cl5 −377.868; Cl6 −377.788; Cl7 −378.553; Cl8 −377.679; Cl9 −377.676; Cl10 −378.304; Cl11 −377.684; Cl12 −377.666; Cl13 −377.771; Cl14 −377.880; Cl15 −377.895; Cl16 −377.683; Cl17 −377.762; Cl18 −377.849; Cl19 −377.881; Cl20 −377.970; Cl21 −377.909; Cl22 −377.860; Cl23 −377.879; Cl24 −378.319; Cl25 −377.672; Cl26 −378.776; Cl27 −378.779; Cl28 −377.781; Cl29 −378.555; Cl30 −378.786; Cl31 −378.430; Cl32 −378.025; Cl33 −378.039; Cl34 −378.791; Cl35 −378.402; Cl36 −377.859 |
| Cl interstitial | void 1 −380.675; void 2 −380.719; void 3 −380.773; void 4 −380.719; void 5 −380.875; void 6 −380.921; void 7 −380.929; void 8 −380.901 |

Together these 148 relaxations took 3 min of wall time on 60 CPU cores.

### How a charged supercell is read

A charged supercell has a neutralising background, and its charge meets its own images. The correction is that of Kumagai and Oba: the energy of a point charge's lattice in the permittivity above is taken away, and so is q times the constant by which the potential at the far atoms differs from that point charge's. The scatter about that constant, to which strain, shifted layers and any carrier held far from the defect also add, goes into the error bar. One thing is added to their method. A host atom whose potential misses the far atoms' median by over 1.5 V, and five times their median miss, has usually changed its charge or its bonds. So it and its nearest neighbours aren't counted among the far atoms.

Each defect's orbitals are measured from the perfect supercell's highest filled level, 1.504 eV, after aligning the two cells' mean potentials. Those well inside its gap, which ends at 1.39 eV on this scale, are listed, with the last filled and first empty ones. That highest level isn't E_v, since the supercell's one k-point misses the true band edges. In the same functional those lie at 0.00 and 1.38 eV on this scale. Atoms are numbered as in each supercell.

An orbital spans 1/Σw² atoms, where w are its shares in the atoms' spheres. The perfect supercell's highest filled and lowest empty orbitals span 21.2 and 7.1. A carrier counts as gone to a band if its orbital spans over 40% as many atoms as that band's, and lies no more than 0.35 eV into the gap from it. If the orbital closely resembles the band's own, twice that depth is allowed. An orbital that spans at most 12 atoms, and is centred within 3.2 Å of the defect, always counts as the defect's own. So does one that is mostly on a single ion, or whose band's edge is itself a level of single ions.

### The defects, one by one

Each energy's error bar adds these in quadrature, in this order: its change with the second sampling of k, the charge times the scatter of the far atoms' potentials, and the energy that the optimiser still expected to gain, or that of the last three steps where a large force was left. The sum goes up to the next 0.01 eV, unless it's within 0.003 eV of the one below, and is never under 0.01 eV. In VASP's lines F is the free energy and E0 the energy without smearing, which is the one used, and the count of steps starts again whenever the program did. Each defect's first charges were guessed from its ions' nominal charges or valence electrons, and go up to three steps towards neutral or just past it. The cheaper defects at least got a further charge where the last was stable and wouldn't repel another carrier, or lost a carrier to a band, and some a second start where two charges had relaxed to different structures. A transition level's error bar is found in the same way, from the difference of its two states' changes with k and from their other parts, over the change of charge.

The nominal charges, +2 for Mn, +2 for Zn, +2 for Cu, +2 for Ni and −1 for Cl, balance the formula and choose the charges and dopants that are tried. They needn't be the ions' real ones.

#### The Mn vacancy, on site Mn1

##### Charge +1

VASP printed this energy after each step of the relaxation, in eV, and then these last iterations.

```
   1 F= -.91029797E+03 E0= -.91029647E+03  d E =-.300759E-02  mag=    25.9833
   1 F= -.91101461E+03 E0= -.91101113E+03  d E =-.911015E+03  mag=    21.9945
   2 F= -.91116150E+03 E0= -.91115614E+03  d E =-.911161E+03  mag=    22.0007
   3 F= -.91122833E+03 E0= -.91122388E+03  d E =-.911228E+03  mag=    22.0001
   4 F= -.91125491E+03 E0= -.91125246E+03  d E =-.911255E+03  mag=    21.9996
   5 F= -.91126532E+03 E0= -.91126295E+03  d E =-.911265E+03  mag=    22.0010
   6 F= -.91126924E+03 E0= -.91126716E+03  d E =-.911269E+03  mag=    21.9991
   7 F= -.91127070E+03 E0= -.91126911E+03  d E =-.911271E+03  mag=    21.9989
   8 F= -.91126910E+03 E0= -.91126818E+03  d E =-.911269E+03  mag=    21.9996
   9 F= -.91127453E+03 E0= -.91127344E+03  d E =-.911275E+03  mag=    22.0002
  10 F= -.91126432E+03 E0= -.91126267E+03  d E =-.911264E+03  mag=    22.0014
  11 F= -.91127696E+03 E0= -.91127567E+03  d E =-.911277E+03  mag=    21.9999
  12 F= -.91127699E+03 E0= -.91127618E+03  d E =-.911277E+03  mag=    21.9991
  13 F= -.91127828E+03 E0= -.91127737E+03  d E =-.911278E+03  mag=    21.9997
  14 F= -.91127496E+03 E0= -.91127363E+03  d E =-.911275E+03  mag=    22.0010
  15 F= -.91127772E+03 E0= -.91127650E+03  d E =-.911278E+03  mag=    22.0002
  16 F= -.91127326E+03 E0= -.91127265E+03  d E =-.911273E+03  mag=    21.9995
   1 F= -.91127349E+03 E0= -.91127285E+03  d E =-.128269E-02  mag=    22.0000

       N       E                     dE             d eps       ncg     rms          rms(c)
DAV:   1    -0.911274029711E+03   -0.91127E+03   -0.31936E-04  1216   0.285E-01    0.112E+00
DAV:   2    -0.911275421408E+03   -0.13917E-02   -0.53935E-03  1984   0.462E-01    0.238E+00
DAV:   3    -0.911271743860E+03    0.36775E-02   -0.35105E-03  1856   0.310E-01    0.813E-01
DAV:   4    -0.911272875509E+03   -0.11316E-02   -0.38616E-04  1224   0.837E-02    0.778E-02
DAV:   5    -0.911273468770E+03   -0.59326E-03   -0.29163E-04  1120   0.422E-02    0.425E-02
DAV:   6    -0.911273492709E+03   -0.23938E-04   -0.63298E-05  1056   0.411E-02
   1 F= -.91127349E+03 E0= -.91127285E+03  d E =-.128269E-02  mag=    22.0000

  free  energy   TOTEN  =      -911.27349271 eV
  energy  without entropy=     -911.27221001  energy(sigma->0) =     -911.27285136
```

It started from the perfect crystal's positions, with the bonds round one or two ions bent to hold the extra charge, slightly shaken. In 18 steps F fell by 0.98 eV, E0 ended at −911.2728 eV, and the largest force ended at 0.116 eV/Å. The cell's moment is 22.00 μB, against 32.00 without the defect. The relaxation and the second sampling of k took 110 min of wall time on 16 CPU cores.

Its atoms are Cl 1 to 72, Mn 73 to 79, Ni 80 to 87, Cu 88 to 95 and Zn 96 to 107. These are the relaxed atoms nearest to the defect, and any others that moved far, with the moments that VASP found in their spheres.

| Atom | From the defect (Å) | Offset x, y, z (Å) | Moved (Å) | Moment (μB) |
|---|---|---|---|---|
| Cl21 | 2.52 | −1.11 −0.91 −2.07 | 0.06 | −0.01 |
| Cl2 | 2.54 | 1.09 −2.26 0.37 | 0.06 | −0.01 |
| Cl64 | 2.56 | 2.22 0.72 −1.06 | 0.23 | −0.07 |
| Cl61 | 2.57 | −1.18 2.27 −0.21 | 0.21 | −0.11 |
| Cl47 | 2.60 | 1.17 1.04 2.07 | 0.19 | −0.10 |
| Cl6 | 2.61 | −2.25 −0.52 1.21 | 0.26 | −0.07 |
| Zn99 | 3.36 | −0.03 −2.96 −1.60 | 0.22 | 0.00 |
| Zn106 | 3.49 | 2.96 −1.66 −0.84 | 0.16 | 0.01 |
| Zn100 | 3.50 | −2.99 −1.55 −0.95 | 0.16 | 0.01 |
| Mn77 | 3.53 | 3.06 1.52 0.86 | 0.08 | 4.00 |
| Ni85 | 3.54 | 0.00 3.11 1.70 | 0.05 | −1.68 |
| Mn73 | 3.55 | −3.07 1.55 0.87 | 0.03 | 4.00 |
| Cl45 | 4.32 | 1.97 3.81 0.48 | 0.06 | 0.02 |
| Cl44 | 4.33 | −1.94 2.45 2.99 | 0.04 | 0.02 |
| Mn76 | 6.21 | 6.20 −0.08 −0.06 | 0.09 | 4.29 |

On the way, 2 of the magnetic ions' moments turned over, so this energy also has that change of spin order in it.

VASP's levels round the last filled one were these, in eV.

```
 spin component 1
 k-point     1 :       0.2300   -0.2300    0.5000
  band No.  band energies     occupation
    459       1.0688      1.00000
    460       1.0916      1.00000
    461       1.1167      1.00000
    462       1.1319      1.00000
    463       1.1842      1.00000
    464       1.2358      0.98148
    465       1.2948      0.01852
    466       1.6287      0.00000
    467       1.6922      0.00000
    468       2.9049      0.00000
    469       2.9099      0.00000
    470       2.9249      0.00000
 spin component 2
 k-point     1 :       0.2300   -0.2300    0.5000
  band No.  band energies     occupation
    437       0.9444      1.00000
    438       0.9696      1.00000
    439       0.9948      1.00000
    440       1.0142      1.00000
    441       1.0462      1.00000
    442       1.1393      1.00000
    443       3.0335      0.00000
    444       3.5869      0.00000
    445       3.6604      0.00000
    446       4.2240      0.00000
    447       4.2255      0.00000
    448       4.2496      0.00000
```

The mean potential at the atoms differs from the perfect cell's so that +0.185 eV is added to each, and the perfect cell's highest filled level, 1.504 eV, is taken away. The shares are from VASP's projections on the atoms.

| Spin | Band | Level (eV) | Filling | Atoms spanned | Largest shares |
|---|---|---|---|---|---|
| up | 464 | −0.08 | 0.98 | 14.5 | Mn79 21%, Mn76 7%, Cl51 6% |
| up | 465 | −0.02 | 0.02 | 8.6 | Mn76 26%, Mn79 16%, Cl28 8% |
| up | 466 | 0.31 | 0.00 | 3.8 | Mn77 46%, Cl64 15%, Cl47 13% |
| up | 467 | 0.37 | 0.00 | 3.7 | Mn73 46%, Cl6 14%, Cl61 14% |
| down | 442 | −0.18 | 1.00 | 11.8 | Ni82 14%, Cl31 13%, Cl35 12% |
| down | 443 | 1.72 | 0.00 | 2 | Cu89 70%, Cl34 7%, Cl30 7% |

The orbital that holds the hole, or part of it, spans 8.6 atoms and lies near the valence band's edge, so the hole has gone to the band. From this start the defect doesn't localise that carrier, so this isn't counted as a charge state of its own. The carrier is taken as free, which leaves out any weaker binding.

##### Charge 0

VASP printed this energy after each step of the relaxation, in eV, and then these last iterations.

```
   1 F= -.90912703E+03 E0= -.90912702E+03  d E =-.192365E-04  mag=    24.9791
   1 F= -.90979134E+03 E0= -.90979134E+03  d E =-.627407E-12  mag=    21.0000
   1 F= -.90994020E+03 E0= -.90994020E+03  d E =-.272509E-14  mag=    21.0000
   1 F= -.90997203E+03 E0= -.90997203E+03  d E =-.312122E-21  mag=    21.0000
   1 F= -.90998547E+03 E0= -.90998547E+03  d E =-.850819E-20  mag=    21.0000
   1 F= -.90998792E+03 E0= -.90998792E+03  d E =-.118567E-18  mag=    21.0000

       N       E                     dE             d eps       ncg     rms          rms(c)
...
DAV:  11    -0.909996167426E+03    0.17289E-02   -0.22746E-02  2816   0.452E-01    0.639E-01
DAV:  12    -0.909993214172E+03    0.29533E-02   -0.49165E-03  2544   0.403E-01    0.400E-01
DAV:  13    -0.909988346730E+03    0.48674E-02   -0.39097E-03  2080   0.714E-01    0.217E-01
DAV:  14    -0.909986960295E+03    0.13864E-02   -0.13900E-02  2960   0.494E-01    0.232E-01
DAV:  15    -0.909988076449E+03   -0.11162E-02   -0.12709E-02  2464   0.257E-01    0.283E-01
DAV:  16    -0.909987915259E+03    0.16119E-03   -0.49576E-04  1184   0.858E-02
   1 F= -.90998792E+03 E0= -.90998792E+03  d E =-.118567E-18  mag=    21.0000

  free  energy   TOTEN  =      -909.98791526 eV
  energy  without entropy=     -909.98791526  energy(sigma->0) =     -909.98791526
```

It has 2 holes more than the nominal charges would give. It started from PET-MAD's structure, with the bonds round one or two ions bent to hold the extra charge, slightly shaken. In 6 steps F fell by 0.86 eV, E0 ended at −909.9879 eV, and the largest force ended at 0.047 eV/Å. The cell's moment is 21.00 μB, against 32.00 without the defect. The relaxation and the second sampling of k took 83 min of wall time on 16 CPU cores.

Its atoms are Cl 1 to 72, Mn 73 to 79, Ni 80 to 87, Cu 88 to 95 and Zn 96 to 107. These are the relaxed atoms nearest to the defect, and any others that moved far, with the moments that VASP found in their spheres.

| Atom | From the defect (Å) | Offset x, y, z (Å) | Moved (Å) | Moment (μB) |
|---|---|---|---|---|
| Cl2 | 2.54 | 1.05 −2.28 0.35 | 0.03 | 0.00 |
| Cl21 | 2.55 | −1.11 −0.93 −2.10 | 0.05 | 0.00 |
| Cl61 | 2.57 | −1.15 2.28 −0.22 | 0.18 | −0.02 |
| Cl47 | 2.57 | 1.16 1.03 2.05 | 0.19 | −0.01 |
| Cl64 | 2.58 | 2.23 0.74 −1.08 | 0.22 | −0.08 |
| Cl6 | 2.60 | −2.24 −0.53 1.22 | 0.24 | −0.07 |
| Zn99 | 3.38 | −0.02 −2.96 −1.64 | 0.19 | 0.00 |
| Zn106 | 3.48 | 2.97 −1.63 −0.76 | 0.17 | 0.01 |
| Zn100 | 3.51 | −3.02 −1.54 −0.93 | 0.14 | 0.01 |
| Mn73 | 3.53 | −3.06 1.55 0.83 | 0.07 | 4.00 |
| Mn77 | 3.54 | 3.07 1.53 0.86 | 0.07 | 4.00 |
| Ni85 | 3.56 | 0.02 3.11 1.72 | 0.04 | 1.69 |
| Cl44 | 4.33 | −1.96 2.45 2.99 | 0.04 | 0.11 |
| Cl19 | 4.34 | 2.10 −2.45 −2.89 | 0.04 | −0.05 |

On the way, 1 of the magnetic ions' moments turned over, so this energy also has that change of spin order in it.

VASP's levels round the last filled one were these, in eV.

```
 spin component 1
 k-point     1 :       0.2300   -0.2300    0.5000
  band No.  band energies     occupation
    459       1.1305      1.00000
    460       1.1663      1.00000
    461       1.1768      1.00000
    462       1.2295      1.00000
    463       1.2488      1.00000
    464       1.3140      1.00000
    465       1.7612      0.00000
    466       1.7861      0.00000
    467       2.7781      0.00000
    468       2.7918      0.00000
    469       2.8421      0.00000
    470       2.8687      0.00000
 spin component 2
 k-point     1 :       0.2300   -0.2300    0.5000
  band No.  band energies     occupation
    438       0.8834      1.00000
    439       0.9003      1.00000
    440       0.9159      1.00000
    441       0.9903      1.00000
    442       1.0133      1.00000
    443       1.1271      1.00000
    444       4.0469      0.00000
    445       4.1027      0.00000
    446       4.1275      0.00000
    447       4.1362      0.00000
    448       4.1765      0.00000
    449       4.1845      0.00000
```

The mean potential at the atoms differs from the perfect cell's so that +0.151 eV is added to each, and the perfect cell's highest filled level, 1.504 eV, is taken away. The shares are from VASP's projections on the atoms.

| Spin | Band | Level (eV) | Filling | Atoms spanned | Largest shares |
|---|---|---|---|---|---|
| up | 464 | −0.04 | 1.00 | 6.2 | Mn76 35%, Cl28 12%, Cl42 11% |
| up | 465 | 0.41 | 0.00 | 4.7 | Mn77 41%, Cl64 13%, Cl47 11% |
| up | 466 | 0.43 | 0.00 | 4.8 | Mn73 41%, Cl6 12%, Cl61 11% |
| down | 443 | −0.23 | 1.00 | 10.8 | Ni82 14%, Cl22 12%, Cl31 12% |
| down | 444 | 2.69 | 0.00 | 1.7 | Ni85 75%, Mn73 8%, Mn77 7% |

E_defect − E_perfect = −909.9879 − (−929.3027) = 19.315 eV.

With the second sampling of k the same atoms gave this.

```
   1 F= -.90997587E+03 E0= -.90997587E+03  d E =-.774633E-18  mag=    21.0000
```

There the difference is −909.9759 − (−929.2889) = 19.313 eV. The error bar is √(0.002² + 0.002²), which is rounded to 0.01 eV.

Against the pure elements, with E_F = 0, E_f = 19.315 + (−13.122) = 6.19 ± 0.01 eV. It becomes 6.19 + (−5.53) = 0.66 eV when Cl-rich and 6.19 + (−3.56) = 2.63 eV when Cl-poor.

##### Charge 0, another start, from Mn2

VASP printed this energy after each step of the relaxation, in eV, and then these last iterations.

```
   1 F= -.90947211E+03 E0= -.90946740E+03  d E =-.941140E-02  mag=    24.9845
   1 F= -.90796286E+03 E0= -.90795767E+03  d E =-.907963E+03  mag=    20.9994
   2 F= -.90812927E+03 E0= -.90812519E+03  d E =-.908129E+03  mag=    21.0016
   3 F= -.90822057E+03 E0= -.90821586E+03  d E =-.908221E+03  mag=    20.9989
   4 F= -.90830580E+03 E0= -.90830095E+03  d E =-.908306E+03  mag=    20.9998
   5 F= -.90830087E+03 E0= -.90829622E+03  d E =-.908301E+03  mag=    20.9989
   6 F= -.90830740E+03 E0= -.90830333E+03  d E =-.908307E+03  mag=    20.9994
   7 F= -.90834990E+03 E0= -.90834616E+03  d E =-.908350E+03  mag=    21.0002
   8 F= -.90837741E+03 E0= -.90837429E+03  d E =-.908377E+03  mag=    21.0000
   9 F= -.90821026E+03 E0= -.90821026E+03  d E =-.908210E+03  mag=    21.0000
  10 F= -.90839275E+03 E0= -.90839059E+03  d E =-.908393E+03  mag=    21.0000
  11 F= -.90840259E+03 E0= -.90840259E+03  d E =-.908403E+03  mag=    21.0000
  12 F= -.90840960E+03 E0= -.90840960E+03  d E =-.908410E+03  mag=    21.0000
   1 F= -.90841082E+03 E0= -.90841082E+03  d E =-.154579E-06  mag=    21.0000
   1 F= -.90947049E+03 E0= -.90946555E+03  d E =-.987733E-02  mag=    25.0000

       N       E                     dE             d eps       ncg     rms          rms(c)
DAV:   1    -0.909475075298E+03   -0.90948E+03   -0.40608E-02  1200   0.229E-01    0.429E+00
DAV:   2    -0.909471008832E+03    0.40665E-02   -0.55819E-03  1200   0.153E-01    0.299E+00
DAV:   3    -0.909470488404E+03    0.52043E-03   -0.74003E-03  1080   0.756E-02
   1 F= -.90947049E+03 E0= -.90946555E+03  d E =-.987733E-02  mag=    25.0000

  free  energy   TOTEN  =      -909.47048840 eV
  energy  without entropy=     -909.46061107  energy(sigma->0) =     -909.46554974
```

It has 2 holes more than the nominal charges would give. It started from PET-OMat's structure, with the bonds round one or two ions bent to hold the extra charge, slightly shaken. In 15 steps F fell by 0.00 eV, E0 ended at −909.4656 eV, and the largest force ended at 1.284 eV/Å. The cell's moment is 25.00 μB, against 32.00 without the defect. The relaxation and the second sampling of k took 270 min of wall time on 16 CPU cores.

Its atoms are Cl 1 to 72, Mn 73 to 79, Ni 80 to 87, Cu 88 to 95 and Zn 96 to 107. These are the relaxed atoms nearest to the defect, and any others that moved far, with the moments that VASP found in their spheres.

| Atom | From the defect (Å) | Offset x, y, z (Å) | Moved (Å) | Moment (μB) |
|---|---|---|---|---|
| Cl9 | 2.53 | −1.09 2.28 −0.17 | 0.19 | 0.02 |
| Cl11 | 2.54 | −2.20 −0.68 1.09 | 0.18 | 0.02 |
| Cl44 | 2.55 | 1.07 1.12 2.03 | 0.23 | 0.01 |
| Cl6 | 2.56 | 1.13 −2.28 0.23 | 0.16 | −0.01 |
| Cl61 | 2.62 | 2.25 0.60 −1.19 | 0.19 | 0.02 |
| Cl28 | 2.64 | −1.22 −1.01 −2.12 | 0.23 | −0.03 |
| Mn74 | 3.43 | 0.03 3.01 1.65 | 0.15 | 4.00 |
| Mn73 | 3.45 | 3.00 −1.49 −0.85 | 0.14 | 4.19 |
| Zn100 | 3.50 | −0.02 −3.09 −1.65 | 0.12 | 0.01 |
| Mn76 | 3.51 | −3.05 −1.50 −0.87 | 0.10 | 4.20 |
| Ni81 | 3.52 | −3.06 1.54 0.81 | 0.08 | 1.69 |
| Ni85 | 3.56 | 3.08 1.56 0.84 | 0.04 | 1.70 |
| Cl12 | 4.25 | −2.02 2.40 2.87 | 0.08 | 0.11 |
| Cl52 | 4.29 | 2.07 3.73 0.50 | 0.07 | 0.11 |

VASP's levels round the last filled one were these, in eV.

```
 spin component 1
 k-point     1 :       0.2300   -0.2300    0.5000
  band No.  band energies     occupation
    461       1.3269      1.00000
    462       1.3503      1.00000
    463       1.3744      1.00000
    464       1.4189      1.00000
    465       1.6349      1.00000
    466       2.1437      0.72455
    467       2.1613      0.25914
    468       2.1824      0.01631
    469       2.7591      0.00000
    470       2.7808      0.00000
    471       2.7922      0.00000
    472       2.8145      0.00000
 spin component 2
 k-point     1 :       0.2300   -0.2300    0.5000
  band No.  band energies     occupation
    436       0.8074      1.00000
    437       0.8278      1.00000
    438       0.8470      1.00000
    439       0.8639      1.00000
    440       0.9105      1.00000
    441       0.9385      1.00000
    442       4.0648      0.00000
    443       4.1103      0.00000
    444       4.1403      0.00000
    445       4.1606      0.00000
    446       4.2014      0.00000
    447       4.2086      0.00000
```

The mean potential at the atoms differs from the perfect cell's so that +0.155 eV is added to each, and the perfect cell's highest filled level, 1.504 eV, is taken away. The shares are from VASP's projections on the atoms.

| Spin | Band | Level (eV) | Filling | Atoms spanned | Largest shares |
|---|---|---|---|---|---|
| up | 465 | 0.29 | 1.00 | 4.1 | Mn73 43%, Cl21 17%, Cl47 14% |
| up | 466 | 0.80 | 0.72 | 8 | Mn73 26%, Mn76 17%, Mn74 10% |
| up | 467 | 0.81 | 0.26 | 7.2 | Mn76 30%, Mn73 12%, Mn74 10% |
| up | 468 | 0.83 | 0.02 | 6.2 | Mn74 33%, Mn73 16%, Cl44 9% |
| down | 441 | −0.41 | 1.00 | 31.3 | Cl35 7%, Cl62 5%, Cl31 5% |
| down | 442 | 2.72 | 0.00 | 1.3 | Ni80 87%, Cl5 4%, Cl1 4% |

Some of these orbitals are only partly filled, so a further distortion or another spin state could lower the energy.

E_defect − E_perfect = −909.4656 − (−929.3027) = 19.837 eV.

With the second sampling of k the same atoms gave this.

```
   1 F= -.90945644E+03 E0= -.90945131E+03  d E =-.102516E-01  mag=    25.0001
```

There the difference is −909.4513 − (−929.2889) = 19.838 eV. The error bar is √(0.000² + 0.008²), which is rounded to 0.01 eV.

Against the pure elements, with E_F = 0, E_f = 19.837 + (−13.122) = 6.71 ± 0.01 eV. It becomes 6.71 + (−5.53) = 1.18 eV when Cl-rich and 6.71 + (−3.56) = 3.15 eV when Cl-poor. The first start shown for this charge has a formation energy lower by 0.522 eV, and that one counts.

##### Charge −1

VASP printed this energy after each step of the relaxation, in eV, and then these last iterations.

```
   1 F= -.90747268E+03 E0= -.90746859E+03  d E =-.817161E-02  mag=    27.9998
   1 F= -.90814830E+03 E0= -.90814529E+03  d E =-.908148E+03  mag=    28.0000
   2 F= -.90823285E+03 E0= -.90823043E+03  d E =-.908233E+03  mag=    28.0000
   3 F= -.90825265E+03 E0= -.90825011E+03  d E =-.908253E+03  mag=    28.0000
   4 F= -.90825971E+03 E0= -.90825709E+03  d E =-.908260E+03  mag=    28.0000
   5 F= -.90826277E+03 E0= -.90826028E+03  d E =-.908263E+03  mag=    28.0000
   6 F= -.90825945E+03 E0= -.90825717E+03  d E =-.908259E+03  mag=    28.0000
   7 F= -.90826657E+03 E0= -.90826463E+03  d E =-.908267E+03  mag=    28.0000
   8 F= -.90826521E+03 E0= -.90826335E+03  d E =-.908265E+03  mag=    28.0000
   9 F= -.90827154E+03 E0= -.90827004E+03  d E =-.908272E+03  mag=    28.0000
  10 F= -.90827579E+03 E0= -.90827526E+03  d E =-.908276E+03  mag=    28.0000
  11 F= -.90828155E+03 E0= -.90828154E+03  d E =-.908282E+03  mag=    28.0000
  12 F= -.90827932E+03 E0= -.90827932E+03  d E =-.908279E+03  mag=    28.0000
  13 F= -.90828311E+03 E0= -.90828311E+03  d E =-.908283E+03  mag=    28.0000
  14 F= -.90827297E+03 E0= -.90827265E+03  d E =-.908273E+03  mag=    28.0000
  15 F= -.90828358E+03 E0= -.90828358E+03  d E =-.908284E+03  mag=    28.0000
  16 F= -.90828368E+03 E0= -.90828368E+03  d E =-.908284E+03  mag=    28.0000
  17 F= -.90828528E+03 E0= -.90828528E+03  d E =-.908285E+03  mag=    28.0000
  18 F= -.90828520E+03 E0= -.90828520E+03  d E =-.908285E+03  mag=    28.0000
   1 F= -.90828265E+03 E0= -.90828265E+03  d E =-.949890E-07  mag=    28.0000

       N       E                     dE             d eps       ncg     rms          rms(c)
...
DAV:   9    -0.908284995918E+03    0.36512E-03   -0.12605E-02  2456   0.272E-01    0.576E-01
DAV:  10    -0.908284340872E+03    0.65505E-03   -0.40854E-03  2584   0.182E-01    0.433E-01
DAV:  11    -0.908283908960E+03    0.43191E-03   -0.30796E-04  1096   0.759E-02    0.363E-01
DAV:  12    -0.908282616942E+03    0.12920E-02   -0.24934E-03  2048   0.265E-01    0.170E-01
DAV:  13    -0.908282639877E+03   -0.22934E-04   -0.39184E-03  2536   0.136E-01    0.116E-01
DAV:  14    -0.908282648500E+03   -0.86232E-05   -0.63865E-04  1264   0.659E-02
   1 F= -.90828265E+03 E0= -.90828265E+03  d E =-.949890E-07  mag=    28.0000

  free  energy   TOTEN  =      -908.28264850 eV
  energy  without entropy=     -908.28264841  energy(sigma->0) =     -908.28264845
```

It has 1 hole more than the nominal charges would give. It started from the perfect crystal's positions, with the bonds round one or two ions bent to hold the extra charge, slightly shaken. In 20 steps F fell by 0.81 eV, E0 ended at −908.2826 eV, and the largest force ended at 0.127 eV/Å. The cell's moment is 28.00 μB, against 32.00 without the defect. The relaxation and the second sampling of k took 77 min of wall time on 16 CPU cores.

Its atoms are Cl 1 to 72, Mn 73 to 79, Ni 80 to 87, Cu 88 to 95 and Zn 96 to 107. These are the relaxed atoms nearest to the defect, and any others that moved far, with the moments that VASP found in their spheres.

| Atom | From the defect (Å) | Offset x, y, z (Å) | Moved (Å) | Moment (μB) |
|---|---|---|---|---|
| Cl61 | 2.54 | −1.14 2.26 −0.19 | 0.19 | −0.02 |
| Cl2 | 2.57 | 1.05 −2.32 0.35 | 0.05 | 0.00 |
| Cl21 | 2.57 | −1.13 −0.95 −2.10 | 0.07 | 0.00 |
| Cl6 | 2.61 | −2.22 −0.56 1.24 | 0.21 | −0.06 |
| Cl64 | 2.61 | 2.17 0.63 −1.30 | 0.08 | 0.02 |
| Cl47 | 2.63 | 1.00 1.02 2.21 | 0.11 | 0.08 |
| Zn99 | 3.37 | −0.03 −2.96 −1.61 | 0.20 | 0.00 |
| Mn77 | 3.38 | 2.93 1.46 0.83 | 0.23 | 4.57 |
| Zn106 | 3.39 | 2.90 −1.53 −0.83 | 0.22 | 0.00 |
| Mn73 | 3.50 | −3.03 1.53 0.85 | 0.08 | 4.01 |
| Zn100 | 3.51 | −3.03 −1.52 −0.91 | 0.12 | 0.00 |
| Ni85 | 3.55 | 0.01 3.07 1.79 | 0.08 | 1.69 |
| Cl45 | 4.31 | 1.96 3.80 0.53 | 0.04 | 0.08 |
| Cl44 | 4.38 | −1.99 2.46 3.03 | 0.08 | 0.11 |

On the way, 1 of the magnetic ions' moments turned over, so this energy also has that change of spin order in it.

VASP's levels round the last filled one were these, in eV.

```
 spin component 1
 k-point     1 :       0.2300   -0.2300    0.5000
  band No.  band energies     occupation
    463       1.2328      1.00000
    464       1.3069      1.00000
    465       1.3468      1.00000
    466       1.4757      1.00000
    467       1.6089      1.00000
    468       1.7415      1.00000
    469       1.8782      0.00000
    470       2.6773      0.00000
    471       2.7202      0.00000
    472       2.7623      0.00000
    473       2.7947      0.00000
    474       2.8205      0.00000
 spin component 2
 k-point     1 :       0.2300   -0.2300    0.5000
  band No.  band energies     occupation
    435       0.8558      1.00000
    436       0.8806      1.00000
    437       0.9437      1.00000
    438       0.9754      1.00000
    439       1.0441      1.00000
    440       1.0819      1.00000
    441       2.6539      0.00000
    442       4.0296      0.00000
    443       4.0473      0.00000
    444       4.0578      0.00000
    445       4.0696      0.00000
    446       4.1025      0.00000
```

The mean potential at the atoms differs from the perfect cell's so that +0.120 eV is added to each, and the perfect cell's highest filled level, 1.504 eV, is taken away. The shares are from VASP's projections on the atoms.

| Spin | Band | Level (eV) | Filling | Atoms spanned | Largest shares |
|---|---|---|---|---|---|
| up | 467 | 0.22 | 1.00 | 4.4 | Mn77 42%, Cl42 14%, Cl45 12% |
| up | 468 | 0.36 | 1.00 | 4 | Mn77 44%, Cl47 17%, Cl64 15% |
| up | 469 | 0.49 | 0.00 | 3.6 | Mn73 48%, Cl6 14%, Cl61 14% |
| down | 440 | −0.30 | 1.00 | 9 | Cl2 22%, Cl21 17%, Cl47 10% |
| down | 441 | 1.27 | 0.00 | 2 | Cu88 69%, Cl62 8%, Cl27 8% |

VASP's potentials at the atoms were these, in eV.

```
       1 -96.4551       2 -95.2911       3 -96.4078       4 -96.4084       5 -96.4425
       6 -96.1710       7 -96.1899       8 -96.1349       9 -96.7947      10 -96.4831
      11 -96.7291      12 -96.3660      13 -96.3211      14 -96.3529      15 -96.3596
      16 -96.3346      17 -96.3215      18 -96.3860      19 -95.9298      20 -96.3881
      21 -95.3380      22 -96.0197      23 -96.0257      24 -96.4925      25 -96.0360
      26 -96.3343      27 -96.3287      28 -96.0466      29 -96.1931      30 -96.3281
      31 -96.1081      32 -96.4249      33 -96.4446      34 -96.3254      35 -96.1031
      36 -95.9847      37 -96.4720      38 -95.9871      39 -96.4173      40 -96.3956
      41 -96.4380      42 -95.8903      43 -96.1851      44 -96.1915      45 -96.0779
      46 -96.4578      47 -95.1959      48 -96.1700      49 -96.2580      50 -96.3255
      51 -96.3535      52 -96.1969      53 -96.2993      54 -96.3966      55 -96.0342
      56 -96.4028      57 -95.8756      58 -96.1460      59 -95.9687      60 -96.5006
      61 -96.1840      62 -96.3207      63 -96.3285      64 -95.2317      65 -96.1642
      66 -96.2858      67 -96.1044      68 -96.4127      69 -96.4093      70 -96.3215
      71 -96.0842      72 -96.1625      73 -78.8530      74 -77.1987      75 -77.2046
      76 -76.9544      77 -76.6373      78 -77.1714      79 -77.1389      80 -95.4273
      81 -95.4157      82 -95.0742      83 -95.1465      84 -95.4255      85 -95.0981
      86 -95.1323      87 -95.1001      88 -74.8234      89 -74.7198      90 -74.6470
      91 -74.7536      92 -74.7946      93 -74.6948      94 -74.6357      95 -74.7091
      96 -41.9432      97 -41.9428      98 -41.9565      99 -41.3147     100 -41.5090
     101 -41.8572     102 -41.9366     103 -41.9200     104 -41.9444     105 -41.5760
     106 -41.3115     107 -41.8407
```

The point-charge model gives +0.217 eV for the images. Beyond 6.23 Å the 52 far atoms' potentials differ from the model's by +0.119 V, with a scatter of 0.071 V. So E_corr = 0.217 − (−1)(0.119) = +0.336 eV.

E_defect − E_perfect = −908.2826 − (−929.3027) = 21.020 eV.

With the second sampling of k the same atoms gave this.

```
   1 F= -.90827083E+03 E0= -.90827083E+03  d E =-.171938E-06  mag=    27.9999
```

There the difference is −908.2708 − (−929.2889) = 21.018 eV. The error bar is √(0.002² + 0.071² + 0.006²), which is rounded to 0.07 eV.

Against the pure elements, with E_F = 0, E_f = 21.020 + (0.336) + (−13.122) + (−1)(1.508) = 6.73 ± 0.07 eV. It becomes 6.73 + (−5.53) = 1.19 eV when Cl-rich and 6.73 + (−3.56) = 3.16 eV when Cl-poor.

##### Charge −2, from Mn2

VASP printed this energy after each step of the relaxation, in eV, and then these last iterations.

```
   1 F= -.90554204E+03 E0= -.90554204E+03  d E =-.178629E-10  mag=    27.0000
   1 F= -.90625803E+03 E0= -.90625803E+03  d E =-.906258E+03  mag=    27.0000
   2 F= -.90636289E+03 E0= -.90636289E+03  d E =-.906363E+03  mag=    27.0000
   3 F= -.90639078E+03 E0= -.90639078E+03  d E =-.906391E+03  mag=    27.0000
   4 F= -.90639937E+03 E0= -.90639937E+03  d E =-.906399E+03  mag=    27.0000
   5 F= -.90640056E+03 E0= -.90640056E+03  d E =-.906401E+03  mag=    27.0000
   6 F= -.90640203E+03 E0= -.90640203E+03  d E =-.906402E+03  mag=    27.0000
   7 F= -.90639909E+03 E0= -.90639909E+03  d E =-.906399E+03  mag=    27.0000
   8 F= -.90640296E+03 E0= -.90640296E+03  d E =-.906403E+03  mag=    27.0000
   9 F= -.90640122E+03 E0= -.90640122E+03  d E =-.906401E+03  mag=    27.0000
  10 F= -.90640404E+03 E0= -.90640404E+03  d E =-.906404E+03  mag=    27.0000
  11 F= -.90640418E+03 E0= -.90640418E+03  d E =-.906404E+03  mag=    27.0000
  12 F= -.90640405E+03 E0= -.90640405E+03  d E =-.906404E+03  mag=    27.0000
   1 F= -.90640441E+03 E0= -.90640441E+03  d E =-.542618E-35  mag=    27.0000

       N       E                     dE             d eps       ncg     rms          rms(c)
...
DAV:   4    -0.906402308937E+03    0.22949E-01   -0.70562E-02  2952   0.834E-01    0.475E-01
DAV:   5    -0.906404855183E+03   -0.25462E-02   -0.41299E-02  2472   0.389E-01    0.462E-01
DAV:   6    -0.906405088883E+03   -0.23370E-03   -0.31399E-03  2288   0.127E-01    0.412E-01
DAV:   7    -0.906404791574E+03    0.29731E-03   -0.17642E-04  1112   0.134E-01    0.361E-01
DAV:   8    -0.906404412883E+03    0.37869E-03   -0.33422E-03  2440   0.345E-01    0.258E-01
DAV:   9    -0.906404413601E+03   -0.71841E-06   -0.14699E-03  1824   0.993E-02
   1 F= -.90640441E+03 E0= -.90640441E+03  d E =-.542618E-35  mag=    27.0000

  free  energy   TOTEN  =      -906.40441360 eV
  energy  without entropy=     -906.40441360  energy(sigma->0) =     -906.40441360
```

At this charge every ion could keep its nominal one. It started from the perfect crystal's positions, slightly shaken. In 14 steps F fell by 0.86 eV, E0 ended at −906.4044 eV, and the largest force ended at 0.059 eV/Å. The cell's moment is 27.00 μB, against 32.00 without the defect. The relaxation and the second sampling of k took 83 min of wall time on 16 CPU cores.

Its atoms are Cl 1 to 72, Mn 73 to 79, Ni 80 to 87, Cu 88 to 95 and Zn 96 to 107. These are the relaxed atoms nearest to the defect, and any others that moved far, with the moments that VASP found in their spheres.

| Atom | From the defect (Å) | Offset x, y, z (Å) | Moved (Å) | Moment (μB) |
|---|---|---|---|---|
| Cl11 | 2.59 | −2.17 −0.58 1.28 | 0.07 | 0.08 |
| Cl61 | 2.60 | 2.17 0.79 −1.18 | 0.08 | 0.08 |
| Cl9 | 2.61 | −1.21 2.29 −0.38 | 0.10 | 0.08 |
| Cl44 | 2.62 | 1.22 0.91 2.13 | 0.11 | 0.08 |
| Cl6 | 2.63 | 1.03 −2.40 0.34 | 0.10 | 0.03 |
| Cl28 | 2.66 | −1.05 −1.01 −2.22 | 0.12 | 0.02 |
| Mn74 | 3.32 | 0.01 2.92 1.60 | 0.25 | 4.57 |
| Mn73 | 3.39 | 2.95 −1.46 −0.82 | 0.21 | 4.57 |
| Zn100 | 3.40 | −0.01 −2.98 −1.63 | 0.22 | 0.00 |
| Mn76 | 3.42 | −2.98 −1.46 −0.81 | 0.20 | 4.57 |
| Ni81 | 3.52 | −3.05 1.54 0.84 | 0.07 | 1.69 |
| Ni85 | 3.53 | 3.07 1.53 0.84 | 0.06 | 1.69 |
| Cl12 | 4.33 | −2.10 2.39 2.94 | 0.05 | 0.09 |
| Cl52 | 4.35 | 2.14 3.76 0.48 | 0.02 | 0.09 |

VASP's levels round the last filled one were these, in eV.

```
 spin component 1
 k-point     1 :       0.2300   -0.2300    0.5000
  band No.  band energies     occupation
    463       1.6162      1.00000
    464       1.6462      1.00000
    465       1.7135      1.00000
    466       1.8309      1.00000
    467       1.8567      1.00000
    468       1.8732      1.00000
    469       2.4941      0.00000
    470       2.5419      0.00000
    471       2.5737      0.00000
    472       2.6032      0.00000
    473       2.6513      0.00000
    474       2.6580      0.00000
 spin component 2
 k-point     1 :       0.2300   -0.2300    0.5000
  band No.  band energies     occupation
    436       0.8583      1.00000
    437       0.9772      1.00000
    438       0.9895      1.00000
    439       1.0740      1.00000
    440       1.2063      1.00000
    441       1.2349      1.00000
    442       3.9751      0.00000
    443       3.9789      0.00000
    444       4.0371      0.00000
    445       4.0457      0.00000
    446       4.6338      0.00000
    447       4.6545      0.00000
```

The mean potential at the atoms differs from the perfect cell's so that +0.091 eV is added to each, and the perfect cell's highest filled level, 1.504 eV, is taken away. The shares are from VASP's projections on the atoms.

| Spin | Band | Level (eV) | Filling | Atoms spanned | Largest shares |
|---|---|---|---|---|---|
| up | 463 | 0.20 | 1.00 | 11 | Mn73 20%, Mn76 13%, Mn74 12% |
| up | 464 | 0.23 | 1.00 | 10.7 | Mn76 21%, Mn73 16%, Cl25 7% |
| up | 465 | 0.30 | 1.00 | 12.6 | Mn74 20%, Mn76 9%, Mn73 8% |
| up | 466 | 0.42 | 1.00 | 7.9 | Mn74 29%, Cl44 12%, Cl9 10% |
| up | 467 | 0.44 | 1.00 | 8.7 | Mn76 21%, Mn73 20%, Cl11 8% |
| up | 468 | 0.46 | 1.00 | 10.6 | Mn73 19%, Mn76 17%, Mn74 8% |
| up | 469 | 1.08 | 0.00 | 2.1 | Cu92 67%, Cl26 8%, Cl63 8% |
| up | 470 | 1.13 | 0.00 | 2.3 | Cu88 64%, Cl62 8%, Cl27 8% |
| up | 471 | 1.16 | 0.00 | 2.5 | Cu95 62%, Cl70 8%, Cl66 8% |
| up | 472 | 1.19 | 0.00 | 2.9 | Cu91 56%, Cu89 10%, Cl30 8% |
| up | 473 | 1.24 | 0.00 | 4.1 | Cu93 47%, Cu89 12%, Cl66 6% |
| up | 474 | 1.25 | 0.00 | 4.6 | Cu89 43%, Cu93 14%, Cu91 8% |
| down | 441 | −0.18 | 1.00 | 6 | Cl9 30%, Cl44 23%, Cl61 8% |
| down | 442 | 2.56 | 0.00 | 1.4 | Ni84 85%, Cl37 4%, Cl41 4% |

VASP's potentials at the atoms were these, in eV.

```
       1 -96.5364       2 -95.9846       3 -96.5122       4 -96.3936       5 -96.4912
       6 -95.1763       7 -96.3498       8 -95.9613       9 -95.0602      10 -96.5812
      11 -95.0282      12 -95.9830      13 -96.0428      14 -96.2964      15 -96.3162
      16 -96.0187      17 -96.0554      18 -96.3926      19 -96.1687      20 -96.5033
      21 -95.9482      22 -96.2461      23 -96.0278      24 -96.5928      25 -95.9198
      26 -96.5252      27 -96.4777      28 -95.1953      29 -96.3296      30 -96.4751
      31 -96.2494      32 -96.5527      33 -96.5759      34 -96.4877      35 -96.2185
      36 -96.2790      37 -96.5027      38 -95.9275      39 -96.5080      40 -96.4100
      41 -96.5097      42 -95.9196      43 -96.3273      44 -95.0603      45 -95.9835
      46 -96.6112      47 -95.9016      48 -96.0641      49 -96.2229      50 -96.3202
      51 -96.2932      52 -95.9661      53 -96.2165      54 -96.4124      55 -96.0061
      56 -96.4942      57 -95.9958      58 -96.3051      59 -96.1847      60 -96.6359
      61 -95.0467      62 -96.4801      63 -96.5179      64 -95.9283      65 -96.3431
      66 -96.4853      67 -96.2670      68 -96.5831      69 -96.6045      70 -96.4755
      71 -96.2763      72 -96.2567      73 -76.5498      74 -76.5611      75 -77.0333
      76 -76.5550      77 -76.8345      78 -76.9196      79 -77.0379      80 -95.4856
      81 -94.7893      82 -95.2668      83 -95.2112      84 -95.4928      85 -94.7841
      86 -95.2808      87 -95.2888      88 -74.9107      89 -74.8558      90 -74.7640
      91 -74.8495      92 -74.9722      93 -74.8553      94 -74.8079      95 -74.8904
      96 -42.0462      97 -41.8547      98 -41.9932      99 -41.6900     100 -41.3376
     101 -41.9882     102 -42.0588     103 -41.9150     104 -41.9932     105 -41.6965
     106 -41.6241     107 -41.9871
```

The point-charge model gives +0.867 eV for the images. Beyond 6.23 Å the 52 far atoms' potentials differ from the model's by +0.101 V, with a scatter of 0.094 V. So E_corr = 0.867 − (−2)(0.101) = +1.069 eV.

E_defect − E_perfect = −906.4044 − (−929.3027) = 22.898 eV.

With the second sampling of k the same atoms gave this.

```
   1 F= -.90639009E+03 E0= -.90639009E+03  d E =-.211500E-13  mag=    27.0000
```

There the difference is −906.3901 − (−929.2889) = 22.899 eV. The error bar is √(0.000² + 0.188² + 0.006²), which is rounded to 0.19 eV.

Against the pure elements, with E_F = 0, E_f = 22.898 + (1.069) + (−13.122) + (−2)(1.508) = 7.83 ± 0.19 eV. It becomes 7.83 + (−5.53) = 2.29 eV when Cl-rich and 7.83 + (−3.56) = 4.27 eV when Cl-poor.

##### Charge −2, another start

VASP printed this energy after each step of the relaxation, in eV, and then these last iterations.

```
   1 F= -.90547553E+03 E0= -.90547553E+03  d E =-.441651E-11  mag=    27.0000
   1 F= -.90626480E+03 E0= -.90626480E+03  d E =-.119171E-14  mag=    27.0000
   1 F= -.90639527E+03 E0= -.90639527E+03  d E =-.722331E-14  mag=    27.0000
   1 F= -.90641638E+03 E0= -.90641638E+03  d E =-.115672E-20  mag=    27.0000
   1 F= -.90642518E+03 E0= -.90642518E+03  d E =-.300737E-22  mag=    27.0000
   1 F= -.90642298E+03 E0= -.90642298E+03  d E =-.102628E-15  mag=    27.0000
   1 F= -.90642756E+03 E0= -.90642756E+03  d E =-.321563E-23  mag=    27.0000
   1 F= -.90637483E+03 E0= -.90637483E+03  d E =-.141383E-14  mag=    27.0000
   1 F= -.90642839E+03 E0= -.90642839E+03  d E =-.148346E-20  mag=    27.0000
   1 F= -.90642951E+03 E0= -.90642951E+03  d E =-.624706E-14  mag=    27.0000

       N       E                     dE             d eps       ncg     rms          rms(c)
...
DAV:  13    -0.906430675995E+03    0.46919E-03   -0.82798E-03  3080   0.321E-01    0.253E-01
DAV:  14    -0.906431131135E+03   -0.45514E-03   -0.60530E-03  1968   0.150E-01    0.366E-01
DAV:  15    -0.906430622171E+03    0.50896E-03   -0.21962E-04  1080   0.126E-01    0.309E-01
DAV:  16    -0.906429779320E+03    0.84285E-03   -0.19360E-03  1992   0.261E-01    0.159E-01
DAV:  17    -0.906429420003E+03    0.35932E-03   -0.20821E-03  2136   0.294E-01    0.797E-02
DAV:  18    -0.906429507114E+03   -0.87111E-04   -0.18210E-03  1728   0.893E-02
   1 F= -.90642951E+03 E0= -.90642951E+03  d E =-.624706E-14  mag=    27.0000

  free  energy   TOTEN  =      -906.42950711 eV
  energy  without entropy=     -906.42950711  energy(sigma->0) =     -906.42950711
```

At this charge every ion could keep its nominal one. It started from the perfect crystal's positions, slightly shaken. In 10 steps F fell by 0.95 eV, E0 ended at −906.4295 eV, and the largest force ended at 0.026 eV/Å. The cell's moment is 27.00 μB, against 32.00 without the defect. The relaxation and the second sampling of k took 173 min of wall time on 16 CPU cores.

Its atoms are Cl 1 to 72, Mn 73 to 79, Ni 80 to 87, Cu 88 to 95 and Zn 96 to 107. These are the relaxed atoms nearest to the defect, and any others that moved far, with the moments that VASP found in their spheres.

| Atom | From the defect (Å) | Offset x, y, z (Å) | Moved (Å) | Moment (μB) |
|---|---|---|---|---|
| Cl2 | 2.60 | 1.08 −2.34 0.32 | 0.07 | 0.00 |
| Cl21 | 2.60 | −1.13 −0.98 −2.13 | 0.09 | 0.00 |
| Cl64 | 2.61 | 2.17 0.63 −1.31 | 0.09 | 0.03 |
| Cl61 | 2.62 | −1.01 2.40 −0.26 | 0.11 | 0.08 |
| Cl47 | 2.63 | 1.01 1.04 2.20 | 0.11 | 0.08 |
| Cl6 | 2.65 | −2.20 −0.77 1.27 | 0.12 | 0.03 |
| Zn99 | 3.37 | −0.02 −2.96 −1.62 | 0.20 | 0.00 |
| Zn106 | 3.40 | 2.93 −1.50 −0.83 | 0.21 | 0.00 |
| Mn77 | 3.40 | 2.95 1.49 0.82 | 0.21 | 4.57 |
| Mn73 | 3.42 | −2.97 1.49 0.83 | 0.17 | 4.57 |
| Zn100 | 3.42 | −2.97 −1.51 −0.80 | 0.19 | 0.00 |
| Ni85 | 3.53 | 0.00 3.08 1.72 | 0.06 | 1.69 |
| Cl45 | 4.36 | 2.00 3.84 0.52 | 0.04 | 0.09 |
| Cl42 | 4.37 | 4.13 −0.73 1.23 | 0.03 | 0.04 |

On the way, 3 of the magnetic ions' moments turned over, so this energy also has that change of spin order in it.

VASP's levels round the last filled one were these, in eV.

```
 spin component 1
 k-point     1 :       0.2300   -0.2300    0.5000
  band No.  band energies     occupation
    463       1.5473      1.00000
    464       1.5682      1.00000
    465       1.6432      1.00000
    466       1.6860      1.00000
    467       1.8623      1.00000
    468       1.8988      1.00000
    469       2.5256      0.00000
    470       2.6201      0.00000
    471       2.6582      0.00000
    472       2.6660      0.00000
    473       2.6989      0.00000
    474       2.7813      0.00000
 spin component 2
 k-point     1 :       0.2300   -0.2300    0.5000
  band No.  band energies     occupation
    436       0.9609      1.00000
    437       0.9792      1.00000
    438       1.0309      1.00000
    439       1.0710      1.00000
    440       1.1588      1.00000
    441       1.2019      1.00000
    442       2.5262      0.00000
    443       2.7476      0.00000
    444       3.9181      0.00000
    445       3.9858      0.00000
    446       4.3643      0.00000
    447       4.3907      0.00000
```

The mean potential at the atoms differs from the perfect cell's so that +0.090 eV is added to each, and the perfect cell's highest filled level, 1.504 eV, is taken away. The shares are from VASP's projections on the atoms.

| Spin | Band | Level (eV) | Filling | Atoms spanned | Largest shares |
|---|---|---|---|---|---|
| up | 463 | 0.13 | 1.00 | 5.3 | Mn76 38%, Cl11 11%, Cl57 10% |
| up | 464 | 0.15 | 1.00 | 5.1 | Mn76 39%, Cl25 13%, Cl38 12% |
| up | 465 | 0.23 | 1.00 | 7.5 | Mn73 29%, Mn77 14%, Cl28 10% |
| up | 466 | 0.27 | 1.00 | 7.9 | Mn77 29%, Cl42 10%, Mn73 10% |
| up | 467 | 0.45 | 1.00 | 5.5 | Mn77 36%, Cl47 16%, Cl64 9% |
| up | 468 | 0.49 | 1.00 | 5.8 | Mn73 35%, Cl61 15%, Cl6 10% |
| up | 469 | 1.11 | 0.00 | 2.1 | Cu88 68%, Cl62 8%, Cl27 8% |
| up | 470 | 1.21 | 0.00 | 3.5 | Cu91 46%, Cu89 24%, Cl30 8% |
| up | 471 | 1.24 | 0.00 | 3.5 | Cu95 48%, Cu93 20%, Cl66 8% |
| up | 472 | 1.25 | 0.00 | 4.1 | Cu89 43%, Cu91 22%, Cl30 7% |
| up | 473 | 1.29 | 0.00 | 3.6 | Cu93 47%, Cu95 19%, Cl66 7% |
| down | 441 | −0.21 | 1.00 | 5.8 | Cl61 33%, Cl6 16%, Cl64 14% |
| down | 442 | 1.11 | 0.00 | 2.1 | Cu92 68%, Cl26 8%, Cl63 8% |

VASP's potentials at the atoms were these, in eV.

```
       1 -96.5849       2 -95.2569       3 -96.5506       4 -96.4773       5 -96.5677
       6 -95.1574       7 -96.3480       8 -95.9676       9 -95.9565      10 -96.6263
      11 -95.8941      12 -96.2259      13 -96.2818      14 -96.4041      15 -96.4078
      16 -96.1934      17 -96.2888      18 -96.4869      19 -95.9220      20 -96.5396
      21 -95.2650      22 -96.0322      23 -95.9239      24 -96.6268      25 -95.8808
      26 -96.4915      27 -96.4884      28 -95.8226      29 -96.3377      30 -96.4474
      31 -96.2102      32 -96.4769      33 -96.5138      34 -96.4630      35 -96.1706
      36 -95.9939      37 -96.5818      38 -95.8409      39 -96.5555      40 -96.4849
      41 -96.5730      42 -95.8174      43 -96.3376      44 -95.9531      45 -95.9357
      46 -96.6165      47 -95.0480      48 -96.0830      49 -96.2810      50 -96.4067
      51 -96.4057      52 -96.0472      53 -96.3206      54 -96.4913      55 -95.9247
      56 -96.5480      57 -95.8346      58 -96.1577      59 -95.9367      60 -96.6502
      61 -95.0208      62 -96.4733      63 -96.4906      64 -95.1512      65 -96.3190
      66 -96.4008      67 -96.2113      68 -96.4596      69 -96.4938      70 -96.4462
      71 -96.1843      72 -96.1551      73 -76.5315      74 -77.0151      75 -77.1765
      76 -76.7689      77 -76.5260      78 -77.0154      79 -77.1101      80 -95.5463
      81 -95.1111      82 -95.1361      83 -95.1276      84 -95.5474      85 -94.8030
      86 -95.1984      87 -95.1187      88 -74.9451      89 -74.8573      90 -74.7355
      91 -74.8351      92 -74.9447      93 -74.8172      94 -74.7819      95 -74.8008
      96 -42.0911      97 -41.9903      98 -42.0620      99 -41.3044     100 -41.2847
     101 -42.0186     102 -42.0947     103 -41.9972     104 -42.0624     105 -41.5458
     106 -41.2786     107 -42.0029
```

The point-charge model gives +0.867 eV for the images. Beyond 6.23 Å the 52 far atoms' potentials differ from the model's by +0.115 V, with a scatter of 0.101 V. So E_corr = 0.867 − (−2)(0.115) = +1.097 eV.

E_defect − E_perfect = −906.4295 − (−929.3027) = 22.873 eV.

With the second sampling of k the same atoms gave this.

```
   1 F= -.90641654E+03 E0= -.90641654E+03  d E =-.524131E-14  mag=    26.9995
```

There the difference is −906.4165 − (−929.2889) = 22.872 eV. The error bar is √(0.001² + 0.202² + 0.001²), which is rounded to 0.20 eV.

Against the pure elements, with E_F = 0, E_f = 22.873 + (1.097) + (−13.122) + (−2)(1.508) = 7.83 ± 0.20 eV. It becomes 7.83 + (−5.53) = 2.30 eV when Cl-rich and 7.83 + (−3.56) = 4.27 eV when Cl-poor. The first start shown for this charge has a formation energy lower by 0.003 eV, and that one counts.

##### Its transition levels

Its lowest states cross where E_F = (6.73 − (6.19))/1 = 0.53 eV, from 0 to −1 and E_F = (7.83 − (6.73))/1 = 1.10 eV, from −1 to −2.

#### The Mn interstitial, from void 4

##### Charge +2

VASP printed this energy after each step of the relaxation, in eV, and then these last iterations.

```
   1 F= -.94344546E+03 E0= -.94344546E+03  d E =-.397572E-10  mag=    37.0000
   1 F= -.94609291E+03 E0= -.94609291E+03  d E =-.946093E+03  mag=    37.0000
   2 F= -.94760093E+03 E0= -.94760093E+03  d E =-.947601E+03  mag=    37.0000
   3 F= -.94800499E+03 E0= -.94800499E+03  d E =-.948005E+03  mag=    37.0000
   4 F= -.94813659E+03 E0= -.94813659E+03  d E =-.948137E+03  mag=    37.0000
   5 F= -.94816936E+03 E0= -.94816936E+03  d E =-.948169E+03  mag=    37.0000
   6 F= -.94818266E+03 E0= -.94818266E+03  d E =-.948183E+03  mag=    37.0000
   7 F= -.94818915E+03 E0= -.94818915E+03  d E =-.948189E+03  mag=    37.0000
   8 F= -.94818630E+03 E0= -.94818630E+03  d E =-.948186E+03  mag=    37.0000
   9 F= -.94819255E+03 E0= -.94819255E+03  d E =-.948193E+03  mag=    37.0000
  10 F= -.94818760E+03 E0= -.94818760E+03  d E =-.948188E+03  mag=    37.0000
  11 F= -.94819394E+03 E0= -.94819394E+03  d E =-.948194E+03  mag=    37.0000
  12 F= -.94819406E+03 E0= -.94819406E+03  d E =-.948194E+03  mag=    37.0000
  13 F= -.94819444E+03 E0= -.94819444E+03  d E =-.948194E+03  mag=    37.0000
  14 F= -.94819419E+03 E0= -.94819419E+03  d E =-.948194E+03  mag=    37.0000
   1 F= -.94819542E+03 E0= -.94819542E+03  d E =-.302993E-19  mag=    37.0000
   1 F= -.94812774E+03 E0= -.94812774E+03  d E =-.239193E-17  mag=    37.0000
   1 F= -.94819553E+03 E0= -.94819553E+03  d E =-.315826E-23  mag=    37.0000
   1 F= -.95060744E+03 E0= -.95060744E+03  d E =-.260554E-32  mag=    37.0000
   1 F= -.95066543E+03 E0= -.95066543E+03  d E =-.950665E+03  mag=    37.0000
   2 F= -.95067396E+03 E0= -.95067396E+03  d E =-.950674E+03  mag=    37.0000
   3 F= -.95067760E+03 E0= -.95067760E+03  d E =-.950678E+03  mag=    37.0000
   4 F= -.95067844E+03 E0= -.95067844E+03  d E =-.950678E+03  mag=    37.0000
   5 F= -.95068134E+03 E0= -.95068134E+03  d E =-.950681E+03  mag=    37.0000
   6 F= -.95067685E+03 E0= -.95067685E+03  d E =-.950677E+03  mag=    37.0000
   7 F= -.95068146E+03 E0= -.95068146E+03  d E =-.950681E+03  mag=    37.0000
   8 F= -.95067291E+03 E0= -.95067291E+03  d E =-.950673E+03  mag=    37.0000
   9 F= -.95068312E+03 E0= -.95068312E+03  d E =-.950683E+03  mag=    37.0000
  10 F= -.95068413E+03 E0= -.95068413E+03  d E =-.950684E+03  mag=    37.0000
  11 F= -.95068241E+03 E0= -.95068241E+03  d E =-.950682E+03  mag=    37.0000
  12 F= -.95068412E+03 E0= -.95068412E+03  d E =-.950684E+03  mag=    37.0000
   1 F= -.95068290E+03 E0= -.95068290E+03  d E =-.719195E-15  mag=    37.0000

       N       E                     dE             d eps       ncg     rms          rms(c)
...
DAV:   9    -0.950688226663E+03    0.41169E-03   -0.32140E-02  2264   0.388E-01    0.782E-01
DAV:  10    -0.950687261187E+03    0.96548E-03   -0.71841E-03  2720   0.195E-01    0.637E-01
DAV:  11    -0.950686540943E+03    0.72024E-03   -0.51064E-04  1184   0.820E-02    0.561E-01
DAV:  12    -0.950682765930E+03    0.37750E-02   -0.71827E-03  2560   0.499E-01    0.274E-01
DAV:  13    -0.950682885046E+03   -0.11912E-03   -0.10727E-02  2464   0.189E-01    0.226E-01
DAV:  14    -0.950682895620E+03   -0.10574E-04   -0.18877E-03  2088   0.115E-01
   1 F= -.95068290E+03 E0= -.95068290E+03  d E =-.719195E-15  mag=    37.0000

  free  energy   TOTEN  =      -950.68289562 eV
  energy  without entropy=     -950.68289562  energy(sigma->0) =     -950.68289562
```

At this charge every ion could keep its nominal one. It started from PET-MAD's structure, slightly shaken. In 32 steps F fell by 7.24 eV, E0 ended at −950.6829 eV, and the largest force ended at 0.100 eV/Å. The cell's moment is 37.00 μB, against 32.00 without the defect. The last 14 of those steps, a run of their own, and the second sampling of k took 94 min of wall time on 16 CPU cores.

Its atoms are Cl 1 to 72, Mn 73 to 81, Ni 82 to 89, Cu 90 to 97 and Zn 98 to 109. These are the relaxed atoms nearest to the defect, and any others that moved far, with the moments that VASP found in their spheres.

| Atom | From the defect (Å) | Offset x, y, z (Å) | Moved (Å) | Moment (μB) |
|---|---|---|---|---|
| Mn81 (the defect's) | 0.00 | 0.00 0.00 0.00 |  | 4.57 |
| Cl34 | 2.48 | 1.11 0.68 2.11 | 0.05 | −0.08 |
| Cl7 | 2.49 | 1.08 −2.18 0.51 | 0.03 | −0.05 |
| Cl53 | 2.49 | −0.97 −0.76 −2.16 | 0.06 | 0.05 |
| Cl63 | 2.50 | −2.00 −0.76 1.29 | 0.07 | −0.10 |
| Cl54 | 2.52 | −0.95 2.29 −0.48 | 0.06 | 0.04 |
| Cl14 | 2.54 | 2.06 0.76 −1.29 | 0.15 | 0.04 |
| Cu91 | 3.53 | 1.94 −1.45 2.56 | 0.04 | −0.64 |
| Cu96 | 3.69 | −1.31 −0.02 3.45 | 0.13 | −0.62 |
| Zn100 | 3.73 | 1.20 3.07 −1.75 | 0.17 | 0.00 |
| Zn105 | 3.74 | −2.07 1.55 −2.71 | 0.27 | 0.00 |
| Cu94 | 3.75 | −1.30 −3.01 1.81 | 0.16 | −0.64 |
| Mn76 | 3.75 | 1.17 −0.11 −3.56 | 0.22 | 4.58 |
| Cl67 | 4.15 | −2.03 2.08 2.95 | 0.05 | −0.13 |

VASP's levels round the last filled one were these, in eV.

```
 spin component 1
 k-point     1 :       0.2300   -0.2300    0.5000
  band No.  band energies     occupation
    479       1.6982      1.00000
    480       1.7147      1.00000
    481       1.7232      1.00000
    482       1.7468      1.00000
    483       1.7587      1.00000
    484       1.7748      1.00000
    485       2.6495      0.00000
    486       2.6954      0.00000
    487       2.8262      0.00000
    488       2.8998      0.00000
    489       2.9316      0.00000
    490       3.0084      0.00000
 spin component 2
 k-point     1 :       0.2300   -0.2300    0.5000
  band No.  band energies     occupation
    442       1.0063      1.00000
    443       1.0382      1.00000
    444       1.0732      1.00000
    445       1.0783      1.00000
    446       1.1214      1.00000
    447       1.2134      1.00000
    448       4.0385      0.00000
    449       4.1575      0.00000
    450       4.2871      0.00000
    451       4.3358      0.00000
    452       4.5457      0.00000
    453       4.5511      0.00000
```

The mean potential at the atoms differs from the perfect cell's so that −0.074 eV is added to each, and the perfect cell's highest filled level, 1.504 eV, is taken away. The shares are from VASP's projections on the atoms.

| Spin | Band | Level (eV) | Filling | Atoms spanned | Largest shares |
|---|---|---|---|---|---|
| up | 479 | 0.12 | 1.00 | 12.3 | Mn73 19%, Mn78 11%, Mn77 11% |
| up | 480 | 0.14 | 1.00 | 13.9 | Mn77 17%, Mn74 12%, Mn73 8% |
| up | 481 | 0.15 | 1.00 | 15 | Mn77 13%, Mn74 12%, Mn73 10% |
| up | 482 | 0.17 | 1.00 | 10.5 | Mn77 25%, Cl25 8%, Mn73 7% |
| up | 483 | 0.18 | 1.00 | 12.4 | Mn73 21%, Mn77 11%, Mn74 8% |
| up | 484 | 0.20 | 1.00 | 12 | Mn73 22%, Mn77 10%, Cl61 7% |
| up | 485 | 1.07 | 0.00 | 2.2 | Cu94 66%, Cl26 8%, Cl46 7% |
| up | 486 | 1.12 | 0.00 | 3.1 | Cu91 53%, Cu93 18%, Cl30 7% |
| up | 487 | 1.25 | 0.00 | 3.5 | Cu93 50%, Cu91 16%, Cl30 8% |
| down | 447 | −0.36 | 1.00 | 10.8 | Ni84 16%, Cl35 14%, Cl31 13% |
| down | 448 | 2.46 | 0.00 | 1.3 | Ni86 87%, Cl39 5% |

VASP's potentials at the atoms were these, in eV.

```
       1 -96.2147       2 -95.7430       3 -96.1452       4 -96.3871       5 -96.2378
       6 -95.7275       7 -96.5109       8 -95.8953       9 -95.8208      10 -96.2127
      11 -95.7721      12 -95.9628      13 -96.1777      14 -96.4771      15 -96.3296
      16 -96.0607      17 -96.0371      18 -96.2011      19 -95.7564      20 -96.1333
      21 -95.7168      22 -95.8084      23 -95.8169      24 -96.2144      25 -95.7699
      26 -96.3066      27 -96.1010      28 -95.7148      29 -96.1211      30 -96.2224
      31 -95.7980      32 -96.0078      33 -96.2391      34 -96.6072      35 -95.7473
      36 -95.8111      37 -96.3427      38 -95.7346      39 -96.2295      40 -96.3228
      41 -96.2630      42 -95.7376      43 -95.9371      44 -95.8215      45 -95.9063
      46 -96.3304      47 -95.7796      48 -95.9571      49 -96.2122      50 -96.1411
      51 -96.2149      52 -95.8979      53 -96.5999      54 -96.6208      55 -95.7816
      56 -96.2728      57 -95.7361      58 -95.8568      59 -95.7910      60 -96.2961
      61 -95.7549      62 -96.1290      63 -96.6980      64 -95.6959      65 -96.0872
      66 -96.1659      67 -95.9154      68 -96.0897      69 -96.0614      70 -96.0305
      71 -96.0176      72 -95.8488      73 -76.5725      74 -76.6073      75 -76.7779
      76 -77.0670      77 -76.5789      78 -76.6351      79 -76.9441      80 -76.9066
      81 -77.5955      82 -95.1919      83 -94.9490      84 -94.7454      85 -94.8167
      86 -95.3790      87 -94.9325      88 -94.8493      89 -94.8022      90 -74.5528
      91 -74.7573      92 -74.3375      93 -74.6112      94 -74.8034      95 -74.4988
      96 -74.5930      97 -74.4168      98 -41.6661      99 -41.7975     100 -41.8801
     101 -41.2596     102 -41.2736     103 -41.7552     104 -41.6701     105 -41.8823
     106 -41.7171     107 -41.2700     108 -41.2633     109 -41.5655
```

The point-charge model gives +0.867 eV for the images. Beyond 6.23 Å the 49 far atoms' potentials differ from the model's by −0.092 V, with a scatter of 0.097 V. So E_corr = 0.867 − (+2)(−0.092) = +1.050 eV.

E_defect − E_perfect = −950.6829 − (−929.3027) = −21.380 eV.

With the second sampling of k the same atoms gave this.

```
   1 F= -.95066822E+03 E0= -.95066822E+03  d E =-.112225E-13  mag=    37.0005
```

There the difference is −950.6682 − (−929.2889) = −21.379 eV. The error bar is √(0.001² + 0.194² + 0.004²), which is rounded to 0.20 eV.

Against the pure elements, with E_F = 0, E_f = −21.380 + (1.050) − (−13.122) + (+2)(1.508) = −4.19 ± 0.20 eV. It becomes −4.19 − (−5.53) = 1.34 eV when Cl-rich and −4.19 − (−3.56) = −0.63 eV when Cl-poor.

##### Charge +1

VASP printed this energy after each step of the relaxation, in eV, and then these last iterations.

```
   1 F= -.94238608E+03 E0= -.94238170E+03  d E =-.877039E-02  mag=    38.0000
   1 F= -.94628337E+03 E0= -.94627810E+03  d E =-.946283E+03  mag=    38.0000
   2 F= -.94739707E+03 E0= -.94739212E+03  d E =-.947397E+03  mag=    38.0000
   3 F= -.94765802E+03 E0= -.94765341E+03  d E =-.947658E+03  mag=    38.0000
   4 F= -.94778333E+03 E0= -.94777862E+03  d E =-.947783E+03  mag=    38.0000
   5 F= -.94728581E+03 E0= -.94728068E+03  d E =-.947286E+03  mag=    38.0000
   6 F= -.94778823E+03 E0= -.94778337E+03  d E =-.947788E+03  mag=    38.0000
   7 F= -.94778063E+03 E0= -.94777565E+03  d E =-.947781E+03  mag=    38.0000
   8 F= -.94756635E+03 E0= -.94756111E+03  d E =-.947566E+03  mag=    38.0000
   9 F= -.94783546E+03 E0= -.94783030E+03  d E =-.947835E+03  mag=    38.0000
  10 F= -.94777442E+03 E0= -.94776945E+03  d E =-.947774E+03  mag=    38.0000
  11 F= -.94700285E+03 E0= -.94699824E+03  d E =-.947003E+03  mag=    38.0000
  12 F= -.94773155E+03 E0= -.94772704E+03  d E =-.947732E+03  mag=    38.0000
  13 F= -.94782097E+03 E0= -.94781626E+03  d E =-.947821E+03  mag=    38.0000
  14 F= -.94782508E+03 E0= -.94782051E+03  d E =-.947825E+03  mag=    38.0000
  15 F= -.94784220E+03 E0= -.94783758E+03  d E =-.947842E+03  mag=    38.0000
  16 F= -.94668518E+03 E0= -.94668043E+03  d E =-.946685E+03  mag=    38.0000
  17 F= -.94781020E+03 E0= -.94780553E+03  d E =-.947810E+03  mag=    38.0000
  18 F= -.94785604E+03 E0= -.94785141E+03  d E =-.947856E+03  mag=    38.0000
  19 F= -.94785914E+03 E0= -.94785456E+03  d E =-.947859E+03  mag=    38.0000
  20 F= -.94770949E+03 E0= -.94770497E+03  d E =-.947709E+03  mag=    38.0000
  21 F= -.94784754E+03 E0= -.94784300E+03  d E =-.947848E+03  mag=    38.0000
  22 F= -.94786853E+03 E0= -.94786404E+03  d E =-.947869E+03  mag=    38.0000
  23 F= -.94765905E+03 E0= -.94765458E+03  d E =-.947659E+03  mag=    38.0000
  24 F= -.94781641E+03 E0= -.94781181E+03  d E =-.947816E+03  mag=    38.0000
  25 F= -.94786046E+03 E0= -.94785587E+03  d E =-.947860E+03  mag=    38.0000
  26 F= -.94786096E+03 E0= -.94785632E+03  d E =-.947861E+03  mag=    38.0000
  27 F= -.94775802E+03 E0= -.94775334E+03  d E =-.947758E+03  mag=    38.0000
  28 F= -.94768623E+03 E0= -.94768186E+03  d E =-.947686E+03  mag=    38.0000
  29 F= -.94722407E+03 E0= -.94722047E+03  d E =-.947224E+03  mag=    38.0000
   1 F= -.94769033E+03 E0= -.94768605E+03  d E =-.856104E-02  mag=    38.0000
   1 F= -.94787324E+03 E0= -.94786881E+03  d E =-.886257E-02  mag=    38.0000

       N       E                     dE             d eps       ncg     rms          rms(c)
DAV:   1    -0.947881666619E+03   -0.94788E+03   -0.69089E-02  1368   0.232E-01    0.413E+00
DAV:   2    -0.947871658528E+03    0.10008E-01   -0.10744E-02  1312   0.514E-01    0.219E+00
DAV:   3    -0.947872204683E+03   -0.54616E-03   -0.23765E-02  1088   0.288E-01    0.612E-01
DAV:   4    -0.947873242502E+03   -0.10378E-02   -0.20401E-03  1120   0.131E-01
   1 F= -.94787324E+03 E0= -.94786881E+03  d E =-.886257E-02  mag=    38.0000

  free  energy   TOTEN  =      -947.87324250 eV
  energy  without entropy=     -947.86437993  energy(sigma->0) =     -947.86881122
```

It started from PET-MAD's structure, with the bonds round one or two ions bent to hold the extra charge, slightly shaken. In 32 steps F fell by 5.49 eV, E0 ended at −947.8688 eV, and the largest force ended at 0.160 eV/Å. The cell's moment is 38.00 μB, against 32.00 without the defect. The relaxation and the second sampling of k took 434 min of wall time on 16 CPU cores.

Its atoms are Cl 1 to 72, Mn 73 to 81, Ni 82 to 89, Cu 90 to 97 and Zn 98 to 109. These are the relaxed atoms nearest to the defect, and any others that moved far, with the moments that VASP found in their spheres.

| Atom | From the defect (Å) | Offset x, y, z (Å) | Moved (Å) | Moment (μB) |
|---|---|---|---|---|
| Mn81 (the defect's) | 0.00 | 0.00 0.00 0.00 |  | 4.56 |
| Cl34 | 2.41 | 1.12 0.74 2.00 | 0.06 | −0.04 |
| Cl63 | 2.44 | −2.03 −0.67 1.18 | 0.11 | −0.05 |
| Cl7 | 2.47 | 1.06 −2.20 0.41 | 0.04 | −0.03 |
| Cl53 | 2.56 | −1.00 −0.74 −2.24 | 0.02 | 0.05 |
| Cl54 | 2.57 | −0.97 2.30 −0.61 | 0.09 | 0.04 |
| Cl14 | 2.59 | 2.05 0.78 −1.38 | 0.16 | 0.04 |
| Cu91 | 3.49 | 1.90 −1.50 2.52 | 0.11 | −0.53 |
| Cu96 | 3.55 | −1.25 0.06 3.32 | 0.07 | −0.58 |
| Cu94 | 3.71 | −1.31 −3.02 1.72 | 0.20 | −0.35 |
| Zn100 | 3.77 | 1.17 3.07 −1.85 | 0.14 | 0.00 |
| Mn76 | 3.78 | 1.10 −0.10 −3.61 | 0.15 | 4.58 |
| Zn105 | 3.80 | −2.08 1.57 −2.77 | 0.23 | 0.00 |
| Cl67 | 4.11 | −2.04 2.16 2.84 | 0.03 | −0.12 |

These pairs are much closer than any of their kind in the perfect crystal: Cu–Mn at 3.49 Å.

VASP's levels round the last filled one were these, in eV.

```
 spin component 1
 k-point     1 :       0.2300   -0.2300    0.5000
  band No.  band energies     occupation
    480       1.5815      1.00000
    481       1.5947      1.00000
    482       1.6199      1.00000
    483       1.6385      1.00000
    484       1.6529      1.00000
    485       2.9144      0.75648
    486       2.9341      0.24352
    487       3.0242      0.00000
    488       3.0798      0.00000
    489       3.0896      0.00000
    490       3.1226      0.00000
    491       3.1459      0.00000
 spin component 2
 k-point     1 :       0.2300   -0.2300    0.5000
  band No.  band energies     occupation
    442       1.1353      1.00000
    443       1.1945      1.00000
    444       1.2052      1.00000
    445       1.2390      1.00000
    446       1.2862      1.00000
    447       1.3828      1.00000
    448       4.0681      0.00000
    449       4.1755      0.00000
    450       4.2960      0.00000
    451       4.3421      0.00000
    452       4.4107      0.00000
    453       4.4225      0.00000
```

The mean potential at the atoms differs from the perfect cell's so that −0.117 eV is added to each, and the perfect cell's highest filled level, 1.504 eV, is taken away. The shares are from VASP's projections on the atoms.

| Spin | Band | Level (eV) | Filling | Atoms spanned | Largest shares |
|---|---|---|---|---|---|
| up | 485 | 1.29 | 0.76 | 4.6 | Cu94 41%, Cu93 15%, Cu91 14% |
| up | 486 | 1.31 | 0.24 | 5.6 | Cu94 26%, Cu93 25%, Cu91 21% |
| down | 447 | −0.24 | 1.00 | 7.2 | Cu94 29%, Cl26 15%, Cl46 10% |
| down | 448 | 2.45 | 0.00 | 1.3 | Ni86 87%, Cl39 5% |

The orbital that holds the electron, or part of it, spans 5.6 atoms and lies near the conduction band's edge, so the electron has gone to the band. From this start the defect doesn't localise that carrier, so this isn't counted as a charge state of its own. The carrier is taken as free, which leaves out any weaker binding.

##### Charge 0

VASP printed this energy after each step of the relaxation, in eV, and then these last iterations.

```
   1 F= -.93917239E+03 E0= -.93916725E+03  d E =-.102929E-01  mag=    39.0000
   1 F= -.94324227E+03 E0= -.94323752E+03  d E =-.943242E+03  mag=    39.0000
   2 F= -.94409817E+03 E0= -.94409361E+03  d E =-.944098E+03  mag=    39.0000
   3 F= -.94440044E+03 E0= -.94439682E+03  d E =-.944400E+03  mag=    39.0000
   4 F= -.94428801E+03 E0= -.94428504E+03  d E =-.944288E+03  mag=    39.0000
   5 F= -.94461227E+03 E0= -.94460922E+03  d E =-.944612E+03  mag=    39.0000
   6 F= -.94461941E+03 E0= -.94461633E+03  d E =-.944619E+03  mag=    39.0000
   7 F= -.94417681E+03 E0= -.94417332E+03  d E =-.944177E+03  mag=    39.0000
   8 F= -.94464316E+03 E0= -.94463957E+03  d E =-.944643E+03  mag=    39.0000
   9 F= -.94469887E+03 E0= -.94469523E+03  d E =-.944699E+03  mag=    39.0000
  10 F= -.94476301E+03 E0= -.94475965E+03  d E =-.944763E+03  mag=    39.0000
  11 F= -.94397441E+03 E0= -.94397116E+03  d E =-.943974E+03  mag=    39.0000
  12 F= -.94470801E+03 E0= -.94470485E+03  d E =-.944708E+03  mag=    39.0000
  13 F= -.94479024E+03 E0= -.94478686E+03  d E =-.944790E+03  mag=    39.0000
  14 F= -.94472494E+03 E0= -.94472200E+03  d E =-.944725E+03  mag=    39.0000
  15 F= -.94432936E+03 E0= -.94432756E+03  d E =-.944329E+03  mag=    39.0000
  16 F= -.94468920E+03 E0= -.94468643E+03  d E =-.944689E+03  mag=    39.0000
  17 F= -.94472987E+03 E0= -.94472742E+03  d E =-.944730E+03  mag=    39.0000
  18 F= -.94469705E+03 E0= -.94469547E+03  d E =-.944697E+03  mag=    39.0000
  19 F= -.94476519E+03 E0= -.94476314E+03  d E =-.944765E+03  mag=    39.0000
  20 F= -.94477347E+03 E0= -.94477171E+03  d E =-.944773E+03  mag=    39.0000
   1 F= -.94478189E+03 E0= -.94478128E+03  d E =-.122243E-02  mag=    39.0000

       N       E                     dE             d eps       ncg     rms          rms(c)
DAV:   1    -0.944782989060E+03   -0.94478E+03   -0.10255E-02  1548   0.213E-01    0.958E-01
DAV:   2    -0.944782358657E+03    0.63040E-03   -0.89573E-04  1084   0.141E-01    0.809E-01
DAV:   3    -0.944781892682E+03    0.46598E-03   -0.33685E-04  1036   0.782E-02
   1 F= -.94478189E+03 E0= -.94478128E+03  d E =-.122243E-02  mag=    39.0000

  free  energy   TOTEN  =      -944.78189268 eV
  energy  without entropy=     -944.78067026  energy(sigma->0) =     -944.78128147
```

It started from PET-MAD's structure, with the bonds round one or two ions bent to hold the extra charge, slightly shaken. In 22 steps F fell by 5.61 eV, E0 ended at −944.7813 eV, and the largest force ended at 0.240 eV/Å. The cell's moment is 39.00 μB, against 32.00 without the defect. The relaxation and the second sampling of k took 382 min of wall time on 16 CPU cores.

Its atoms are Cl 1 to 72, Mn 73 to 81, Ni 82 to 89, Cu 90 to 97 and Zn 98 to 109. These are the relaxed atoms nearest to the defect, and any others that moved far, with the moments that VASP found in their spheres.

| Atom | From the defect (Å) | Offset x, y, z (Å) | Moved (Å) | Moment (μB) |
|---|---|---|---|---|
| Mn81 (the defect's) | 0.00 | 0.00 0.00 0.00 |  | 4.55 |
| Cl34 | 2.38 | 1.08 0.90 1.92 | 0.14 | 0.00 |
| Cl63 | 2.39 | −2.05 −0.53 1.12 | 0.19 | −0.02 |
| Cl7 | 2.43 | 1.08 −2.15 0.33 | 0.10 | 0.00 |
| Cl53 | 2.57 | −0.94 −0.70 −2.28 | 0.05 | 0.05 |
| Cl54 | 2.63 | −0.92 2.36 −0.70 | 0.13 | 0.04 |
| Cl14 | 2.67 | 2.08 0.85 −1.45 | 0.20 | 0.03 |
| Cu96 | 3.47 | −1.18 0.18 3.26 | 0.09 | −0.57 |
| Cu91 | 3.48 | 1.89 −1.47 2.53 | 0.21 | −0.32 |
| Cu94 | 3.78 | −1.25 −3.08 1.80 | 0.39 | −0.11 |
| Mn76 | 3.82 | 1.14 −0.05 −3.65 | 0.14 | 4.58 |
| Zn105 | 3.85 | −2.00 1.63 −2.86 | 0.23 | 0.00 |
| Zn100 | 3.86 | 1.22 3.14 −1.88 | 0.10 | 0.00 |
| Cl26 | 4.06 | −0.34 −1.92 3.57 | 0.09 | −0.09 |

These pairs are much closer than any of their kind in the perfect crystal: Cu–Mn at 3.47 Å and Cu–Mn at 3.48 Å.

VASP's levels round the last filled one were these, in eV.

```
 spin component 1
 k-point     1 :       0.2300   -0.2300    0.5000
  band No.  band energies     occupation
    481       1.8369      1.00000
    482       1.8693      1.00000
    483       2.1107      1.00000
    484       2.3931      1.00000
    485       3.0364      1.00000
    486       3.0758      0.98252
    487       3.1354      0.01743
    488       3.1606      0.00005
    489       3.1940      0.00000
    490       3.3039      0.00000
    491       3.3429      0.00000
    492       3.3754      0.00000
 spin component 2
 k-point     1 :       0.2300   -0.2300    0.5000
  band No.  band energies     occupation
    442       1.6944      1.00000
    443       1.7372      1.00000
    444       1.7553      1.00000
    445       1.9147      1.00000
    446       2.2679      1.00000
    447       2.5280      1.00000
    448       4.1069      0.00000
    449       4.1957      0.00000
    450       4.2636      0.00000
    451       4.2870      0.00000
    452       4.2935      0.00000
    453       4.3004      0.00000
```

The mean potential at the atoms differs from the perfect cell's so that −0.159 eV is added to each, and the perfect cell's highest filled level, 1.504 eV, is taken away. The shares are from VASP's projections on the atoms.

| Spin | Band | Level (eV) | Filling | Atoms spanned | Largest shares |
|---|---|---|---|---|---|
| up | 481 | 0.17 | 1.00 | 1.9 | Cu94 73%, Cu93 7% |
| up | 482 | 0.21 | 1.00 | 6 | Cu93 30%, Cu94 23%, Cl31 8% |
| up | 483 | 0.45 | 1.00 | 3.8 | Cu91 42%, Cu94 26%, Cl26 14% |
| up | 484 | 0.73 | 1.00 | 1.6 | Cu94 77%, Cl65 7%, Cl60 4% |
| up | 486 | 1.41 | 0.98 | 4.4 | Cu91 38%, Cu93 27%, Cu94 8% |
| up | 487 | 1.47 | 0.02 | 2.1 | Cu90 67%, Cl27 7%, Cl62 7% |
| down | 445 | 0.25 | 1.00 | 3.5 | Cu94 44%, Cu91 27%, Cl26 14% |
| down | 446 | 0.61 | 1.00 | 1.7 | Cu94 77%, Cl65 7%, Cl60 6% |
| down | 447 | 0.87 | 1.00 | 2 | Cu94 70%, Cl26 10%, Cl46 7% |
| down | 448 | 2.44 | 0.00 | 1.3 | Ni86 87%, Cl39 5% |

The orbital that holds the electron, or part of it, spans 4.4 atoms and lies near the conduction band's edge, so the electron has gone to the band. From this start the defect doesn't localise that carrier, so this isn't counted as a charge state of its own. The carrier is taken as free, which leaves out any weaker binding.

##### Its transition levels

Only charge +2 counts as a state of its own, so no level is found.

#### The Mn-on-Zn antisite, on site Zn6

##### Charge +1

VASP printed this energy after each step of the relaxation, in eV, and then these last iterations.

```
   1 F= -.93695608E+03 E0= -.93695462E+03  d E =-.292046E-02  mag=    37.9942
   1 F= -.93722885E+03 E0= -.93722464E+03  d E =-.937229E+03  mag=    37.9828
   2 F= -.93726282E+03 E0= -.93726016E+03  d E =-.937263E+03  mag=    37.9950
   3 F= -.93727371E+03 E0= -.93727191E+03  d E =-.937274E+03  mag=    37.9987
   4 F= -.93727731E+03 E0= -.93727646E+03  d E =-.937277E+03  mag=    38.0033
   5 F= -.93728894E+03 E0= -.93728807E+03  d E =-.937289E+03  mag=    38.0012
   6 F= -.93728798E+03 E0= -.93728770E+03  d E =-.937288E+03  mag=    37.9997
   7 F= -.93729405E+03 E0= -.93729396E+03  d E =-.937294E+03  mag=    37.9998
   8 F= -.93729171E+03 E0= -.93729170E+03  d E =-.937292E+03  mag=    37.9998
   9 F= -.93729856E+03 E0= -.93729855E+03  d E =-.937299E+03  mag=    38.0001
  10 F= -.93729893E+03 E0= -.93729893E+03  d E =-.937299E+03  mag=    38.0004
  11 F= -.93729989E+03 E0= -.93729989E+03  d E =-.937300E+03  mag=    37.9997
  12 F= -.93729984E+03 E0= -.93729984E+03  d E =-.937300E+03  mag=    38.0000
  13 F= -.93730056E+03 E0= -.93730056E+03  d E =-.937301E+03  mag=    37.9997
  14 F= -.93729626E+03 E0= -.93729626E+03  d E =-.937296E+03  mag=    37.9992
  15 F= -.93730176E+03 E0= -.93730176E+03  d E =-.937302E+03  mag=    38.0002
  16 F= -.93729878E+03 E0= -.93729878E+03  d E =-.937299E+03  mag=    38.0000
   1 F= -.93729891E+03 E0= -.93729891E+03  d E =-.395262E-07  mag=    38.0000

       N       E                     dE             d eps       ncg     rms          rms(c)
DAV:   1    -0.937298828280E+03   -0.93730E+03   -0.26985E-04  1236   0.170E-01    0.361E-02
DAV:   2    -0.937298890806E+03   -0.62526E-04   -0.69718E-04  1324   0.828E-02    0.460E-02
DAV:   3    -0.937298896548E+03   -0.57418E-05   -0.16370E-04  1020   0.382E-02    0.393E-02
DAV:   4    -0.937298911808E+03   -0.15260E-04   -0.78709E-05  1020   0.166E-02
   1 F= -.93729891E+03 E0= -.93729891E+03  d E =-.395262E-07  mag=    38.0000

  free  energy   TOTEN  =      -937.29891181 eV
  energy  without entropy=     -937.29891177  energy(sigma->0) =     -937.29891179
```

It has 1 hole more than the nominal charges would give. It started from the perfect crystal's positions, with the bonds round one or two ions bent to hold the extra charge, slightly shaken. In 18 steps F fell by 0.34 eV, E0 ended at −937.2989 eV, and the largest force ended at 0.115 eV/Å. The cell's moment is 38.00 μB, against 32.00 without the defect. The relaxation and the second sampling of k took 173 min of wall time on 16 CPU cores.

Its atoms are Cl 1 to 72, Mn 73 to 81, Ni 82 to 89, Cu 90 to 97 and Zn 98 to 108. These are the relaxed atoms nearest to the defect, and any others that moved far, with the moments that VASP found in their spheres.

| Atom | From the defect (Å) | Offset x, y, z (Å) | Moved (Å) | Moment (μB) |
|---|---|---|---|---|
| Mn77 (the defect's) | 0.00 | 0.00 0.00 0.00 | 0.02 | 4.01 |
| Cl29 | 2.31 | 0.79 0.79 2.02 | 0.10 | 0.01 |
| Cl7 | 2.32 | −0.80 2.14 −0.41 | 0.08 | 0.02 |
| Cl39 | 2.33 | −0.92 −0.81 −1.98 | 0.10 | −0.01 |
| Cl56 | 2.34 | 0.95 −2.11 0.37 | 0.12 | 0.00 |
| Cl60 | 2.59 | −2.20 −0.63 1.22 | 0.05 | −0.03 |
| Cl10 | 2.61 | 2.21 0.71 −1.19 | 0.06 | −0.03 |
| Cu91 | 3.40 | −0.02 2.98 1.65 | 0.02 | 0.65 |
| Ni86 | 3.48 | 0.01 −3.06 −1.67 | 0.02 | 1.68 |
| Cu90 | 3.64 | 3.21 1.55 0.74 | 0.13 | −0.62 |
| Cu94 | 3.64 | −3.22 1.46 0.89 | 0.13 | −0.62 |
| Zn103 | 3.67 | −3.22 −1.60 −0.74 | 0.16 | 0.00 |
| Zn98 | 3.69 | 3.25 −1.48 −0.95 | 0.17 | 0.00 |
| Cl41 | 4.20 | −2.02 −3.65 −0.50 | 0.03 | 0.04 |

On the way, 1 of the magnetic ions' moments turned over, so this energy also has that change of spin order in it.

These pairs are much closer than any of their kind in the perfect crystal: Cu–Mn at 3.40 Å.

VASP's levels round the last filled one were these, in eV.

```
 spin component 1
 k-point     1 :       0.2300   -0.2300    0.5000
  band No.  band energies     occupation
    474       1.5477      1.00000
    475       1.5584      1.00000
    476       1.5987      1.00000
    477       1.6036      1.00000
    478       1.6144      1.00000
    479       1.6386      1.00000
    480       1.7804      0.00000
    481       2.8175      0.00000
    482       2.8188      0.00000
    483       2.8874      0.00000
    484       2.9814      0.00000
    485       3.0127      0.00000
 spin component 2
 k-point     1 :       0.2300   -0.2300    0.5000
  band No.  band energies     occupation
    436       0.9315      1.00000
    437       0.9466      1.00000
    438       0.9771      1.00000
    439       1.0009      1.00000
    440       1.0715      1.00000
    441       1.0911      1.00000
    442       2.6868      0.00000
    443       4.0706      0.00000
    444       4.1624      0.00000
    445       4.2428      0.00000
    446       4.3155      0.00000
    447       4.4232      0.00000
```

The mean potential at the atoms differs from the perfect cell's so that −0.023 eV is added to each, and the perfect cell's highest filled level, 1.504 eV, is taken away. The shares are from VASP's projections on the atoms.

| Spin | Band | Level (eV) | Filling | Atoms spanned | Largest shares |
|---|---|---|---|---|---|
| up | 479 | 0.11 | 1.00 | 16.7 | Mn79 14%, Mn75 12%, Mn74 8% |
| up | 480 | 0.25 | 0.00 | 3.8 | Mn77 47%, Cl29 11%, Cl7 11% |
| down | 441 | −0.44 | 1.00 | 22.6 | Ni84 9%, Cl35 9%, Cl31 8% |
| down | 442 | 1.16 | 0.00 | 2 | Cu91 70%, Cl30 8%, Cl34 8% |

VASP's potentials at the atoms were these, in eV.

```
       1 -96.2538       2 -95.9214       3 -96.3324       4 -96.1288       5 -96.2546
       6 -95.9004       7 -96.7563       8 -96.0071       9 -95.9318      10 -96.4163
      11 -95.9215      12 -96.0069      13 -95.9743      14 -96.0247      15 -96.0541
      16 -95.9480      17 -95.9893      18 -96.1149      19 -95.9844      20 -96.3130
      21 -95.9224      22 -96.0142      23 -95.9853      24 -96.3666      25 -95.9260
      26 -96.2100      27 -96.2156      28 -95.9033      29 -96.7634      30 -96.1844
      31 -95.8856      32 -96.2426      33 -96.2450      34 -96.2137      35 -95.8482
      36 -96.0030      37 -96.3183      38 -95.9383      39 -96.7621      40 -96.1716
      41 -96.2854      42 -95.9007      43 -96.0723      44 -95.9624      45 -95.9589
      46 -96.3563      47 -95.9173      48 -95.9920      49 -96.0098      50 -96.0703
      51 -96.0590      52 -95.9362      53 -96.0318      54 -96.1692      55 -95.9802
      56 -96.7406      57 -95.9223      58 -96.0236      59 -95.9882      60 -96.4252
      61 -95.9403      62 -96.1555      63 -96.1561      64 -95.8927      65 -96.0749
      66 -96.0924      67 -95.8704      68 -96.2025      69 -96.2151      70 -96.0976
      71 -95.8774      72 -96.0121      73 -76.7742      74 -76.7991      75 -76.8248
      76 -76.8713      77 -79.0352      78 -76.7880      79 -76.8183      80 -76.9129
      81 -76.8684      82 -95.2210      83 -95.0474      84 -94.9186      85 -95.0012
      86 -95.3536      87 -95.0399      88 -94.9186      89 -94.9930      90 -74.6690
      91 -74.7989      92 -74.4251      93 -74.6073      94 -74.6701      95 -74.5157
      96 -74.4316      97 -74.4974      98 -41.8284      99 -41.5977     100 -41.6674
     101 -41.4804     102 -41.4910     103 -41.8170     104 -41.6371     105 -41.6683
     106 -41.4863     107 -41.4882     108 -41.6916
```

The point-charge model gives +0.217 eV for the images. Beyond 6.23 Å the 54 far atoms' potentials differ from the model's by −0.031 V, with a scatter of 0.046 V. So E_corr = 0.217 − (+1)(−0.031) = +0.248 eV.

E_defect − E_perfect = −937.2989 − (−929.3027) = −7.996 eV.

With the second sampling of k the same atoms gave this.

```
   1 F= -.93728472E+03 E0= -.93728472E+03  d E =-.145653E-07  mag=    38.0000
```

There the difference is −937.2847 − (−929.2889) = −7.996 eV. The error bar is √(0.000² + 0.046² + 0.009²), which is rounded to 0.05 eV.

Against the pure elements, with E_F = 0, E_f = −7.996 + (0.248) − (−13.122) + (−8.558) + (+1)(1.508) = −1.68 ± 0.05 eV. It becomes −1.68 − (−5.53) + (−3.79) = 0.07 eV when Cl-rich and −1.68 − (−3.56) + (−1.82) = 0.07 eV when Cl-poor.

##### Charge 0

VASP printed this energy after each step of the relaxation, in eV, and then these last iterations.

```
   1 F= -.93354515E+03 E0= -.93354310E+03  d E =-.410516E-02  mag=    37.0000
   1 F= -.93509519E+03 E0= -.93509519E+03  d E =-.935095E+03  mag=    37.0000
   2 F= -.93543974E+03 E0= -.93543974E+03  d E =-.935440E+03  mag=    37.0000
   3 F= -.93546966E+03 E0= -.93546966E+03  d E =-.935470E+03  mag=    37.0000
   4 F= -.93548171E+03 E0= -.93548171E+03  d E =-.935482E+03  mag=    37.0000
   5 F= -.93548283E+03 E0= -.93548283E+03  d E =-.935483E+03  mag=    37.0000
   6 F= -.93548616E+03 E0= -.93548616E+03  d E =-.935486E+03  mag=    37.0000
   7 F= -.93548432E+03 E0= -.93548432E+03  d E =-.935484E+03  mag=    37.0000
   8 F= -.93548566E+03 E0= -.93548566E+03  d E =-.935486E+03  mag=    37.0000
   9 F= -.93548111E+03 E0= -.93548111E+03  d E =-.935481E+03  mag=    37.0000
  10 F= -.93548715E+03 E0= -.93548715E+03  d E =-.935487E+03  mag=    37.0000
  11 F= -.93548669E+03 E0= -.93548669E+03  d E =-.935487E+03  mag=    37.0000
  12 F= -.93548756E+03 E0= -.93548756E+03  d E =-.935488E+03  mag=    37.0000
   1 F= -.93548785E+03 E0= -.93548785E+03  d E =-.265002E-33  mag=    37.0000

       N       E                     dE             d eps       ncg     rms          rms(c)
...
DAV:   6    -0.935490952628E+03   -0.72600E-03   -0.99727E-03  2632   0.234E-01    0.754E-01
DAV:   7    -0.935489742362E+03    0.12103E-02   -0.59289E-04  1328   0.214E-01    0.669E-01
DAV:   8    -0.935488339487E+03    0.14029E-02   -0.11641E-02  3216   0.535E-01    0.486E-01
DAV:   9    -0.935488217278E+03    0.12221E-03   -0.35213E-03  2628   0.196E-01    0.367E-01
DAV:  10    -0.935487890017E+03    0.32726E-03   -0.19267E-03  2208   0.166E-01    0.247E-01
DAV:  11    -0.935487845582E+03    0.44435E-04   -0.29676E-04  1120   0.712E-02
   1 F= -.93548785E+03 E0= -.93548785E+03  d E =-.265002E-33  mag=    37.0000

  free  energy   TOTEN  =      -935.48784558 eV
  energy  without entropy=     -935.48784558  energy(sigma->0) =     -935.48784558
```

At this charge every ion could keep its nominal one. It started from PET-MAD's structure, slightly shaken. In 14 steps F fell by 1.94 eV, E0 ended at −935.4878 eV, and the largest force ended at 0.061 eV/Å. The cell's moment is 37.00 μB, against 32.00 without the defect. The relaxation and the second sampling of k took 69 min of wall time on 16 CPU cores.

Its atoms are Cl 1 to 72, Mn 73 to 81, Ni 82 to 89, Cu 90 to 97 and Zn 98 to 108. These are the relaxed atoms nearest to the defect, and any others that moved far, with the moments that VASP found in their spheres.

| Atom | From the defect (Å) | Offset x, y, z (Å) | Moved (Å) | Moment (μB) |
|---|---|---|---|---|
| Mn77 (the defect's) | 0.00 | 0.00 0.00 0.00 | 0.01 | 4.57 |
| Cl29 | 2.46 | 0.86 0.90 2.12 | 0.07 | −0.04 |
| Cl7 | 2.47 | −0.86 2.28 −0.38 | 0.07 | −0.04 |
| Cl39 | 2.50 | −1.02 −0.94 −2.08 | 0.09 | 0.07 |
| Cl56 | 2.51 | 1.05 −2.26 0.32 | 0.08 | 0.07 |
| Cl60 | 2.58 | −2.20 −0.61 1.19 | 0.04 | −0.04 |
| Cl10 | 2.59 | 2.21 0.70 −1.17 | 0.03 | −0.04 |
| Cu91 | 3.40 | −0.01 2.98 1.64 | 0.03 | −0.64 |
| Ni86 | 3.51 | 0.01 −3.07 −1.69 | 0.04 | 1.68 |
| Cu90 | 3.56 | 3.12 1.51 0.82 | 0.01 | −0.64 |
| Cu94 | 3.56 | −3.12 1.51 0.81 | 0.02 | −0.64 |
| Zn103 | 3.59 | −3.12 −1.54 −0.86 | 0.04 | 0.00 |
| Zn98 | 3.60 | 3.14 −1.54 −0.84 | 0.01 | 0.00 |
| Cl41 | 4.24 | −2.03 −3.69 −0.51 | 0.02 | 0.04 |

On the way, 6 of the magnetic ions' moments turned over, so this energy also has that change of spin order in it.

These pairs are much closer than any of their kind in the perfect crystal: Cu–Mn at 3.40 Å.

VASP's levels round the last filled one were these, in eV.

```
 spin component 1
 k-point     1 :       0.2300   -0.2300    0.5000
  band No.  band energies     occupation
    474       1.4824      1.00000
    475       1.5337      1.00000
    476       1.5406      1.00000
    477       1.5489      1.00000
    478       1.5599      1.00000
    479       1.7508      1.00000
    480       2.9061      0.00000
    481       2.9079      0.00000
    482       2.9316      0.00000
    483       3.0573      0.00000
    484       4.3356      0.00000
    485       4.3391      0.00000
 spin component 2
 k-point     1 :       0.2300   -0.2300    0.5000
  band No.  band energies     occupation
    437       0.9878      1.00000
    438       1.0059      1.00000
    439       1.0244      1.00000
    440       1.0582      1.00000
    441       1.0652      1.00000
    442       1.1611      1.00000
    443       2.9230      0.00000
    444       3.0474      0.00000
    445       3.0846      0.00000
    446       3.0911      0.00000
    447       4.3353      0.00000
    448       4.3468      0.00000
```

The mean potential at the atoms differs from the perfect cell's so that −0.039 eV is added to each, and the perfect cell's highest filled level, 1.504 eV, is taken away. The shares are from VASP's projections on the atoms.

| Spin | Band | Level (eV) | Filling | Atoms spanned | Largest shares |
|---|---|---|---|---|---|
| up | 479 | 0.21 | 1.00 | 4 | Mn77 45%, Cl29 13%, Cl7 12% |
| up | 480 | 1.36 | 0.00 | 2.6 | Cu90 61%, Cl27 7%, Cl62 7% |
| down | 442 | −0.38 | 1.00 | 18.7 | Cl31 9%, Cu93 8%, Cl71 8% |
| down | 443 | 1.38 | 0.00 | 2 | Cu93 70%, Cl30 8%, Cl34 8% |

E_defect − E_perfect = −935.4878 − (−929.3027) = −6.185 eV.

With the second sampling of k the same atoms gave this.

```
   1 F= -.93551477E+03 E0= -.93551477E+03  d E =-.129455E-37  mag=    36.9997
```

There the difference is −935.5148 − (−929.2889) = −6.226 eV. The error bar is √(0.041² + 0.003²), which is rounded to 0.04 eV.

Against the pure elements, with E_F = 0, E_f = −6.185 − (−13.122) + (−8.558) = −1.62 ± 0.04 eV. It becomes −1.62 − (−5.53) + (−3.79) = 0.12 eV when Cl-rich and −1.62 − (−3.56) + (−1.82) = 0.12 eV when Cl-poor.

##### Charge −1

VASP printed this energy after each step of the relaxation, in eV, and then these last iterations.

```
   1 F= -.93236495E+03 E0= -.93235771E+03  d E =-.144815E-01  mag=    38.0000
   1 F= -.93254634E+03 E0= -.93253863E+03  d E =-.154095E-01  mag=    38.0000
   1 F= -.93256572E+03 E0= -.93255816E+03  d E =-.151209E-01  mag=    38.0000

       N       E                     dE             d eps       ncg     rms          rms(c)
DAV:   1    -0.932569847922E+03   -0.93257E+03   -0.17744E-02  1216   0.234E-01    0.234E+00
DAV:   2    -0.932566621947E+03    0.32260E-02   -0.23766E-03  1100   0.331E-01    0.163E+00
DAV:   3    -0.932565719166E+03    0.90278E-03   -0.32037E-03  1020   0.211E-01
   1 F= -.93256572E+03 E0= -.93255816E+03  d E =-.151209E-01  mag=    38.0000

  free  energy   TOTEN  =      -932.56571917 eV
  energy  without entropy=     -932.55059832  energy(sigma->0) =     -932.55815874
```

It started from the perfect crystal's positions, with the bonds round one or two ions bent to hold the extra charge, slightly shaken. In 3 steps F fell by 0.20 eV, E0 ended at −932.5582 eV, and the largest force ended at 0.188 eV/Å. The cell's moment is 38.00 μB, against 32.00 without the defect. The relaxation took 450 min of wall time on 16 CPU cores.

Its atoms are Cl 1 to 72, Mn 73 to 81, Ni 82 to 89, Cu 90 to 97 and Zn 98 to 108. These are the relaxed atoms nearest to the defect, and any others that moved far, with the moments that VASP found in their spheres.

| Atom | From the defect (Å) | Offset x, y, z (Å) | Moved (Å) | Moment (μB) |
|---|---|---|---|---|
| Mn77 (the defect's) | 0.00 | 0.00 0.00 0.00 | 0.02 | 4.56 |
| Cl29 | 2.43 | 0.85 0.87 2.11 | 0.06 | −0.04 |
| Cl7 | 2.44 | −0.86 2.25 −0.40 | 0.07 | −0.04 |
| Cl39 | 2.51 | −1.02 −0.97 −2.08 | 0.09 | 0.07 |
| Cl56 | 2.52 | 1.02 −2.28 0.30 | 0.08 | 0.07 |
| Cl10 | 2.57 | 2.18 0.65 −1.19 | 0.05 | −0.02 |
| Cl60 | 2.57 | −2.18 −0.66 1.19 | 0.03 | −0.02 |
| Cu91 | 3.39 | −0.02 2.97 1.64 | 0.03 | −0.63 |
| Ni86 | 3.53 | 0.01 −3.09 −1.71 | 0.04 | 1.68 |
| Cu90 | 3.54 | 3.11 1.48 0.82 | 0.01 | −0.45 |
| Cu94 | 3.56 | −3.13 1.49 0.81 | 0.02 | −0.50 |
| Zn103 | 3.58 | −3.11 −1.57 −0.83 | 0.01 | 0.00 |
| Zn98 | 3.59 | 3.12 −1.56 −0.83 | 0.00 | 0.00 |
| Cl37 | 4.28 | 2.06 −2.41 −2.87 | 0.03 | 0.04 |

These pairs are much closer than any of their kind in the perfect crystal: Cu–Mn at 3.39 Å.

VASP's levels round the last filled one were these, in eV.

```
 spin component 1
 k-point     1 :       0.2300   -0.2300    0.5000
  band No.  band energies     occupation
    475       1.4630      1.00000
    476       1.5128      1.00000
    477       1.5401      1.00000
    478       1.6316      1.00000
    479       1.8677      1.00000
    480       3.1488      0.49530
    481       3.1549      0.32833
    482       3.1646      0.12957
    483       3.1724      0.04680
    484       3.2671      0.00000
    485       3.2897      0.00000
    486       3.3308      0.00000
 spin component 2
 k-point     1 :       0.2300   -0.2300    0.5000
  band No.  band energies     occupation
    437       1.2285      1.00000
    438       1.2533      1.00000
    439       1.2780      1.00000
    440       1.3235      1.00000
    441       1.3631      1.00000
    442       1.3734      1.00000
    443       4.1805      0.00000
    444       4.1828      0.00000
    445       4.1934      0.00000
    446       4.1939      0.00000
    447       4.2800      0.00000
    448       4.3143      0.00000
```

The mean potential at the atoms differs from the perfect cell's so that −0.085 eV is added to each, and the perfect cell's highest filled level, 1.504 eV, is taken away. The shares are from VASP's projections on the atoms.

| Spin | Band | Level (eV) | Filling | Atoms spanned | Largest shares |
|---|---|---|---|---|---|
| up | 479 | 0.28 | 1.00 | 3.6 | Mn77 48%, Cl29 14%, Cl7 13% |
| up | 480 | 1.56 | 0.50 | 6.5 | Cu97 24%, Cu90 24%, Cu94 18% |
| up | 481 | 1.57 | 0.33 | 5.6 | Cu90 34%, Cu94 18%, Cu97 13% |
| down | 442 | −0.22 | 1.00 | 16.2 | Cu94 14%, Cl63 10%, Cl26 9% |
| down | 443 | 2.59 | 0.00 | 1.5 | Ni87 82%, Cl44 4%, Cl45 4% |

The orbital that holds the electron, or part of it, spans 5.6 atoms and lies near the conduction band's edge, so the electron has gone to the band. From this start the defect doesn't localise that carrier, so this isn't counted as a charge state of its own. The carrier is taken as free, which leaves out any weaker binding.

##### Its transition levels

Its lowest states cross where E_F = (−1.62 − (−1.68))/1 = 0.06 eV, from +1 to 0.

#### The Mn-on-Cu antisite, on site Cu3

##### Charge +1

VASP printed this energy after each step of the relaxation, in eV, and then these last iterations.

```
   1 F= -.93761695E+03 E0= -.93761695E+03  d E =-.160228E-14  mag=    29.0008
   1 F= -.93798158E+03 E0= -.93798158E+03  d E =-.937982E+03  mag=    31.0004
   2 F= -.93801420E+03 E0= -.93801420E+03  d E =-.938014E+03  mag=    30.9995
   3 F= -.93802258E+03 E0= -.93802258E+03  d E =-.938023E+03  mag=    31.0008
   4 F= -.93802397E+03 E0= -.93802397E+03  d E =-.938024E+03  mag=    31.0012
   5 F= -.93799083E+03 E0= -.93799083E+03  d E =-.937991E+03  mag=    30.9998
   6 F= -.93802421E+03 E0= -.93802421E+03  d E =-.938024E+03  mag=    31.0000
   7 F= -.93802651E+03 E0= -.93802651E+03  d E =-.938027E+03  mag=    31.0001
   8 F= -.93802002E+03 E0= -.93802002E+03  d E =-.938020E+03  mag=    31.0001
   9 F= -.93802781E+03 E0= -.93802781E+03  d E =-.938028E+03  mag=    30.9999
  10 F= -.93802778E+03 E0= -.93802778E+03  d E =-.938028E+03  mag=    30.9999
  11 F= -.93802830E+03 E0= -.93802830E+03  d E =-.938028E+03  mag=    31.0001
  12 F= -.93802793E+03 E0= -.93802793E+03  d E =-.938028E+03  mag=    30.9999
   1 F= -.93802956E+03 E0= -.93802956E+03  d E =-.293095E-17  mag=    31.0000

       N       E                     dE             d eps       ncg     rms          rms(c)
DAV:   1    -0.938075395848E+03   -0.93808E+03   -0.24048E+00  2824   0.499E+00    0.319E+00
DAV:   2    -0.938072861666E+03    0.25342E-02   -0.29717E-01  2360   0.141E+00    0.175E+00
DAV:   3    -0.938040660329E+03    0.32201E-01   -0.45077E-02  2744   0.641E-01    0.927E-01
DAV:   4    -0.938027291360E+03    0.13369E-01   -0.72589E-02  2752   0.653E-01    0.331E-01
DAV:   5    -0.938029659519E+03   -0.23682E-02   -0.28470E-02  2576   0.320E-01    0.473E-01
DAV:   6    -0.938029559510E+03    0.10001E-03   -0.11945E-03  1672   0.128E-01
   1 F= -.93802956E+03 E0= -.93802956E+03  d E =-.293095E-17  mag=    31.0000

  free  energy   TOTEN  =      -938.02955951 eV
  energy  without entropy=     -938.02955951  energy(sigma->0) =     -938.02955951
```

It has 1 hole more than the nominal charges would give. It started from the perfect crystal's positions, with the bonds round one or two ions bent to hold the extra charge, slightly shaken. In 14 steps F fell by 0.41 eV, E0 ended at −938.0296 eV, and the largest force ended at 0.043 eV/Å. The cell's moment is 31.00 μB, against 32.00 without the defect. The relaxation and the second sampling of k took 71 min of wall time on 16 CPU cores.

Its atoms are Cl 1 to 72, Mn 73 to 81, Ni 82 to 89, Cu 90 to 96 and Zn 97 to 108. These are the relaxed atoms nearest to the defect, and any others that moved far, with the moments that VASP found in their spheres.

| Atom | From the defect (Å) | Offset x, y, z (Å) | Moved (Å) | Moment (μB) |
|---|---|---|---|---|
| Mn77 (the defect's) | 0.00 | 0.00 0.00 0.00 | 0.02 | −3.95 |
| Cl35 | 2.30 | 0.79 0.74 2.03 | 0.05 | 0.00 |
| Cl27 | 2.30 | −0.76 −0.77 −2.03 | 0.06 | −0.02 |
| Cl31 | 2.30 | −0.81 2.11 −0.44 | 0.05 | 0.00 |
| Cl62 | 2.31 | 0.78 −2.14 0.40 | 0.03 | −0.02 |
| Cl70 | 2.62 | 2.26 0.66 −1.16 | 0.07 | −0.19 |
| Cl30 | 2.62 | −2.26 −0.64 1.17 | 0.08 | −0.18 |
| Cu90 | 3.40 | 0.02 −2.97 −1.66 | 0.05 | −0.65 |
| Ni84 | 3.40 | −0.02 2.97 1.66 | 0.06 | −1.68 |
| Cu91 | 3.60 | −3.19 −1.48 −0.79 | 0.07 | −0.62 |
| Cu94 | 3.61 | 3.19 −1.47 −0.84 | 0.08 | −0.62 |
| Cu96 | 3.61 | 3.18 1.50 0.79 | 0.09 | −0.62 |
| Cu92 | 3.63 | −3.21 1.46 0.86 | 0.10 | −0.63 |
| Cl66 | 4.13 | 3.90 −0.66 1.20 | 0.01 | −0.16 |

On the way, 1 of the magnetic ions' moments turned over, so this energy also has that change of spin order in it.

These pairs are much closer than any of their kind in the perfect crystal: Cu–Mn at 3.40 Å.

VASP's levels round the last filled one were these, in eV.

```
 spin component 1
 k-point     1 :       0.2300   -0.2300    0.5000
  band No.  band energies     occupation
    471       1.5701      1.00000
    472       1.5736      1.00000
    473       1.6266      1.00000
    474       1.6331      1.00000
    475       1.6384      1.00000
    476       1.6730      1.00000
    477       2.5613      0.00000
    478       2.6594      0.00000
    479       2.6766      0.00000
    480       2.8156      0.00000
    481       2.8236      0.00000
    482       2.8489      0.00000
 spin component 2
 k-point     1 :       0.2300   -0.2300    0.5000
  band No.  band energies     occupation
    440       0.7620      1.00000
    441       0.7780      1.00000
    442       0.8061      1.00000
    443       0.8462      1.00000
    444       0.8597      1.00000
    445       0.9455      1.00000
    446       1.9234      0.00000
    447       2.9150      0.00000
    448       4.3978      0.00000
    449       4.3990      0.00000
    450       4.4509      0.00000
    451       4.4588      0.00000
```

The mean potential at the atoms differs from the perfect cell's so that −0.006 eV is added to each, and the perfect cell's highest filled level, 1.504 eV, is taken away. The shares are from VASP's projections on the atoms.

| Spin | Band | Level (eV) | Filling | Atoms spanned | Largest shares |
|---|---|---|---|---|---|
| up | 473 | 0.12 | 1.00 | 10.5 | Mn81 22%, Mn73 15%, Cl48 7% |
| up | 474 | 0.12 | 1.00 | 11.1 | Mn76 20%, Mn78 16%, Cl12 7% |
| up | 475 | 0.13 | 1.00 | 15.8 | Mn75 13%, Mn80 12%, Mn79 10% |
| up | 476 | 0.16 | 1.00 | 16.8 | Mn80 12%, Mn75 11%, Mn74 10% |
| up | 477 | 1.05 | 0.00 | 2 | Cu90 70%, Cl10 8%, Cl24 7% |
| up | 478 | 1.15 | 0.00 | 2.5 | Cu96 61%, Cl66 7%, Cl70 7% |
| up | 479 | 1.17 | 0.00 | 2.5 | Cu92 62%, Cl34 7%, Cl30 7% |
| down | 445 | −0.56 | 1.00 | 13.3 | Ni88 14%, Cl67 14%, Cl71 12% |
| down | 446 | 0.41 | 0.00 | 3.2 | Mn77 51%, Cl27 12%, Cl31 11% |

VASP's potentials at the atoms were these, in eV.

```
       1 -96.1105       2 -96.0256       3 -96.1277       4 -96.0287       5 -96.1017
       6 -95.9305       7 -96.0122       8 -95.9079       9 -95.9495      10 -96.3133
      11 -95.9183      12 -95.9149      13 -95.9262      14 -95.9589      15 -95.9680
      16 -95.8966      17 -95.9173      18 -96.0344      19 -96.0786      20 -96.1043
      21 -95.9892      22 -96.1997      23 -96.1044      24 -96.3044      25 -95.9343
      26 -96.2627      27 -96.8097      28 -95.9716      29 -96.1007      30 -96.6302
      31 -96.6633      32 -96.4845      33 -96.4337      34 -96.2684      35 -96.6972
      36 -96.2337      37 -96.1326      38 -95.9993      39 -96.1061      40 -96.0286
      41 -96.0844      42 -95.9419      43 -96.0871      44 -95.9181      45 -95.9235
      46 -96.2583      47 -95.9125      48 -95.9002      49 -95.9019      50 -95.9418
      51 -95.9774      52 -95.9101      53 -95.8842      54 -96.0129      55 -96.0786
      56 -96.1006      57 -95.9773      58 -96.1453      59 -96.0778      60 -96.2601
      61 -95.9513      62 -96.8532      63 -96.2284      64 -95.9516      65 -96.0457
      66 -96.2953      67 -96.1052      68 -96.4505      69 -96.4695      70 -96.6172
      71 -96.1210      72 -96.1432      73 -76.8102      74 -76.7885      75 -76.7655
      76 -76.7835      77 -79.1221      78 -76.8011      79 -76.7820      80 -76.7659
      81 -76.7846      82 -95.0794      83 -95.0101      84 -95.3374      85 -95.1465
      86 -95.0746      87 -95.0092      88 -95.1259      89 -95.1447      90 -74.9051
      91 -74.6681      92 -74.7837      93 -74.6750      94 -74.6939      95 -74.6107
      96 -74.7969      97 -41.6294      98 -41.5072      99 -41.5592     100 -41.6155
     101 -41.5576     102 -41.5814     103 -41.6085     104 -41.5188     105 -41.5518
     106 -41.5649     107 -41.5420     108 -41.6073
```

The point-charge model gives +0.217 eV for the images. Beyond 6.23 Å the 53 far atoms' potentials differ from the model's by −0.029 V, with a scatter of 0.055 V. So E_corr = 0.217 − (+1)(−0.029) = +0.246 eV.

E_defect − E_perfect = −938.0296 − (−929.3027) = −8.727 eV.

With the second sampling of k the same atoms gave this.

```
   1 F= -.93801578E+03 E0= -.93801578E+03  d E =-.629588E-26  mag=    30.9997
```

There the difference is −938.0158 − (−929.2889) = −8.727 eV. The error bar is √(0.000² + 0.055² + 0.005²), which is rounded to 0.06 eV.

Against the pure elements, with E_F = 0, E_f = −8.727 + (0.246) − (−13.122) + (−9.420) + (+1)(1.508) = −3.27 ± 0.06 eV. It becomes −3.27 − (−5.53) + (−2.20) = 0.06 eV when Cl-rich and −3.27 − (−3.56) + (−0.23) = 0.06 eV when Cl-poor.

##### Charge 0

VASP printed this energy after each step of the relaxation, in eV, and then these last iterations.

```
   1 F= -.93277385E+03 E0= -.93277312E+03  d E =-.146447E-02  mag=    28.0000
   1 F= -.93541761E+03 E0= -.93541761E+03  d E =-.935418E+03  mag=    28.0000
   2 F= -.93603797E+03 E0= -.93603797E+03  d E =-.936038E+03  mag=    28.0000
   3 F= -.93612465E+03 E0= -.93612465E+03  d E =-.936125E+03  mag=    28.0000
   4 F= -.93614994E+03 E0= -.93614994E+03  d E =-.936150E+03  mag=    28.0000
   5 F= -.93614813E+03 E0= -.93614813E+03  d E =-.936148E+03  mag=    28.0000
   6 F= -.93614764E+03 E0= -.93614764E+03  d E =-.936148E+03  mag=    28.0000
   7 F= -.93613426E+03 E0= -.93613426E+03  d E =-.936134E+03  mag=    28.0000
   8 F= -.93614908E+03 E0= -.93614908E+03  d E =-.936149E+03  mag=    28.0000
   9 F= -.93582973E+03 E0= -.93582973E+03  d E =-.935830E+03  mag=    28.0000
  10 F= -.93615544E+03 E0= -.93615544E+03  d E =-.936155E+03  mag=    28.0000
  11 F= -.93616152E+03 E0= -.93616152E+03  d E =-.936162E+03  mag=    28.0000
  12 F= -.93570096E+03 E0= -.93570096E+03  d E =-.935701E+03  mag=    28.0000
  13 F= -.93614255E+03 E0= -.93614255E+03  d E =-.936143E+03  mag=    28.0000
  14 F= -.93615790E+03 E0= -.93615790E+03  d E =-.936158E+03  mag=    28.0000
  15 F= -.93588269E+03 E0= -.93588269E+03  d E =-.935883E+03  mag=    28.0000
  16 F= -.93616032E+03 E0= -.93616032E+03  d E =-.936160E+03  mag=    28.0000
  17 F= -.93616709E+03 E0= -.93616709E+03  d E =-.936167E+03  mag=    28.0000
  18 F= -.93586933E+03 E0= -.93586933E+03  d E =-.935869E+03  mag=    28.0000
   1 F= -.93616793E+03 E0= -.93616793E+03  d E =-.137469E-19  mag=    28.0000

       N       E                     dE             d eps       ncg     rms          rms(c)
DAV:   1    -0.936167895983E+03   -0.93617E+03   -0.58877E-04  1112   0.114E-01    0.388E-02
DAV:   2    -0.936167924267E+03   -0.28284E-04   -0.28605E-04  1104   0.522E-02    0.463E-02
DAV:   3    -0.936167926949E+03   -0.26822E-05   -0.51824E-05  1048   0.252E-02
   1 F= -.93616793E+03 E0= -.93616793E+03  d E =-.137469E-19  mag=    28.0000

  free  energy   TOTEN  =      -936.16792695 eV
  energy  without entropy=     -936.16792695  energy(sigma->0) =     -936.16792695
```

At this charge every ion could keep its nominal one. It started from PET-MAD's structure, slightly shaken. In 20 steps F fell by 3.39 eV, E0 ended at −936.1679 eV, and the largest force ended at 0.071 eV/Å. The cell's moment is 28.00 μB, against 32.00 without the defect. The relaxation and the second sampling of k took 81 min of wall time on 16 CPU cores.

Its atoms are Cl 1 to 72, Mn 73 to 81, Ni 82 to 89, Cu 90 to 96 and Zn 97 to 108. These are the relaxed atoms nearest to the defect, and any others that moved far, with the moments that VASP found in their spheres.

| Atom | From the defect (Å) | Offset x, y, z (Å) | Moved (Å) | Moment (μB) |
|---|---|---|---|---|
| Mn77 (the defect's) | 0.00 | 0.00 0.00 0.00 | 0.03 | −4.57 |
| Cl27 | 2.46 | −0.83 −0.91 −2.13 | 0.15 | −0.11 |
| Cl35 | 2.46 | 0.87 0.85 2.14 | 0.18 | −0.07 |
| Cl31 | 2.47 | −0.91 2.26 −0.41 | 0.19 | −0.08 |
| Cl62 | 2.48 | 0.85 −2.30 0.36 | 0.15 | −0.11 |
| Cl70 | 2.61 | 2.25 0.64 −1.16 | 0.07 | −0.16 |
| Cl30 | 2.61 | −2.25 −0.65 1.15 | 0.10 | −0.16 |
| Ni84 | 3.40 | −0.03 2.97 1.65 | 0.07 | −1.68 |
| Cu90 | 3.42 | 0.02 −2.99 −1.66 | 0.06 | −0.63 |
| Cu96 | 3.51 | 3.08 1.45 0.85 | 0.06 | −0.64 |
| Cu92 | 3.53 | −3.11 1.49 0.78 | 0.07 | −0.64 |
| Cu91 | 3.54 | −3.09 −1.48 −0.87 | 0.07 | −0.63 |
| Cu94 | 3.55 | 3.11 −1.51 −0.80 | 0.03 | −0.63 |
| Cl66 | 4.13 | 3.89 −0.68 1.21 | 0.01 | −0.16 |

These pairs are much closer than any of their kind in the perfect crystal: Cu–Mn at 3.42 Å and Mn–Cu at 3.51 Å.

VASP's levels round the last filled one were these, in eV.

```
 spin component 1
 k-point     1 :       0.2300   -0.2300    0.5000
  band No.  band energies     occupation
    470       1.4454      1.00000
    471       1.4522      1.00000
    472       1.4916      1.00000
    473       1.5123      1.00000
    474       1.5193      1.00000
    475       1.5334      1.00000
    476       2.8021      0.00000
    477       2.8080      0.00000
    478       2.9064      0.00000
    479       2.9435      0.00000
    480       2.9579      0.00000
    481       2.9783      0.00000
 spin component 2
 k-point     1 :       0.2300   -0.2300    0.5000
  band No.  band energies     occupation
    442       0.9357      1.00000
    443       0.9542      1.00000
    444       1.0226      1.00000
    445       1.0338      1.00000
    446       1.3889      1.00000
    447       1.9377      1.00000
    448       4.3145      0.00000
    449       4.3176      0.00000
    450       4.3342      0.00000
    451       4.3404      0.00000
    452       4.3477      0.00000
    453       4.3507      0.00000
```

The mean potential at the atoms differs from the perfect cell's so that −0.022 eV is added to each, and the perfect cell's highest filled level, 1.504 eV, is taken away. The shares are from VASP's projections on the atoms.

| Spin | Band | Level (eV) | Filling | Atoms spanned | Largest shares |
|---|---|---|---|---|---|
| up | 475 | 0.01 | 1.00 | 23.4 | Mn75 9%, Mn74 7%, Mn80 7% |
| up | 476 | 1.28 | 0.00 | 2.8 | Cu96 58%, Cu92 7%, Cl66 7% |
| up | 477 | 1.28 | 0.00 | 2.8 | Cu92 58%, Cu96 8%, Cl34 7% |
| down | 447 | 0.41 | 1.00 | 3.4 | Mn77 49%, Cl27 12%, Cl35 12% |
| down | 448 | 2.79 | 0.00 | 3.9 | Ni82 35%, Ni83 34%, Ni87 10% |

E_defect − E_perfect = −936.1679 − (−929.3027) = −6.865 eV.

With the second sampling of k the same atoms gave this.

```
   1 F= -.93615403E+03 E0= -.93615403E+03  d E =-.280276E-27  mag=    28.0000
```

There the difference is −936.1540 − (−929.2889) = −6.865 eV. The error bar is √(0.000² + 0.002²), which is rounded to 0.01 eV.

Against the pure elements, with E_F = 0, E_f = −6.865 − (−13.122) + (−9.420) = −3.16 ± 0.01 eV. It becomes −3.16 − (−5.53) + (−2.20) = 0.17 eV when Cl-rich and −3.16 − (−3.56) + (−0.23) = 0.17 eV when Cl-poor.

##### Charge −1

VASP printed this energy after each step of the relaxation, in eV, and then these last iterations.

```
   1 F= -.93289242E+03 E0= -.93288483E+03  d E =-.151821E-01  mag=    29.0000
   1 F= -.93314992E+03 E0= -.93314227E+03  d E =-.933150E+03  mag=    29.0000
   2 F= -.93290044E+03 E0= -.93289319E+03  d E =-.932900E+03  mag=    29.0000
   3 F= -.93282166E+03 E0= -.93281504E+03  d E =-.932822E+03  mag=    29.0000
   4 F= -.93316774E+03 E0= -.93316037E+03  d E =-.933168E+03  mag=    29.0000
   5 F= -.93317178E+03 E0= -.93316431E+03  d E =-.933172E+03  mag=    29.0000
   6 F= -.93313261E+03 E0= -.93312522E+03  d E =-.933133E+03  mag=    29.0000
   7 F= -.93314303E+03 E0= -.93313556E+03  d E =-.933143E+03  mag=    29.0000
   8 F= -.93312293E+03 E0= -.93311545E+03  d E =-.933123E+03  mag=    29.0000
   9 F= -.93317009E+03 E0= -.93316252E+03  d E =-.933170E+03  mag=    29.0000
  10 F= -.93307758E+03 E0= -.93307019E+03  d E =-.933078E+03  mag=    29.0000
  11 F= -.93317699E+03 E0= -.93316940E+03  d E =-.933177E+03  mag=    29.0000
  12 F= -.93316354E+03 E0= -.93315600E+03  d E =-.933164E+03  mag=    29.0000
   1 F= -.93319846E+03 E0= -.93319200E+03  d E =-.129112E-01  mag=    29.0000
   1 F= -.93287655E+03 E0= -.93286953E+03  d E =-.140423E-01  mag=    29.0000
   1 F= -.93285355E+03 E0= -.93284645E+03  d E =-.142046E-01  mag=    31.0008
   1 F= -.93317828E+03 E0= -.93317062E+03  d E =-.153299E-01  mag=    29.0000
   1 F= -.93321627E+03 E0= -.93320891E+03  d E =-.147320E-01  mag=    29.0000
   1 F= -.93320566E+03 E0= -.93319794E+03  d E =-.154370E-01  mag=    31.0263
   1 F= -.93321831E+03 E0= -.93321063E+03  d E =-.153426E-01  mag=    30.9988
   1 F= -.93323275E+03 E0= -.93322555E+03  d E =-.143935E-01  mag=    29.0000
   1 F= -.93323189E+03 E0= -.93322463E+03  d E =-.145066E-01  mag=    29.0000
   1 F= -.93323539E+03 E0= -.93322828E+03  d E =-.142134E-01  mag=    29.0000
   1 F= -.93323394E+03 E0= -.93322656E+03  d E =-.147655E-01  mag=    29.0000
   1 F= -.93323612E+03 E0= -.93322887E+03  d E =-.145029E-01  mag=    29.0000

       N       E                     dE             d eps       ncg     rms          rms(c)
DAV:   1    -0.933239456559E+03   -0.93324E+03   -0.31683E-02  1296   0.172E-01    0.265E+00
DAV:   2    -0.933235538281E+03    0.39183E-02   -0.91371E-03  1144   0.355E-01    0.121E+00
DAV:   3    -0.933236124445E+03   -0.58616E-03   -0.65454E-03  1072   0.169E-01
   1 F= -.93323612E+03 E0= -.93322887E+03  d E =-.145029E-01  mag=    29.0000

  free  energy   TOTEN  =      -933.23612445 eV
  energy  without entropy=     -933.22162151  energy(sigma->0) =     -933.22887298
```

It started from the perfect crystal's positions, with the bonds round one or two ions bent to hold the extra charge, slightly shaken. In 25 steps F fell by 0.34 eV, E0 ended at −933.2289 eV, and the largest force ended at 0.041 eV/Å. The cell's moment is 29.00 μB, against 32.00 without the defect. The last 10 of those steps, a run of their own, and the second sampling of k took 277 min of wall time on 16 CPU cores.

Its atoms are Cl 1 to 72, Mn 73 to 81, Ni 82 to 89, Cu 90 to 96 and Zn 97 to 108. These are the relaxed atoms nearest to the defect, and any others that moved far, with the moments that VASP found in their spheres.

| Atom | From the defect (Å) | Offset x, y, z (Å) | Moved (Å) | Moment (μB) |
|---|---|---|---|---|
| Mn77 (the defect's) | 0.00 | 0.00 0.00 0.00 | 0.03 | −4.57 |
| Cl27 | 2.47 | −0.84 −0.91 −2.14 | 0.17 | −0.10 |
| Cl31 | 2.47 | −0.91 2.26 −0.40 | 0.19 | −0.08 |
| Cl35 | 2.47 | 0.87 0.86 2.15 | 0.18 | −0.07 |
| Cl62 | 2.48 | 0.86 −2.30 0.37 | 0.16 | −0.10 |
| Cl70 | 2.58 | 2.22 0.62 −1.16 | 0.10 | −0.14 |
| Cl30 | 2.59 | −2.22 −0.67 1.15 | 0.13 | −0.14 |
| Ni84 | 3.41 | −0.03 2.98 1.66 | 0.07 | −1.67 |
| Cu90 | 3.42 | 0.02 −2.99 −1.66 | 0.06 | −0.59 |
| Cu96 | 3.52 | 3.08 1.46 0.88 | 0.08 | −0.47 |
| Cu92 | 3.54 | −3.11 1.51 0.79 | 0.07 | −0.46 |
| Cu91 | 3.54 | −3.10 −1.49 −0.86 | 0.07 | −0.61 |
| Cu94 | 3.56 | 3.11 −1.53 −0.79 | 0.04 | −0.60 |
| Cl66 | 4.15 | 3.91 −0.70 1.21 | 0.03 | −0.13 |

These pairs are much closer than any of their kind in the perfect crystal: Cu–Mn at 3.42 Å and Mn–Cu at 3.52 Å.

VASP's levels round the last filled one were these, in eV.

```
 spin component 1
 k-point     1 :       0.2300   -0.2300    0.5000
  band No.  band energies     occupation
    471       1.4063      1.00000
    472       1.4216      1.00000
    473       1.4402      1.00000
    474       1.5333      1.00000
    475       1.5620      1.00000
    476       3.0550      0.51356
    477       3.0609      0.35075
    478       3.0740      0.09565
    479       3.0802      0.04004
    480       3.1473      0.00000
    481       3.1620      0.00000
    482       3.2785      0.00000
 spin component 2
 k-point     1 :       0.2300   -0.2300    0.5000
  band No.  band energies     occupation
    442       1.2385      1.00000
    443       1.2560      1.00000
    444       1.2911      1.00000
    445       1.3143      1.00000
    446       1.6996      1.00000
    447       2.0797      1.00000
    448       4.1815      0.00000
    449       4.1856      0.00000
    450       4.1972      0.00000
    451       4.2003      0.00000
    452       4.2652      0.00000
    453       4.2702      0.00000
```

The mean potential at the atoms differs from the perfect cell's so that −0.065 eV is added to each, and the perfect cell's highest filled level, 1.504 eV, is taken away. The shares are from VASP's projections on the atoms.

| Spin | Band | Level (eV) | Filling | Atoms spanned | Largest shares |
|---|---|---|---|---|---|
| up | 476 | 1.49 | 0.51 | 6.6 | Cu96 29%, Cu92 20%, Cu93 14% |
| up | 477 | 1.49 | 0.35 | 5.7 | Cu92 34%, Cu96 20%, Cu93 10% |
| down | 446 | 0.13 | 1.00 | 3.5 | Mn77 48%, Cl70 15%, Cl30 15% |
| down | 447 | 0.51 | 1.00 | 3.3 | Mn77 50%, Cl27 12%, Cl31 11% |
| down | 448 | 2.61 | 0.00 | 1.5 | Ni83 82%, Cl9 3%, Cl8 3% |

The orbital that holds the electron, or part of it, spans 5.7 atoms and lies near the conduction band's edge, so the electron has gone to the band. From this start the defect doesn't localise that carrier, so this isn't counted as a charge state of its own. The carrier is taken as free, which leaves out any weaker binding.

##### Its transition levels

Its lowest states cross where E_F = (−3.16 − (−3.27))/1 = 0.11 eV, from +1 to 0.

#### The Mn-on-Ni antisite, on site Ni3

##### Charge +1

VASP printed this energy after each step of the relaxation, in eV, and then these last iterations.

```
   1 F= -.93498313E+03 E0= -.93498313E+03  d E =-.306669E-08  mag=    30.0001
   1 F= -.93551101E+03 E0= -.93551046E+03  d E =-.935511E+03  mag=    41.9542
   2 F= -.93555879E+03 E0= -.93555829E+03  d E =-.935559E+03  mag=    41.9817
   3 F= -.93556878E+03 E0= -.93556837E+03  d E =-.935569E+03  mag=    42.0015
   4 F= -.93557319E+03 E0= -.93557286E+03  d E =-.935573E+03  mag=    41.9926
   5 F= -.93557481E+03 E0= -.93557474E+03  d E =-.935575E+03  mag=    41.9822
   6 F= -.93557716E+03 E0= -.93557715E+03  d E =-.935577E+03  mag=    41.9987
   7 F= -.93557671E+03 E0= -.93557668E+03  d E =-.935577E+03  mag=    42.0004
   8 F= -.93557651E+03 E0= -.93557645E+03  d E =-.935577E+03  mag=    42.0000
   9 F= -.93557670E+03 E0= -.93557663E+03  d E =-.935577E+03  mag=    42.0003
  10 F= -.93557413E+03 E0= -.93557405E+03  d E =-.935574E+03  mag=    42.0014
  11 F= -.93557794E+03 E0= -.93557792E+03  d E =-.935578E+03  mag=    42.0012
  12 F= -.93557364E+03 E0= -.93557361E+03  d E =-.935574E+03  mag=    41.9989
   1 F= -.93557377E+03 E0= -.93557371E+03  d E =-.103273E-03  mag=    42.0000

       N       E                     dE             d eps       ncg     rms          rms(c)
DAV:   1    -0.935573703145E+03   -0.93557E+03   -0.14528E-04  1128   0.241E-01    0.659E-02
DAV:   2    -0.935573765616E+03   -0.62472E-04   -0.62052E-04  1208   0.729E-02    0.511E-02
DAV:   3    -0.935573776032E+03   -0.10415E-04   -0.19488E-04  1024   0.469E-02    0.387E-02
DAV:   4    -0.935573765691E+03    0.10341E-04   -0.48479E-05  1024   0.499E-02
   1 F= -.93557377E+03 E0= -.93557371E+03  d E =-.103273E-03  mag=    42.0000

  free  energy   TOTEN  =      -935.57376569 eV
  energy  without entropy=     -935.57366242  energy(sigma->0) =     -935.57371405
```

It has 1 hole more than the nominal charges would give. It started from the perfect crystal's positions, with the bonds round one or two ions bent to hold the extra charge, slightly shaken. In 14 steps F fell by 0.59 eV, E0 ended at −935.5737 eV, and the largest force ended at 0.077 eV/Å. The cell's moment is 42.00 μB, against 32.00 without the defect. The relaxation and the second sampling of k took 70 min of wall time on 16 CPU cores.

Its atoms are Cl 1 to 72, Mn 73 to 81, Ni 82 to 88, Cu 89 to 96 and Zn 97 to 108. These are the relaxed atoms nearest to the defect, and any others that moved far, with the moments that VASP found in their spheres.

| Atom | From the defect (Å) | Offset x, y, z (Å) | Moved (Å) | Moment (μB) |
|---|---|---|---|---|
| Mn77 (the defect's) | 0.00 | 0.00 0.00 0.00 | 0.01 | 4.06 |
| Cl31 | 2.31 | −0.79 −0.79 −2.02 | 0.07 | −0.11 |
| Cl35 | 2.32 | 0.80 −2.14 0.42 | 0.05 | −0.11 |
| Cl36 | 2.35 | 1.02 0.81 1.96 | 0.05 | −0.08 |
| Cl22 | 2.36 | −1.03 2.09 −0.35 | 0.05 | −0.08 |
| Cl32 | 2.59 | −2.20 −0.65 1.18 | 0.11 | −0.07 |
| Cl69 | 2.59 | 2.21 0.65 −1.19 | 0.11 | −0.07 |
| Cu91 | 3.39 | 0.03 −2.96 −1.64 | 0.05 | −0.62 |
| Zn100 | 3.57 | −0.01 3.12 1.73 | 0.12 | 0.01 |
| Ni88 | 3.61 | 3.16 1.54 0.81 | 0.05 | −1.67 |
| Cu92 | 3.61 | −3.20 −1.51 −0.75 | 0.10 | −0.62 |
| Ni84 | 3.62 | −3.17 1.51 0.88 | 0.08 | −1.67 |
| Cu96 | 3.65 | 3.23 −1.44 −0.88 | 0.14 | −0.63 |
| Cl19 | 4.20 | 2.06 3.63 0.49 | 0.05 | −0.04 |

On the way, 3 of the magnetic ions' moments turned over, so this energy also has that change of spin order in it.

These pairs are much closer than any of their kind in the perfect crystal: Mn–Cu at 3.39 Å.

VASP's levels round the last filled one were these, in eV.

```
 spin component 1
 k-point     1 :       0.2300   -0.2300    0.5000
  band No.  band energies     occupation
    477       1.5094      1.00000
    478       1.5183      1.00000
    479       1.5474      1.00000
    480       1.5628      1.00000
    481       1.5737      1.00000
    482       1.5996      0.99891
    483       1.6863      0.00109
    484       2.7011      0.00000
    485       2.7872      0.00000
    486       2.7921      0.00000
    487       2.9009      0.00000
    488       2.9712      0.00000
 spin component 2
 k-point     1 :       0.2300   -0.2300    0.5000
  band No.  band energies     occupation
    435       0.8478      1.00000
    436       0.8563      1.00000
    437       0.8698      1.00000
    438       0.9408      1.00000
    439       0.9905      1.00000
    440       0.9997      1.00000
    441       3.0138      0.00000
    442       3.0373      0.00000
    443       4.3400      0.00000
    444       4.3840      0.00000
    445       4.3920      0.00000
    446       4.4004      0.00000
```

The mean potential at the atoms differs from the perfect cell's so that +0.003 eV is added to each, and the perfect cell's highest filled level, 1.504 eV, is taken away. The shares are from VASP's projections on the atoms.

| Spin | Band | Level (eV) | Filling | Atoms spanned | Largest shares |
|---|---|---|---|---|---|
| up | 482 | 0.10 | 1.00 | 18.3 | Mn80 13%, Mn75 11%, Mn79 8% |
| up | 483 | 0.19 | 0.00 | 4.3 | Mn77 43%, Cl31 11%, Cl35 11% |
| up | 484 | 1.20 | 0.00 | 2.1 | Cu91 67%, Cl27 8%, Cl62 8% |
| up | 485 | 1.29 | 0.00 | 2.1 | Cu96 67%, Cl70 8%, Cl66 8% |
| down | 440 | −0.50 | 1.00 | 19.3 | Cl63 11%, Cl67 8%, Cl26 8% |
| down | 441 | 1.51 | 0.00 | 2.7 | Cu94 58%, Cu95 12%, Cl65 6% |

VASP's potentials at the atoms were these, in eV.

```
       1 -96.0625       2 -96.2534       3 -96.0347       4 -96.0124       5 -96.0626
       6 -96.0702       7 -95.8675       8 -95.9801       9 -96.0196      10 -96.1351
      11 -96.0192      12 -95.9725      13 -95.9516      14 -95.9733      15 -95.9665
      16 -95.9581      17 -95.9434      18 -96.0188      19 -96.2924      20 -96.0343
      21 -96.2458      22 -96.8641      23 -96.3022      24 -96.1699      25 -96.0274
      26 -96.0909      27 -96.2225      28 -96.0716      29 -95.9062      30 -96.2371
      31 -96.7969      32 -96.4722      33 -96.4726      34 -96.1874      35 -96.7869
      36 -96.8716      37 -96.0657      38 -96.1303      39 -96.0210      40 -95.9979
      41 -96.0626      42 -96.0327      43 -95.8995      44 -96.0111      45 -96.0020
      46 -96.1126      47 -96.0608      48 -95.9803      49 -95.9406      50 -95.9716
      51 -95.9761      52 -95.9899      53 -95.9148      54 -95.9935      55 -96.2104
      56 -96.0190      57 -96.1106      58 -96.2580      59 -96.2187      60 -96.1485
      61 -96.0752      62 -96.2498      63 -96.0764      64 -96.0728      65 -95.8986
      66 -96.1552      67 -96.0453      68 -96.4836      69 -96.4717      70 -96.2323
      71 -96.0374      72 -96.2625      73 -77.0813      74 -76.9028      75 -76.8310
      76 -76.8220      77 -78.9955      78 -76.9397      79 -76.8799      80 -76.8244
      81 -76.8868      82 -95.0359      83 -95.0878      84 -95.3255      85 -95.0242
      86 -95.1071      87 -95.1349      88 -95.3188      89 -74.6022      90 -74.4845
      91 -74.7838      92 -74.6905      93 -74.5299      94 -74.5056      95 -74.5016
      96 -74.6994      97 -41.5392      98 -41.5283      99 -41.5379     100 -41.9278
     101 -41.7080     102 -41.4678     103 -41.5299     104 -41.5121     105 -41.5387
     106 -41.6941     107 -41.6972     108 -41.4772
```

The point-charge model gives +0.217 eV for the images. Beyond 6.23 Å the 54 far atoms' potentials differ from the model's by −0.003 V, with a scatter of 0.050 V. So E_corr = 0.217 − (+1)(−0.003) = +0.220 eV.

E_defect − E_perfect = −935.5737 − (−929.3027) = −6.271 eV.

With the second sampling of k the same atoms gave this.

```
   1 F= -.93556388E+03 E0= -.93556388E+03  d E =-.711051E-05  mag=    41.9997
```

There the difference is −935.5639 − (−929.2889) = −6.275 eV. The error bar is √(0.004² + 0.050² + 0.010²), which is rounded to 0.05 eV.

Against the pure elements, with E_F = 0, E_f = −6.271 + (0.220) − (−13.122) + (−10.284) + (+1)(1.508) = −1.70 ± 0.05 eV. It becomes −1.70 − (−5.53) + (−3.68) = 0.15 eV when Cl-rich and −1.70 − (−3.56) + (−1.71) = 0.15 eV when Cl-poor.

##### Charge 0

VASP printed this energy after each step of the relaxation, in eV, and then these last iterations.

```
   1 F= -.92918671E+03 E0= -.92918671E+03  d E =-.316838E-14  mag=    29.0000
   1 F= -.93247388E+03 E0= -.93247388E+03  d E =-.102015E-12  mag=    29.0000
   1 F= -.93335961E+03 E0= -.93335961E+03  d E =-.265055E-13  mag=    29.0000
   1 F= -.93375087E+03 E0= -.93375087E+03  d E =-.777132E-17  mag=    29.0000
   1 F= -.93388064E+03 E0= -.93388064E+03  d E =-.290851E-21  mag=    29.0000
   1 F= -.93391611E+03 E0= -.93391611E+03  d E =-.108730E-17  mag=    29.0000
   1 F= -.93392358E+03 E0= -.93392358E+03  d E =-.400376E-11  mag=    29.0000
   1 F= -.93392911E+03 E0= -.93392911E+03  d E =-.442992E-20  mag=    29.0000
   1 F= -.93389676E+03 E0= -.93389676E+03  d E =-.767741E-23  mag=    29.0000
   1 F= -.93392674E+03 E0= -.93392674E+03  d E =-.314090E-17  mag=    29.0000
   1 F= -.93392828E+03 E0= -.93392828E+03  d E =-.740677E-17  mag=    29.0000

       N       E                     dE             d eps       ncg     rms          rms(c)
...
DAV:  11    -0.933931399940E+03   -0.12307E-02   -0.20564E-02  2408   0.287E-01    0.333E-01
DAV:  12    -0.933930765645E+03    0.63429E-03   -0.12826E-03  1784   0.148E-01    0.278E-01
DAV:  13    -0.933928694798E+03    0.20708E-02   -0.51902E-04  1360   0.439E-01    0.191E-01
DAV:  14    -0.933927531083E+03    0.11637E-02   -0.62602E-03  2704   0.498E-01    0.189E-01
DAV:  15    -0.933928293307E+03   -0.76222E-03   -0.75930E-03  2120   0.179E-01    0.152E-01
DAV:  16    -0.933928283770E+03    0.95369E-05   -0.31129E-04  1104   0.672E-02
   1 F= -.93392828E+03 E0= -.93392828E+03  d E =-.740677E-17  mag=    29.0000

  free  energy   TOTEN  =      -933.92828377 eV
  energy  without entropy=     -933.92828377  energy(sigma->0) =     -933.92828377
```

At this charge every ion could keep its nominal one. It started from PET-MAD's structure, slightly shaken. In 11 steps F fell by 4.74 eV, E0 ended at −933.9283 eV, and the largest force ended at 0.040 eV/Å. The cell's moment is 29.00 μB, against 32.00 without the defect. The relaxation and the second sampling of k took 337 min of wall time on 16 CPU cores.

Its atoms are Cl 1 to 72, Mn 73 to 81, Ni 82 to 88, Cu 89 to 96 and Zn 97 to 108. These are the relaxed atoms nearest to the defect, and any others that moved far, with the moments that VASP found in their spheres.

| Atom | From the defect (Å) | Offset x, y, z (Å) | Moved (Å) | Moment (μB) |
|---|---|---|---|---|
| Mn77 (the defect's) | 0.00 | 0.00 0.00 0.00 | 0.01 | −4.57 |
| Cl31 | 2.45 | −0.85 −0.90 −2.11 | 0.10 | −0.10 |
| Cl35 | 2.46 | 0.88 −2.27 0.39 | 0.10 | −0.10 |
| Cl22 | 2.50 | −1.11 2.22 −0.30 | 0.13 | −0.07 |
| Cl36 | 2.51 | 1.11 0.91 2.06 | 0.11 | −0.06 |
| Cl32 | 2.59 | −2.21 −0.65 1.18 | 0.12 | −0.13 |
| Cl69 | 2.60 | 2.23 0.64 −1.17 | 0.12 | −0.13 |
| Cu91 | 3.39 | 0.02 −2.98 −1.62 | 0.04 | −0.63 |
| Zn100 | 3.52 | 0.00 3.07 1.72 | 0.07 | 0.00 |
| Cu92 | 3.55 | −3.12 −1.49 −0.80 | 0.02 | −0.63 |
| Cu96 | 3.58 | 3.15 −1.48 −0.80 | 0.02 | −0.63 |
| Ni84 | 3.60 | −3.14 1.53 0.88 | 0.06 | −1.68 |
| Ni88 | 3.60 | 3.15 1.54 0.84 | 0.03 | −1.68 |
| Cl19 | 4.25 | 2.10 3.67 0.50 | 0.03 | −0.04 |

These pairs are much closer than any of their kind in the perfect crystal: Mn–Cu at 3.39 Å.

VASP's levels round the last filled one were these, in eV.

```
 spin component 1
 k-point     1 :       0.2300   -0.2300    0.5000
  band No.  band energies     occupation
    471       1.4381      1.00000
    472       1.4454      1.00000
    473       1.4880      1.00000
    474       1.5045      1.00000
    475       1.5131      1.00000
    476       1.5277      1.00000
    477       2.8952      0.00000
    478       2.9035      0.00000
    479       2.9223      0.00000
    480       2.9474      0.00000
    481       3.0357      0.00000
    482       3.0413      0.00000
 spin component 2
 k-point     1 :       0.2300   -0.2300    0.5000
  band No.  band energies     occupation
    442       0.9394      1.00000
    443       0.9584      1.00000
    444       1.0027      1.00000
    445       1.0460      1.00000
    446       1.3487      1.00000
    447       1.7271      1.00000
    448       4.2955      0.00000
    449       4.2978      0.00000
    450       4.3240      0.00000
    451       4.3275      0.00000
    452       4.3378      0.00000
    453       4.3414      0.00000
```

The mean potential at the atoms differs from the perfect cell's so that −0.015 eV is added to each, and the perfect cell's highest filled level, 1.504 eV, is taken away. The shares are from VASP's projections on the atoms.

| Spin | Band | Level (eV) | Filling | Atoms spanned | Largest shares |
|---|---|---|---|---|---|
| up | 476 | 0.01 | 1.00 | 21.8 | Mn75 9%, Mn79 9%, Mn80 8% |
| up | 477 | 1.38 | 0.00 | 3.6 | Cu96 49%, Cu93 15%, Cl66 6% |
| down | 447 | 0.21 | 1.00 | 3.5 | Mn77 48%, Cl31 14%, Cl35 13% |
| down | 448 | 2.78 | 0.00 | 2.8 | Ni82 56%, Ni83 19%, Ni85 9% |

E_defect − E_perfect = −933.9283 − (−929.3027) = −4.626 eV.

With the second sampling of k the same atoms gave this.

```
   1 F= -.93391433E+03 E0= -.93391433E+03  d E =-.254959E-17  mag=    29.0002
```

There the difference is −933.9143 − (−929.2889) = −4.625 eV. The error bar is √(0.000² + 0.002²), which is rounded to 0.01 eV.

Against the pure elements, with E_F = 0, E_f = −4.626 − (−13.122) + (−10.284) = −1.79 ± 0.01 eV. It becomes −1.79 − (−5.53) + (−3.68) = 0.07 eV when Cl-rich and −1.79 − (−3.56) + (−1.71) = 0.07 eV when Cl-poor.

##### Charge −1

VASP printed this energy after each step of the relaxation, in eV, and then these last iterations.

```
   1 F= -.93077591E+03 E0= -.93076862E+03  d E =-.145888E-01  mag=    30.0000
   1 F= -.93089486E+03 E0= -.93088730E+03  d E =-.930895E+03  mag=    30.0000
   2 F= -.92989709E+03 E0= -.92988910E+03  d E =-.929897E+03  mag=    30.0000
   3 F= -.93085625E+03 E0= -.93084844E+03  d E =-.930856E+03  mag=    30.0000
   4 F= -.93074683E+03 E0= -.93073932E+03  d E =-.930747E+03  mag=    30.0000
   5 F= -.93077785E+03 E0= -.93077117E+03  d E =-.930778E+03  mag=    30.0000
   6 F= -.93067082E+03 E0= -.93066421E+03  d E =-.930671E+03  mag=    30.0000
   7 F= -.93053786E+03 E0= -.93053008E+03  d E =-.930538E+03  mag=    30.0000
   8 F= -.93085025E+03 E0= -.93084259E+03  d E =-.930850E+03  mag=    30.0000
   9 F= -.93086606E+03 E0= -.93085839E+03  d E =-.930866E+03  mag=    30.0000
  10 F= -.93066891E+03 E0= -.93066170E+03  d E =-.930669E+03  mag=    30.0000
  11 F= -.93087959E+03 E0= -.93087217E+03  d E =-.930880E+03  mag=    30.0000
  12 F= -.93089587E+03 E0= -.93088843E+03  d E =-.930896E+03  mag=    30.0000
   1 F= -.93090177E+03 E0= -.93089459E+03  d E =-.143462E-01  mag=    30.0000

       N       E                     dE             d eps       ncg     rms          rms(c)
DAV:   1    -0.930905113799E+03   -0.93091E+03   -0.34977E-02  1280   0.278E-01    0.317E+00
DAV:   2    -0.930899934327E+03    0.51795E-02   -0.16570E-02  1120   0.471E-01    0.894E-01
DAV:   3    -0.930901766292E+03   -0.18320E-02   -0.98453E-03  1016   0.141E-01
   1 F= -.93090177E+03 E0= -.93089459E+03  d E =-.143462E-01  mag=    30.0000

  free  energy   TOTEN  =      -930.90176629 eV
  energy  without entropy=     -930.88742006  energy(sigma->0) =     -930.89459318
```

It started from the perfect crystal's positions, with the bonds round one or two ions bent to hold the extra charge, slightly shaken. In 14 steps F fell by 0.13 eV, E0 ended at −930.8946 eV, and the largest force ended at 0.139 eV/Å. The cell's moment is 30.00 μB, against 32.00 without the defect. The relaxation took 450 min of wall time on 16 CPU cores.

Its atoms are Cl 1 to 72, Mn 73 to 81, Ni 82 to 88, Cu 89 to 96 and Zn 97 to 108. These are the relaxed atoms nearest to the defect, and any others that moved far, with the moments that VASP found in their spheres.

| Atom | From the defect (Å) | Offset x, y, z (Å) | Moved (Å) | Moment (μB) |
|---|---|---|---|---|
| Mn77 (the defect's) | 0.00 | 0.00 0.00 0.00 | 0.08 | −4.57 |
| Cl31 | 2.43 | −0.80 −0.85 −2.14 | 0.10 | −0.10 |
| Cl35 | 2.46 | 0.94 −2.24 0.38 | 0.10 | −0.10 |
| Cl22 | 2.52 | −1.06 2.26 −0.32 | 0.14 | −0.07 |
| Cl36 | 2.53 | 1.16 0.93 2.05 | 0.12 | −0.06 |
| Cl32 | 2.55 | −2.18 −0.60 1.17 | 0.15 | −0.11 |
| Cl69 | 2.61 | 2.23 0.69 −1.17 | 0.08 | −0.12 |
| Cu91 | 3.38 | 0.09 −2.94 −1.66 | 0.04 | −0.63 |
| Cu92 | 3.50 | −3.07 −1.45 −0.83 | 0.03 | −0.48 |
| Zn100 | 3.51 | 0.06 3.07 1.70 | 0.06 | 0.00 |
| Ni84 | 3.57 | −3.10 1.57 0.84 | 0.06 | −1.67 |
| Cu96 | 3.59 | 3.18 −1.45 −0.83 | 0.01 | −0.53 |
| Ni88 | 3.64 | 3.18 1.57 0.82 | 0.02 | −1.67 |
| Cl30 | 4.23 | −2.22 −3.58 −0.43 | 0.03 | −0.14 |

These pairs are much closer than any of their kind in the perfect crystal: Mn–Cu at 3.38 Å and Mn–Cu at 3.50 Å.

VASP's levels round the last filled one were these, in eV.

```
 spin component 1
 k-point     1 :       0.2300   -0.2300    0.5000
  band No.  band energies     occupation
    472       1.3932      1.00000
    473       1.4119      1.00000
    474       1.4540      1.00000
    475       1.4924      1.00000
    476       1.5410      1.00000
    477       3.1044      0.56319
    478       3.1148      0.28130
    479       3.1239      0.11120
    480       3.1307      0.04432
    481       3.2028      0.00000
    482       3.2275      0.00000
    483       3.2505      0.00000
 spin component 2
 k-point     1 :       0.2300   -0.2300    0.5000
  band No.  band energies     occupation
    442       1.2309      1.00000
    443       1.2583      1.00000
    444       1.2955      1.00000
    445       1.3863      1.00000
    446       1.5015      1.00000
    447       1.7971      1.00000
    448       4.1488      0.00000
    449       4.1657      0.00000
    450       4.1853      0.00000
    451       4.1995      0.00000
    452       4.2767      0.00000
    453       4.2802      0.00000
```

The mean potential at the atoms differs from the perfect cell's so that −0.058 eV is added to each, and the perfect cell's highest filled level, 1.504 eV, is taken away. The shares are from VASP's projections on the atoms.

| Spin | Band | Level (eV) | Filling | Atoms spanned | Largest shares |
|---|---|---|---|---|---|
| up | 477 | 1.54 | 0.56 | 4 | Cu93 46%, Cu96 13%, Cu92 12% |
| up | 478 | 1.55 | 0.28 | 4.7 | Cu92 41%, Cu89 17%, Cu93 9% |
| down | 447 | 0.23 | 1.00 | 3.7 | Mn77 46%, Cl31 14%, Cl35 13% |
| down | 448 | 2.59 | 0.00 | 1.3 | Ni83 86%, Cl9 4%, Cl8 4% |

The orbital that holds the electron, or part of it, spans 4.7 atoms and lies near the conduction band's edge, so the electron has gone to the band. From this start the defect doesn't localise that carrier, so this isn't counted as a charge state of its own. The carrier is taken as free, which leaves out any weaker binding.

##### Its transition levels

Of these states, that at 0 is lowest for every Fermi level in the gap.

#### The Zn vacancy, on site Zn5

##### Charge +1

VASP printed this energy after each step of the relaxation, in eV, and then these last iterations.

```
   1 F= -.91691663E+03 E0= -.91691569E+03  d E =-.187643E-02  mag=    29.0010
   1 F= -.91756448E+03 E0= -.91756172E+03  d E =-.917564E+03  mag=    29.1904
   2 F= -.91763036E+03 E0= -.91762762E+03  d E =-.917630E+03  mag=    29.2058
   3 F= -.91756467E+03 E0= -.91756247E+03  d E =-.917565E+03  mag=    29.0922
   4 F= -.91768921E+03 E0= -.91768736E+03  d E =-.917689E+03  mag=    29.0890
   5 F= -.91765515E+03 E0= -.91765431E+03  d E =-.917655E+03  mag=    29.0000
   6 F= -.91771763E+03 E0= -.91771653E+03  d E =-.917718E+03  mag=    29.0280
   7 F= -.91773907E+03 E0= -.91773880E+03  d E =-.917739E+03  mag=    29.0000
   8 F= -.91770981E+03 E0= -.91770981E+03  d E =-.917710E+03  mag=    29.0000
   9 F= -.91776381E+03 E0= -.91776381E+03  d E =-.917764E+03  mag=    29.0000
  10 F= -.91777156E+03 E0= -.91777156E+03  d E =-.917772E+03  mag=    29.0000
  11 F= -.91778683E+03 E0= -.91778683E+03  d E =-.917787E+03  mag=    29.0000
  12 F= -.91761537E+03 E0= -.91761537E+03  d E =-.917615E+03  mag=    29.0000
  13 F= -.91778934E+03 E0= -.91778934E+03  d E =-.917789E+03  mag=    29.0000
  14 F= -.91779852E+03 E0= -.91779852E+03  d E =-.917799E+03  mag=    29.0000
  15 F= -.91779826E+03 E0= -.91779826E+03  d E =-.917798E+03  mag=    29.0000
  16 F= -.91780012E+03 E0= -.91780012E+03  d E =-.917800E+03  mag=    29.0000
  17 F= -.91776326E+03 E0= -.91776326E+03  d E =-.917763E+03  mag=    29.0000
  18 F= -.91780176E+03 E0= -.91780176E+03  d E =-.917802E+03  mag=    29.0000
  19 F= -.91780988E+03 E0= -.91780988E+03  d E =-.917810E+03  mag=    29.0000
  20 F= -.91778256E+03 E0= -.91778256E+03  d E =-.917783E+03  mag=    29.0000
  21 F= -.91781685E+03 E0= -.91781685E+03  d E =-.917817E+03  mag=    29.0000
  22 F= -.91781771E+03 E0= -.91781771E+03  d E =-.917818E+03  mag=    29.0000
  23 F= -.91781458E+03 E0= -.91781458E+03  d E =-.917815E+03  mag=    29.0000
  24 F= -.91780016E+03 E0= -.91780016E+03  d E =-.917800E+03  mag=    29.0000
  25 F= -.91779703E+03 E0= -.91779703E+03  d E =-.917797E+03  mag=    29.0000
  26 F= -.91753083E+03 E0= -.91753083E+03  d E =-.917531E+03  mag=    29.0000
  27 F= -.91778211E+03 E0= -.91778211E+03  d E =-.917782E+03  mag=    29.0000
  28 F= -.91779862E+03 E0= -.91779862E+03  d E =-.917799E+03  mag=    29.0000
   1 F= -.91779972E+03 E0= -.91779972E+03  d E =-.400477E-16  mag=    29.0000
   1 F= -.91781832E+03 E0= -.91781832E+03  d E =-.420812E-14  mag=    29.0000

       N       E                     dE             d eps       ncg     rms          rms(c)
DAV:   1    -0.917818304000E+03   -0.91782E+03   -0.33216E-04  1056   0.669E-02    0.298E-02
DAV:   2    -0.917818312413E+03   -0.84128E-05   -0.90287E-05  1016   0.304E-02    0.276E-02
DAV:   3    -0.917818316295E+03   -0.38821E-05   -0.36915E-05  1004   0.157E-02
   1 F= -.91781832E+03 E0= -.91781832E+03  d E =-.420812E-14  mag=    29.0000

  free  energy   TOTEN  =      -917.81831629 eV
  energy  without entropy=     -917.81831629  energy(sigma->0) =     -917.81831629
```

It has 3 holes more than the nominal charges would give. It started from the perfect crystal's positions, with the bonds round one or two ions bent to hold the extra charge, slightly shaken. In 31 steps F fell by 0.90 eV, E0 ended at −917.8183 eV, and the largest force ended at 0.092 eV/Å. The cell's moment is 29.00 μB, against 32.00 without the defect. The relaxation and the second sampling of k took 423 min of wall time on 16 CPU cores.

Its atoms are Cl 1 to 72, Mn 73 to 80, Ni 81 to 88, Cu 89 to 96 and Zn 97 to 107. These are the relaxed atoms nearest to the defect, and any others that moved far, with the moments that VASP found in their spheres.

| Atom | From the defect (Å) | Offset x, y, z (Å) | Moved (Å) | Moment (μB) |
|---|---|---|---|---|
| Cl23 | 2.45 | 1.02 −2.20 0.35 | 0.05 | −0.05 |
| Cl55 | 2.46 | −1.03 −0.88 −2.06 | 0.03 | −0.06 |
| Cl28 | 2.53 | −0.97 2.33 −0.21 | 0.21 | −0.04 |
| Cl6 | 2.57 | 0.97 1.08 2.13 | 0.23 | −0.02 |
| Cl21 | 2.61 | 2.23 0.81 −1.09 | 0.27 | −0.09 |
| Cl38 | 2.63 | −2.25 −0.49 1.27 | 0.28 | −0.09 |
| Ni84 | 3.36 | 0.00 −2.94 −1.63 | 0.12 | −1.68 |
| Zn100 | 3.43 | 2.94 −1.59 −0.77 | 0.21 | 0.01 |
| Zn105 | 3.45 | −2.96 −1.48 −0.96 | 0.18 | 0.01 |
| Mn74 | 3.53 | 0.00 3.09 1.71 | 0.08 | 4.01 |
| Mn77 | 3.56 | −3.09 1.55 0.88 | 0.05 | 4.03 |
| Mn73 | 3.58 | 3.10 1.59 0.82 | 0.04 | 4.01 |
| Cl72 | 4.24 | −2.09 −3.67 −0.47 | 0.09 | −0.08 |
| Cl22 | 4.25 | 2.07 −2.37 −2.86 | 0.06 | −0.09 |

VASP's levels round the last filled one were these, in eV.

```
 spin component 1
 k-point     1 :       0.2300   -0.2300    0.5000
  band No.  band energies     occupation
    463       1.1390      1.00000
    464       1.1575      1.00000
    465       1.1663      1.00000
    466       1.2009      1.00000
    467       1.2144      1.00000
    468       1.2877      1.00000
    469       1.6172      0.00000
    470       1.6638      0.00000
    471       1.7009      0.00000
    472       2.9651      0.00000
    473       2.9674      0.00000
    474       2.9929      0.00000
 spin component 2
 k-point     1 :       0.2300   -0.2300    0.5000
  band No.  band energies     occupation
    434       1.0063      1.00000
    435       1.0396      1.00000
    436       1.0545      1.00000
    437       1.0940      1.00000
    438       1.1198      1.00000
    439       1.2495      1.00000
    440       3.7057      0.00000
    441       3.7268      0.00000
    442       3.7967      0.00000
    443       3.8390      0.00000
    444       4.1366      0.00000
    445       4.1981      0.00000
```

The mean potential at the atoms differs from the perfect cell's so that +0.143 eV is added to each, and the perfect cell's highest filled level, 1.504 eV, is taken away. The shares are from VASP's projections on the atoms.

| Spin | Band | Level (eV) | Filling | Atoms spanned | Largest shares |
|---|---|---|---|---|---|
| up | 468 | −0.07 | 1.00 | 27 | Cu95 5%, Cl34 5%, Cu94 5% |
| up | 469 | 0.26 | 0.00 | 3.9 | Mn77 46%, Cl38 17%, Cl25 9% |
| up | 470 | 0.30 | 0.00 | 4 | Mn73 45%, Cl21 16%, Cl47 9% |
| up | 471 | 0.34 | 0.00 | 4.1 | Mn74 44%, Cl6 13%, Cl28 13% |
| down | 439 | −0.11 | 1.00 | 9.1 | Cl55 19%, Ni84 16%, Cl23 16% |
| down | 440 | 2.35 | 0.00 | 1.6 | Ni86 80%, Mn74 4%, Mn73 4% |

VASP's potentials at the atoms were these, in eV.

```
       1 -96.2142       2 -96.6830       3 -96.1092       4 -96.2379       5 -96.1998
       6 -96.4808       7 -95.8479       8 -96.4664       9 -97.0079      10 -96.1495
      11 -96.8166      12 -96.4290      13 -96.3243      14 -96.2236      15 -96.1990
      16 -96.3973      17 -96.3145      18 -96.2261      19 -96.1012      20 -96.1233
      21 -96.4110      22 -96.0186      23 -95.3295      24 -96.1694      25 -97.0823
      26 -96.0386      27 -96.0144      28 -96.5313      29 -95.8591      30 -96.0045
      31 -95.8105      32 -96.1455      33 -96.0991      34 -95.9845      35 -95.8356
      36 -96.1125      37 -96.2089      38 -96.4482      39 -96.1248      40 -96.2287
      41 -96.2121      42 -96.4098      43 -95.8687      44 -97.0035      45 -96.4851
      46 -96.1573      47 -97.0829      48 -96.4570      49 -96.2614      50 -96.1891
      51 -96.2235      52 -96.4530      53 -96.2535      54 -96.2044      55 -95.2868
      56 -96.0912      57 -96.6045      58 -96.0672      59 -96.0822      60 -96.1772
      61 -96.8947      62 -96.0134      63 -96.0144      64 -96.3763      65 -95.8619
      66 -96.0293      67 -95.8254      68 -96.2490      69 -96.2107      70 -96.0097
      71 -95.8257      72 -96.0343      73 -79.0815      74 -79.2017      75 -77.3850
      76 -77.2490      77 -79.0617      78 -77.3920      79 -77.2611      80 -77.2511
      81 -95.1943      82 -95.6816      83 -94.9408      84 -94.7772      85 -95.1815
      86 -95.7136      87 -94.9431      88 -95.0322      89 -74.5239      90 -74.3845
      91 -74.3543      92 -74.4179      93 -74.5242      94 -74.4052      95 -74.3683
      96 -74.4843      97 -41.6165      98 -41.8122      99 -41.7426     100 -41.5499
     101 -41.5014     102 -41.6316     103 -41.7724     104 -41.7487     105 -41.5364
     106 -41.8890     107 -41.5069
```

The point-charge model gives +0.217 eV for the images. Beyond 6.23 Å the 53 far atoms' potentials differ from the model's by +0.122 V, with a scatter of 0.167 V. So E_corr = 0.217 − (+1)(0.122) = +0.095 eV.

E_defect − E_perfect = −917.8183 − (−929.3027) = 11.484 eV.

With the second sampling of k the same atoms gave this.

```
   1 F= -.91780805E+03 E0= -.91780805E+03  d E =-.382145E-11  mag=    29.0000
```

There the difference is −917.8080 − (−929.2889) = 11.481 eV. The error bar is √(0.004² + 0.167² + 0.005²), which is rounded to 0.17 eV.

Against the pure elements, with E_F = 0, E_f = 11.484 + (0.095) + (−8.558) + (+1)(1.508) = 4.53 ± 0.17 eV. It becomes 4.53 + (−3.79) = 0.74 eV when Cl-rich and 4.53 + (−1.82) = 2.71 eV when Cl-poor.

##### Charge 0

VASP printed this energy after each step of the relaxation, in eV, and then these last iterations.

```
   1 F= -.91563108E+03 E0= -.91562618E+03  d E =-.980575E-02  mag=    30.0004
   1 F= -.91609666E+03 E0= -.91609140E+03  d E =-.916097E+03  mag=    30.0000
   2 F= -.91620327E+03 E0= -.91619866E+03  d E =-.916203E+03  mag=    29.9999
   3 F= -.91626044E+03 E0= -.91625791E+03  d E =-.916260E+03  mag=    30.0002
   4 F= -.91631934E+03 E0= -.91631932E+03  d E =-.916319E+03  mag=    30.0001
   5 F= -.91603519E+03 E0= -.91603519E+03  d E =-.916035E+03  mag=    30.0000
   6 F= -.91638906E+03 E0= -.91638906E+03  d E =-.916389E+03  mag=    30.0000
   7 F= -.91640239E+03 E0= -.91640239E+03  d E =-.916402E+03  mag=    30.0000
   8 F= -.91641439E+03 E0= -.91641439E+03  d E =-.916414E+03  mag=    30.0000
   9 F= -.91641715E+03 E0= -.91641715E+03  d E =-.916417E+03  mag=    30.0000
  10 F= -.91641997E+03 E0= -.91641997E+03  d E =-.916420E+03  mag=    30.0000
  11 F= -.91642235E+03 E0= -.91642235E+03  d E =-.916422E+03  mag=    29.9999
  12 F= -.91642292E+03 E0= -.91642292E+03  d E =-.916423E+03  mag=    30.0000
  13 F= -.91641890E+03 E0= -.91641890E+03  d E =-.916419E+03  mag=    30.0000
  14 F= -.91642370E+03 E0= -.91642370E+03  d E =-.916424E+03  mag=    30.0000
  15 F= -.91642178E+03 E0= -.91642178E+03  d E =-.916422E+03  mag=    29.9999
  16 F= -.91642503E+03 E0= -.91642503E+03  d E =-.916425E+03  mag=    30.0000
   1 F= -.91642533E+03 E0= -.91642533E+03  d E =-.310862E-25  mag=    30.0000

       N       E                     dE             d eps       ncg     rms          rms(c)
...
DAV:   4    -0.916423759913E+03    0.32691E-01   -0.11637E-01  2628   0.915E-01    0.641E-01
DAV:   5    -0.916426766584E+03   -0.30067E-02   -0.58437E-02  2496   0.458E-01    0.681E-01
DAV:   6    -0.916426772450E+03   -0.58660E-05   -0.34887E-03  2184   0.178E-01    0.480E-01
DAV:   7    -0.916426194943E+03    0.57751E-03   -0.39478E-04  1200   0.142E-01    0.384E-01
DAV:   8    -0.916425256459E+03    0.93848E-03   -0.37531E-03  2728   0.285E-01    0.158E-01
DAV:   9    -0.916425330791E+03   -0.74331E-04   -0.18923E-03  1936   0.893E-02
   1 F= -.91642533E+03 E0= -.91642533E+03  d E =-.310862E-25  mag=    30.0000

  free  energy   TOTEN  =      -916.42533079 eV
  energy  without entropy=     -916.42533079  energy(sigma->0) =     -916.42533079
```

It has 2 holes more than the nominal charges would give. It started from PET-MAD's structure, with the bonds round one or two ions bent to hold the extra charge, slightly shaken. In 18 steps F fell by 0.79 eV, E0 ended at −916.4253 eV, and the largest force ended at 0.060 eV/Å. The cell's moment is 30.00 μB, against 32.00 without the defect. The relaxation and the second sampling of k took 197 min of wall time on 16 CPU cores.

Its atoms are Cl 1 to 72, Mn 73 to 80, Ni 81 to 88, Cu 89 to 96 and Zn 97 to 107. These are the relaxed atoms nearest to the defect, and any others that moved far, with the moments that VASP found in their spheres.

| Atom | From the defect (Å) | Offset x, y, z (Å) | Moved (Å) | Moment (μB) |
|---|---|---|---|---|
| Cl23 | 2.49 | 1.03 −2.25 0.35 | 0.06 | −0.05 |
| Cl55 | 2.51 | −1.06 −0.91 −2.08 | 0.06 | −0.06 |
| Cl28 | 2.55 | −1.22 2.22 −0.29 | 0.25 | −0.04 |
| Cl6 | 2.57 | 1.24 0.94 2.04 | 0.23 | −0.03 |
| Cl21 | 2.58 | 2.21 0.78 −1.08 | 0.24 | −0.07 |
| Cl38 | 2.61 | −2.24 −0.50 1.24 | 0.27 | −0.07 |
| Ni84 | 3.38 | −0.02 −2.96 −1.63 | 0.10 | −1.68 |
| Zn100 | 3.42 | 2.95 −1.57 −0.72 | 0.23 | 0.01 |
| Zn105 | 3.46 | −3.00 −1.43 −0.96 | 0.17 | 0.01 |
| Mn74 | 3.53 | 0.02 3.10 1.70 | 0.08 | 4.58 |
| Mn77 | 3.56 | −3.08 1.57 0.86 | 0.03 | 3.99 |
| Mn73 | 3.57 | 3.10 1.56 0.85 | 0.05 | 3.99 |
| Cl22 | 4.24 | 2.06 −2.39 −2.84 | 0.05 | −0.09 |
| Cl72 | 4.25 | −2.10 −3.67 −0.49 | 0.08 | −0.09 |

VASP's levels round the last filled one were these, in eV.

```
 spin component 1
 k-point     1 :       0.2300   -0.2300    0.5000
  band No.  band energies     occupation
    464       1.2036      1.00000
    465       1.2257      1.00000
    466       1.2293      1.00000
    467       1.2431      1.00000
    468       1.2887      1.00000
    469       1.3209      1.00000
    470       1.8673      0.00000
    471       1.9091      0.00000
    472       2.8461      0.00000
    473       2.8618      0.00000
    474       2.9126      0.00000
    475       2.9816      0.00000
 spin component 2
 k-point     1 :       0.2300   -0.2300    0.5000
  band No.  band energies     occupation
    434       0.9447      1.00000
    435       0.9708      1.00000
    436       1.0152      1.00000
    437       1.0463      1.00000
    438       1.0950      1.00000
    439       1.2222      1.00000
    440       3.9798      0.00000
    441       3.9908      0.00000
    442       4.0359      0.00000
    443       4.0637      0.00000
    444       4.2022      0.00000
    445       4.2153      0.00000
```

The mean potential at the atoms differs from the perfect cell's so that +0.108 eV is added to each, and the perfect cell's highest filled level, 1.504 eV, is taken away. The shares are from VASP's projections on the atoms.

| Spin | Band | Level (eV) | Filling | Atoms spanned | Largest shares |
|---|---|---|---|---|---|
| up | 469 | −0.07 | 1.00 | 10.1 | Mn74 24%, Mn75 10%, Cl9 9% |
| up | 470 | 0.47 | 0.00 | 3.5 | Mn73 48%, Cl21 15%, Cl6 13% |
| up | 471 | 0.51 | 0.00 | 3.5 | Mn77 48%, Cl38 15%, Cl28 13% |
| down | 439 | −0.17 | 1.00 | 8.1 | Cl55 20%, Ni84 18%, Cl23 17% |
| down | 440 | 2.58 | 0.00 | 1.6 | Ni86 80%, Ni82 5%, Cl52 4% |

E_defect − E_perfect = −916.4253 − (−929.3027) = 12.877 eV.

With the second sampling of k the same atoms gave this.

```
   1 F= -.91641354E+03 E0= -.91641354E+03  d E =-.541406E-15  mag=    30.0002
```

There the difference is −916.4135 − (−929.2889) = 12.875 eV. The error bar is √(0.002² + 0.006²), which is rounded to 0.01 eV.

Against the pure elements, with E_F = 0, E_f = 12.877 + (−8.558) = 4.32 ± 0.01 eV. It becomes 4.32 + (−3.79) = 0.53 eV when Cl-rich and 4.32 + (−1.82) = 2.50 eV when Cl-poor.

##### Charge −1

VASP printed this energy after each step of the relaxation, in eV, and then these last iterations.

```
   1 F= -.91374274E+03 E0= -.91373868E+03  d E =-.812798E-02  mag=    33.0037
   1 F= -.91446176E+03 E0= -.91445769E+03  d E =-.914462E+03  mag=    33.0006
   2 F= -.91453879E+03 E0= -.91453453E+03  d E =-.914539E+03  mag=    32.9993
   3 F= -.91455758E+03 E0= -.91455330E+03  d E =-.914558E+03  mag=    33.0001
   4 F= -.91456750E+03 E0= -.91456346E+03  d E =-.914567E+03  mag=    32.9998
   5 F= -.91457371E+03 E0= -.91457033E+03  d E =-.914574E+03  mag=    32.9994
   6 F= -.91457980E+03 E0= -.91457742E+03  d E =-.914580E+03  mag=    32.9998
   7 F= -.91458945E+03 E0= -.91458945E+03  d E =-.914589E+03  mag=    32.9995
   8 F= -.91460425E+03 E0= -.91460425E+03  d E =-.914604E+03  mag=    32.9993
   9 F= -.91460241E+03 E0= -.91460241E+03  d E =-.914602E+03  mag=    32.9995
  10 F= -.91460891E+03 E0= -.91460891E+03  d E =-.914609E+03  mag=    33.0000
  11 F= -.91460936E+03 E0= -.91460936E+03  d E =-.914609E+03  mag=    32.9998
  12 F= -.91461242E+03 E0= -.91461242E+03  d E =-.914612E+03  mag=    32.9999
  13 F= -.91461098E+03 E0= -.91461098E+03  d E =-.914611E+03  mag=    33.0000
  14 F= -.91461461E+03 E0= -.91461461E+03  d E =-.914615E+03  mag=    33.0000
  15 F= -.91461498E+03 E0= -.91461498E+03  d E =-.914615E+03  mag=    33.0000
  16 F= -.91461528E+03 E0= -.91461528E+03  d E =-.914615E+03  mag=    32.9999
  17 F= -.91461222E+03 E0= -.91461222E+03  d E =-.914612E+03  mag=    32.9999
  18 F= -.91461561E+03 E0= -.91461561E+03  d E =-.914616E+03  mag=    33.0000
   1 F= -.91461608E+03 E0= -.91461608E+03  d E =-.507791E-13  mag=    33.0000

       N       E                     dE             d eps       ncg     rms          rms(c)
...
DAV:   5    -0.914615260760E+03    0.29734E-01   -0.12924E-01  2620   0.990E-01    0.774E-01
DAV:   6    -0.914618070276E+03   -0.28095E-02   -0.52188E-02  2504   0.479E-01    0.656E-01
DAV:   7    -0.914618119542E+03   -0.49266E-04   -0.41194E-03  2280   0.196E-01    0.558E-01
DAV:   8    -0.914617084087E+03    0.10355E-02   -0.86677E-04  1460   0.199E-01    0.391E-01
DAV:   9    -0.914616131803E+03    0.95228E-03   -0.57835E-03  2728   0.307E-01    0.217E-01
DAV:  10    -0.914616080858E+03    0.50945E-04   -0.21035E-03  1976   0.120E-01
   1 F= -.91461608E+03 E0= -.91461608E+03  d E =-.507791E-13  mag=    33.0000

  free  energy   TOTEN  =      -914.61608086 eV
  energy  without entropy=     -914.61608086  energy(sigma->0) =     -914.61608086
```

It has 1 hole more than the nominal charges would give. It started from the perfect crystal's positions, with the bonds round one or two ions bent to hold the extra charge, slightly shaken. In 20 steps F fell by 0.87 eV, E0 ended at −914.6161 eV, and the largest force ended at 0.049 eV/Å. The cell's moment is 33.00 μB, against 32.00 without the defect. The relaxation and the second sampling of k took 99 min of wall time on 16 CPU cores.

Its atoms are Cl 1 to 72, Mn 73 to 80, Ni 81 to 88, Cu 89 to 96 and Zn 97 to 107. These are the relaxed atoms nearest to the defect, and any others that moved far, with the moments that VASP found in their spheres.

| Atom | From the defect (Å) | Offset x, y, z (Å) | Moved (Å) | Moment (μB) |
|---|---|---|---|---|
| Cl23 | 2.52 | 1.01 −2.29 0.33 | 0.09 | −0.06 |
| Cl55 | 2.54 | −1.08 −0.93 −2.10 | 0.09 | −0.05 |
| Cl28 | 2.56 | −1.23 2.23 −0.28 | 0.27 | −0.04 |
| Cl38 | 2.60 | −2.23 −0.51 1.23 | 0.25 | −0.06 |
| Cl21 | 2.60 | 2.17 0.69 −1.26 | 0.12 | 0.03 |
| Cl6 | 2.63 | 1.07 0.93 2.22 | 0.18 | 0.06 |
| Zn100 | 3.32 | 2.87 −1.47 −0.79 | 0.27 | 0.00 |
| Ni84 | 3.40 | −0.03 −2.98 −1.63 | 0.09 | −1.68 |
| Mn73 | 3.46 | 3.00 1.50 0.87 | 0.16 | 4.57 |
| Zn105 | 3.46 | −3.01 −1.42 −0.95 | 0.17 | 0.01 |
| Mn74 | 3.51 | 0.02 3.03 1.76 | 0.13 | 4.57 |
| Mn77 | 3.57 | −3.09 1.56 0.87 | 0.03 | 3.98 |
| Cl72 | 4.27 | −2.12 −3.68 −0.50 | 0.08 | −0.09 |
| Cl22 | 4.29 | 2.03 −2.44 −2.89 | 0.05 | −0.09 |

On the way, 1 of the magnetic ions' moments turned over, so this energy also has that change of spin order in it.

VASP's levels round the last filled one were these, in eV.

```
 spin component 1
 k-point     1 :       0.2300   -0.2300    0.5000
  band No.  band energies     occupation
    466       1.3376      1.00000
    467       1.3585      1.00000
    468       1.4015      1.00000
    469       1.6508      1.00000
    470       1.6943      1.00000
    471       1.8290      1.00000
    472       2.0728      0.00000
    473       2.6958      0.00000
    474       2.7208      0.00000
    475       2.8243      0.00000
    476       2.8593      0.00000
    477       2.9135      0.00000
 spin component 2
 k-point     1 :       0.2300   -0.2300    0.5000
  band No.  band energies     occupation
    433       0.9501      1.00000
    434       0.9773      1.00000
    435       1.0485      1.00000
    436       1.1168      1.00000
    437       1.1454      1.00000
    438       1.2357      1.00000
    439       2.8623      0.00000
    440       4.0654      0.00000
    441       4.0700      0.00000
    442       4.0862      0.00000
    443       4.1297      0.00000
    444       4.1383      0.00000
```

The mean potential at the atoms differs from the perfect cell's so that +0.078 eV is added to each, and the perfect cell's highest filled level, 1.504 eV, is taken away. The shares are from VASP's projections on the atoms.

| Spin | Band | Level (eV) | Filling | Atoms spanned | Largest shares |
|---|---|---|---|---|---|
| up | 469 | 0.23 | 1.00 | 4.7 | Mn73 41%, Cl2 14%, Cl61 10% |
| up | 470 | 0.27 | 1.00 | 4.6 | Mn74 40%, Cl6 20%, Cl9 8% |
| up | 471 | 0.40 | 1.00 | 3.6 | Mn73 46%, Cl21 18%, Cl6 15% |
| up | 472 | 0.65 | 0.00 | 3.4 | Mn77 49%, Cl38 14%, Cl28 14% |
| up | 473 | 1.27 | 0.00 | 2 | Cu93 69%, Cl26 8%, Cl63 8% |
| down | 438 | −0.19 | 1.00 | 6.7 | Cl23 23%, Cl55 23%, Ni84 18% |
| down | 439 | 1.44 | 0.00 | 2 | Cu94 70%, Cl66 8%, Cl70 7% |

VASP's potentials at the atoms were these, in eV.

```
       1 -96.4566       2 -95.8779       3 -96.3751       4 -96.3800       5 -96.3909
       6 -95.1098       7 -96.1409       8 -96.2736       9 -96.1355      10 -96.4195
      11 -96.1266      12 -96.2761      13 -96.2366      14 -96.3068      15 -96.3123
      16 -96.2744      17 -96.2822      18 -96.3796      19 -95.8688      20 -96.3623
      21 -95.1563      22 -95.9123      23 -95.1645      24 -96.4359      25 -96.6922
      26 -96.3078      27 -96.2796      28 -96.0986      29 -96.1339      30 -96.2361
      31 -96.0039      32 -96.2316      33 -96.2513      34 -96.2371      35 -96.0050
      36 -95.9348      37 -96.4341      38 -96.0951      39 -96.3892      40 -96.3846
      41 -96.4298      42 -96.5129      43 -96.1342      44 -96.0876      45 -96.2481
      46 -96.4284      47 -96.0948      48 -96.2833      49 -96.2893      50 -96.3423
      51 -96.3220      52 -96.2058      53 -96.3298      54 -96.3661      55 -95.2295
      56 -96.3554      57 -96.0670      58 -96.0172      59 -95.9497      60 -96.4659
      61 -95.9813      62 -96.2584      63 -96.2833      64 -96.0205      65 -96.1268
      66 -96.2168      67 -96.0247      68 -96.3397      69 -96.3479      70 -96.2390
      71 -96.0202      72 -95.9938      73 -76.5695      74 -76.8033      75 -77.0670
      76 -77.1873      77 -78.7934      78 -77.1110      79 -77.1473      80 -77.1783
      81 -95.3982      82 -95.3624      83 -95.0036      84 -94.7631      85 -95.3993
      86 -95.2777      87 -95.0362      88 -94.9934      89 -74.7607      90 -74.6352
      91 -74.5499      92 -74.5739      93 -74.7797      94 -74.6536      95 -74.5901
      96 -74.6624      97 -41.8980      98 -41.9023      99 -41.9322     100 -41.2360
     101 -41.8102     102 -41.9203     103 -41.9195     104 -41.9453     105 -41.4345
     106 -41.6071     107 -41.7992
```

The point-charge model gives +0.217 eV for the images. Beyond 6.23 Å the 53 far atoms' potentials differ from the model's by +0.088 V, with a scatter of 0.064 V. So E_corr = 0.217 − (−1)(0.088) = +0.305 eV.

E_defect − E_perfect = −914.6161 − (−929.3027) = 14.687 eV.

With the second sampling of k the same atoms gave this.

```
   1 F= -.91460244E+03 E0= -.91460244E+03  d E =-.210795E-12  mag=    33.0000
```

There the difference is −914.6024 − (−929.2889) = 14.686 eV. The error bar is √(0.000² + 0.064² + 0.006²), which is rounded to 0.07 eV.

Against the pure elements, with E_F = 0, E_f = 14.687 + (0.305) + (−8.558) + (−1)(1.508) = 4.93 ± 0.07 eV. It becomes 4.93 + (−3.79) = 1.14 eV when Cl-rich and 4.93 + (−1.82) = 3.11 eV when Cl-poor.

##### Charge −2

VASP printed this energy after each step of the relaxation, in eV, and then these last iterations.

```
   1 F= -.91165654E+03 E0= -.91165654E+03  d E =-.118908E-09  mag=    32.0000
   1 F= -.91251703E+03 E0= -.91251703E+03  d E =-.912517E+03  mag=    32.0000
   2 F= -.91262437E+03 E0= -.91262437E+03  d E =-.912624E+03  mag=    32.0000
   3 F= -.91264532E+03 E0= -.91264532E+03  d E =-.912645E+03  mag=    32.0000
   4 F= -.91265445E+03 E0= -.91265445E+03  d E =-.912654E+03  mag=    32.0000
   5 F= -.91265539E+03 E0= -.91265539E+03  d E =-.912655E+03  mag=    32.0000
   6 F= -.91265632E+03 E0= -.91265632E+03  d E =-.912656E+03  mag=    32.0000
   7 F= -.91265599E+03 E0= -.91265599E+03  d E =-.912656E+03  mag=    32.0000
   8 F= -.91265690E+03 E0= -.91265690E+03  d E =-.912657E+03  mag=    32.0000
   9 F= -.91265689E+03 E0= -.91265689E+03  d E =-.912657E+03  mag=    32.0000
  10 F= -.91265849E+03 E0= -.91265849E+03  d E =-.912658E+03  mag=    32.0000
  11 F= -.91265841E+03 E0= -.91265841E+03  d E =-.912658E+03  mag=    32.0000
  12 F= -.91265901E+03 E0= -.91265901E+03  d E =-.912659E+03  mag=    32.0000
   1 F= -.91265900E+03 E0= -.91265900E+03  d E =-.240423E-13  mag=    32.0000

       N       E                     dE             d eps       ncg     rms          rms(c)
...
DAV:   6    -0.912662502677E+03   -0.70764E-03   -0.11453E-02  2592   0.253E-01    0.710E-01
DAV:   7    -0.912661640725E+03    0.86195E-03   -0.36897E-04  1184   0.158E-01    0.652E-01
DAV:   8    -0.912659748972E+03    0.18918E-02   -0.10840E-02  3216   0.638E-01    0.467E-01
DAV:   9    -0.912659553895E+03    0.19508E-03   -0.44130E-03  2480   0.216E-01    0.413E-01
DAV:  10    -0.912659062672E+03    0.49122E-03   -0.24928E-03  2264   0.185E-01    0.288E-01
DAV:  11    -0.912658997794E+03    0.64877E-04   -0.36983E-04  1096   0.780E-02
   1 F= -.91265900E+03 E0= -.91265900E+03  d E =-.240423E-13  mag=    32.0000

  free  energy   TOTEN  =      -912.65899779 eV
  energy  without entropy=     -912.65899779  energy(sigma->0) =     -912.65899779
```

At this charge every ion could keep its nominal one. It started from the perfect crystal's positions, slightly shaken. In 14 steps F fell by 1.00 eV, E0 ended at −912.6590 eV, and the largest force ended at 0.064 eV/Å. The cell's moment is 32.00 μB, against 32.00 without the defect. The relaxation and the second sampling of k took 51 min of wall time on 16 CPU cores.

Its atoms are Cl 1 to 72, Mn 73 to 80, Ni 81 to 88, Cu 89 to 96 and Zn 97 to 107. These are the relaxed atoms nearest to the defect, and any others that moved far, with the moments that VASP found in their spheres.

| Atom | From the defect (Å) | Offset x, y, z (Å) | Moved (Å) | Moment (μB) |
|---|---|---|---|---|
| Cl23 | 2.55 | 1.06 −2.30 0.30 | 0.10 | −0.06 |
| Cl55 | 2.56 | −1.08 −0.97 −2.11 | 0.11 | −0.06 |
| Cl21 | 2.61 | 2.17 0.70 −1.27 | 0.13 | 0.03 |
| Cl28 | 2.63 | −1.08 2.36 −0.38 | 0.18 | 0.05 |
| Cl38 | 2.63 | −2.20 −0.71 1.27 | 0.17 | 0.03 |
| Cl6 | 2.65 | 1.07 0.96 2.23 | 0.20 | 0.06 |
| Zn100 | 3.36 | 2.93 −1.44 −0.79 | 0.23 | 0.00 |
| Zn105 | 3.38 | −2.95 −1.43 −0.80 | 0.19 | 0.00 |
| Ni84 | 3.41 | −0.01 −2.98 −1.65 | 0.07 | −1.68 |
| Mn73 | 3.46 | 2.99 1.53 0.85 | 0.15 | 4.57 |
| Mn77 | 3.48 | −3.01 1.53 0.84 | 0.11 | 4.57 |
| Mn74 | 3.49 | −0.01 3.06 1.67 | 0.13 | 4.57 |
| Cl22 | 4.32 | 2.05 −2.44 −2.91 | 0.04 | −0.09 |
| Cl72 | 4.32 | −2.08 −3.75 −0.52 | 0.06 | −0.09 |

VASP's levels round the last filled one were these, in eV.

```
 spin component 1
 k-point     1 :       0.2300   -0.2300    0.5000
  band No.  band energies     occupation
    466       1.6437      1.00000
    467       1.7215      1.00000
    468       1.7515      1.00000
    469       1.9331      1.00000
    470       1.9633      1.00000
    471       1.9896      1.00000
    472       2.5572      0.00000
    473       2.5948      0.00000
    474       2.7171      0.00000
    475       2.7537      0.00000
    476       2.7658      0.00000
    477       2.8328      0.00000
 spin component 2
 k-point     1 :       0.2300   -0.2300    0.5000
  band No.  band energies     occupation
    434       1.0231      1.00000
    435       1.0941      1.00000
    436       1.1434      1.00000
    437       1.2264      1.00000
    438       1.2516      1.00000
    439       1.2902      1.00000
    440       3.9274      0.00000
    441       3.9289      0.00000
    442       3.9898      0.00000
    443       3.9992      0.00000
    444       4.2814      0.00000
    445       4.2842      0.00000
```

The mean potential at the atoms differs from the perfect cell's so that +0.049 eV is added to each, and the perfect cell's highest filled level, 1.504 eV, is taken away. The shares are from VASP's projections on the atoms.

| Spin | Band | Level (eV) | Filling | Atoms spanned | Largest shares |
|---|---|---|---|---|---|
| up | 466 | 0.19 | 1.00 | 7.6 | Mn74 30%, Cl11 10%, Cl61 10% |
| up | 467 | 0.27 | 1.00 | 6.3 | Mn77 34%, Cl11 11%, Cl57 10% |
| up | 468 | 0.30 | 1.00 | 6.8 | Mn73 31%, Cl61 13%, Mn74 12% |
| up | 469 | 0.48 | 1.00 | 5.9 | Mn74 32%, Cl6 16%, Cl28 13% |
| up | 470 | 0.51 | 1.00 | 7 | Mn73 30%, Cl6 14%, Cl21 10% |
| up | 471 | 0.53 | 1.00 | 5.9 | Mn77 34%, Cl28 15%, Cl38 11% |
| up | 472 | 1.10 | 0.00 | 2 | Cu93 68%, Cl26 9%, Cl63 8% |
| up | 473 | 1.14 | 0.00 | 2.1 | Cu89 68%, Cl62 9%, Cl27 8% |
| up | 474 | 1.26 | 0.00 | 3.5 | Cu94 45%, Cu96 26%, Cl66 8% |
| down | 439 | −0.17 | 1.00 | 6.4 | Cl55 26%, Cl23 24%, Ni84 16% |
| down | 440 | 2.47 | 0.00 | 1.4 | Ni85 83%, Ni81 4%, Cl37 4% |

VASP's potentials at the atoms were these, in eV.

```
       1 -96.5799       2 -95.7714       3 -96.5185       4 -96.4817       5 -96.5505
       6 -94.9662       7 -96.2978       8 -96.1765       9 -95.9925      10 -96.5657
      11 -95.9184      12 -96.2392      13 -96.3003      14 -96.4019      15 -96.4310
      16 -96.2659      17 -96.3480      18 -96.5030      19 -95.7594      20 -96.5222
      21 -95.0554      22 -95.8858      23 -95.0987      24 -96.5819      25 -95.9232
      26 -96.4225      27 -96.4136      28 -94.9386      29 -96.2566      30 -96.3230
      31 -96.0937      32 -96.2545      33 -96.2847      34 -96.3625      35 -96.0601
      36 -95.8788      37 -96.5689      38 -95.0705      39 -96.5422      40 -96.5070
      41 -96.5768      42 -95.8010      43 -96.2857      44 -96.0097      45 -96.1403
      46 -96.5894      47 -95.9090      48 -96.2801      49 -96.3357      50 -96.4334
      51 -96.4246      52 -96.2180      53 -96.3911      54 -96.5154      55 -95.0943
      56 -96.5096      57 -95.7811      58 -95.9027      59 -95.7751      60 -96.6057
      61 -95.8773      62 -96.3670      63 -96.4329      64 -95.7809      65 -96.2656
      66 -96.3440      67 -96.1177      68 -96.3506      69 -96.3665      70 -96.3732
      71 -96.0856      72 -95.9015      73 -76.4605      74 -76.4986      75 -77.0447
      76 -77.2150      77 -76.4694      78 -76.8091      79 -77.1232      80 -77.2143
      81 -95.5341      82 -95.1991      83 -95.0129      84 -94.7239      85 -95.5391
      86 -95.1984      87 -95.0332      88 -94.9279      89 -74.8590      90 -74.7351
      91 -74.6463      92 -74.6198      93 -74.9055      94 -74.7737      95 -74.6785
      96 -74.7234      97 -42.0720      98 -42.0085      99 -42.0638     100 -41.1680
     101 -41.9711     102 -42.0861     103 -42.0154     104 -42.0833     105 -41.1765
     106 -41.4190     107 -41.9668
```

The point-charge model gives +0.867 eV for the images. Beyond 6.23 Å the 53 far atoms' potentials differ from the model's by +0.088 V, with a scatter of 0.105 V. So E_corr = 0.867 − (−2)(0.088) = +1.044 eV.

E_defect − E_perfect = −912.6590 − (−929.3027) = 16.644 eV.

With the second sampling of k the same atoms gave this.

```
   1 F= -.91264459E+03 E0= -.91264459E+03  d E =-.334462E-20  mag=    31.9996
```

There the difference is −912.6446 − (−929.2889) = 16.644 eV. The error bar is √(0.001² + 0.210² + 0.005²), which is rounded to 0.21 eV.

Against the pure elements, with E_F = 0, E_f = 16.644 + (1.044) + (−8.558) + (−2)(1.508) = 6.11 ± 0.21 eV. It becomes 6.11 + (−3.79) = 2.32 eV when Cl-rich and 6.11 + (−1.82) = 4.30 eV when Cl-poor.

##### Its transition levels

Its lowest states cross where E_F = (4.93 − (4.32))/1 = 0.61 eV, from 0 to −1 and E_F = (6.11 − (4.93))/1 = 1.19 eV, from −1 to −2.

#### The Zn interstitial, from void 1

##### Charge +2, from void 4

VASP printed this energy after each step of the relaxation, in eV, and then these last iterations.

```
   1 F= -.94394706E+03 E0= -.94394706E+03  d E =-.222045E-16  mag=    32.0000
   1 F= -.94410135E+03 E0= -.94410135E+03  d E =-.944101E+03  mag=    32.0000
   2 F= -.94416670E+03 E0= -.94416670E+03  d E =-.944167E+03  mag=    32.0000
   3 F= -.94419101E+03 E0= -.94419101E+03  d E =-.944191E+03  mag=    32.0000
   4 F= -.94421069E+03 E0= -.94421069E+03  d E =-.944211E+03  mag=    32.0000
   5 F= -.94422137E+03 E0= -.94422137E+03  d E =-.944221E+03  mag=    32.0000
   6 F= -.94422572E+03 E0= -.94422572E+03  d E =-.944226E+03  mag=    32.0000
   7 F= -.94422801E+03 E0= -.94422801E+03  d E =-.944228E+03  mag=    32.0000
   8 F= -.94422783E+03 E0= -.94422783E+03  d E =-.944228E+03  mag=    32.0000
   9 F= -.94422353E+03 E0= -.94422353E+03  d E =-.944224E+03  mag=    32.0000
  10 F= -.94422919E+03 E0= -.94422919E+03  d E =-.944229E+03  mag=    32.0000
  11 F= -.94423058E+03 E0= -.94423058E+03  d E =-.944231E+03  mag=    32.0000
  12 F= -.94423262E+03 E0= -.94423262E+03  d E =-.944233E+03  mag=    32.0000
  13 F= -.94423235E+03 E0= -.94423235E+03  d E =-.944232E+03  mag=    32.0000
  14 F= -.94423257E+03 E0= -.94423257E+03  d E =-.944233E+03  mag=    32.0000
   1 F= -.94423188E+03 E0= -.94423188E+03  d E =-.158696E-40  mag=    32.0000

       N       E                     dE             d eps       ncg     rms          rms(c)
...
DAV:   5    -0.944237166453E+03   -0.13199E-01   -0.22502E-01  2552   0.892E-01    0.117E+00
DAV:   6    -0.944237960420E+03   -0.79397E-03   -0.17385E-02  2752   0.339E-01    0.944E-01
DAV:   7    -0.944234975406E+03    0.29850E-02   -0.23824E-03  2472   0.345E-01    0.756E-01
DAV:   8    -0.944232138998E+03    0.28364E-02   -0.13924E-02  3320   0.681E-01    0.395E-01
DAV:   9    -0.944231993766E+03    0.14523E-03   -0.66766E-03  2504   0.219E-01    0.274E-01
DAV:  10    -0.944231875295E+03    0.11847E-03   -0.17218E-03  1944   0.947E-02
   1 F= -.94423188E+03 E0= -.94423188E+03  d E =-.158696E-40  mag=    32.0000

  free  energy   TOTEN  =      -944.23187530 eV
  energy  without entropy=     -944.23187530  energy(sigma->0) =     -944.23187530
```

At this charge every ion could keep its nominal one. It started from PET-OMat's structure, slightly shaken. In 16 steps F fell by 0.28 eV, E0 ended at −944.2319 eV, and the largest force ended at 0.070 eV/Å. The cell's moment is 32.00 μB, against 32.00 without the defect. The relaxation and the second sampling of k took 94 min of wall time on 16 CPU cores.

Its atoms are Cl 1 to 72, Mn 73 to 80, Ni 81 to 88, Cu 89 to 96 and Zn 97 to 109. These are the relaxed atoms nearest to the defect, and any others that moved far, with the moments that VASP found in their spheres.

| Atom | From the defect (Å) | Offset x, y, z (Å) | Moved (Å) | Moment (μB) |
|---|---|---|---|---|
| Zn109 (the defect's) | 0.00 | 0.00 0.00 0.00 |  | 0.01 |
| Cl34 | 2.39 | 1.06 0.70 2.02 | 0.15 | −0.08 |
| Cl53 | 2.42 | −0.97 −0.75 −2.09 | 0.04 | 0.03 |
| Cl7 | 2.43 | 1.04 −2.15 0.47 | 0.08 | −0.07 |
| Cl63 | 2.45 | −1.99 −0.70 1.23 | 0.15 | −0.11 |
| Cl14 | 2.49 | 2.02 0.75 −1.25 | 0.19 | 0.02 |
| Cl54 | 2.49 | −0.95 2.26 −0.46 | 0.10 | 0.02 |
| Cu90 | 3.46 | 1.89 −1.42 2.52 | 0.04 | −0.64 |
| Cu95 | 3.63 | −1.31 0.04 3.39 | 0.07 | −0.63 |
| Mn76 | 3.69 | 1.16 −0.12 −3.50 | 0.17 | 4.58 |
| Cu93 | 3.70 | −1.32 −2.96 1.78 | 0.14 | −0.64 |
| Zn99 | 3.70 | 1.17 3.05 −1.74 | 0.14 | 0.00 |
| Zn104 | 3.70 | −2.06 1.56 −2.65 | 0.22 | 0.00 |
| Cl67 | 4.17 | −2.05 2.13 2.94 | 0.02 | −0.13 |

VASP's levels round the last filled one were these, in eV.

```
 spin component 1
 k-point     1 :       0.2300   -0.2300    0.5000
  band No.  band energies     occupation
    476       1.6347      1.00000
    477       1.6506      1.00000
    478       1.6649      1.00000
    479       1.6759      1.00000
    480       1.6994      1.00000
    481       1.7143      1.00000
    482       2.6282      0.00000
    483       2.6359      0.00000
    484       2.7610      0.00000
    485       2.8250      0.00000
    486       2.9038      0.00000
    487       2.9640      0.00000
 spin component 2
 k-point     1 :       0.2300   -0.2300    0.5000
  band No.  band energies     occupation
    444       0.9406      1.00000
    445       0.9713      1.00000
    446       0.9975      1.00000
    447       1.0146      1.00000
    448       1.0490      1.00000
    449       1.1298      1.00000
    450       3.9905      0.00000
    451       4.1612      0.00000
    452       4.2959      0.00000
    453       4.3438      0.00000
    454       4.4870      0.00000
    455       4.4926      0.00000
```

The mean potential at the atoms differs from the perfect cell's so that −0.031 eV is added to each, and the perfect cell's highest filled level, 1.504 eV, is taken away. The shares are from VASP's projections on the atoms.

| Spin | Band | Level (eV) | Filling | Atoms spanned | Largest shares |
|---|---|---|---|---|---|
| up | 476 | 0.10 | 1.00 | 9.8 | Mn73 25%, Mn77 10%, Cl6 9% |
| up | 477 | 0.12 | 1.00 | 8.5 | Mn77 29%, Mn73 12%, Cl57 6% |
| up | 478 | 0.13 | 1.00 | 13.7 | Mn74 15%, Mn78 12%, Mn77 12% |
| up | 479 | 0.14 | 1.00 | 9 | Mn77 29%, Cl25 8%, Cl38 6% |
| up | 480 | 0.16 | 1.00 | 16 | Mn73 13%, Mn74 12%, Mn78 10% |
| up | 481 | 0.18 | 1.00 | 8.2 | Mn73 30%, Cl47 9%, Cl61 8% |
| up | 482 | 1.09 | 0.00 | 2.8 | Cu93 59%, Cl26 7%, Cl46 6% |
| up | 483 | 1.10 | 0.00 | 4.3 | Cu92 40%, Cu90 24%, Cu93 8% |
| up | 484 | 1.23 | 0.00 | 3.9 | Cu90 43%, Cu92 25%, Cl30 8% |
| down | 449 | −0.40 | 1.00 | 12.6 | Cl35 15%, Ni83 14%, Cl22 11% |
| down | 450 | 2.46 | 0.00 | 1.4 | Ni85 85%, Cl39 5% |

VASP's potentials at the atoms were these, in eV.

```
       1 -96.2096       2 -95.8389       3 -96.1477       4 -96.3681       5 -96.2179
       6 -95.7938       7 -96.5085       8 -95.9615       9 -95.8835      10 -96.2186
      11 -95.8380      12 -95.9908      13 -96.2080      14 -96.4902      15 -96.3328
      16 -96.1282      17 -96.0797      18 -96.1982      19 -95.8356      20 -96.1448
      21 -95.7619      22 -95.8803      23 -95.8860      24 -96.2552      25 -95.8583
      26 -96.3515      27 -96.1337      28 -95.8006      29 -96.1599      30 -96.2762
      31 -95.9954      32 -95.9369      33 -96.3250      34 -96.5676      35 -95.8106
      36 -95.8823      37 -96.3436      38 -95.8190      39 -96.2555      40 -96.3362
      41 -96.2651      42 -95.8130      43 -95.9533      44 -95.8543      45 -95.9251
      46 -96.3331      47 -95.8083      48 -95.9879      49 -96.2014      50 -96.1576
      51 -96.2131      52 -95.9267      53 -96.6623      54 -96.6365      55 -95.8514
      56 -96.2838      57 -95.7882      58 -95.9334      59 -95.8591      60 -96.3009
      61 -95.8078      62 -96.1595      63 -96.7257      64 -95.7625      65 -96.1226
      66 -96.2196      67 -95.9904      68 -96.1505      69 -96.1368      70 -96.0990
      71 -96.2187      72 -95.9177      73 -76.6401      74 -76.6689      75 -76.8179
      76 -77.0734      77 -76.6568      78 -76.6976      79 -77.0061      80 -76.9290
      81 -95.1852      82 -95.0059      83 -94.8165      84 -94.8744      85 -95.3790
      86 -94.9792      87 -94.9438      88 -94.8868      89 -74.5830      90 -74.7798
      91 -74.4127      92 -74.7569      93 -74.8353      94 -74.5467      95 -74.6780
      96 -74.4762      97 -41.6701      98 -41.8148      99 -41.8655     100 -41.3345
     101 -41.3439     102 -41.7818     103 -41.6701     104 -41.8777     105 -41.7130
     106 -41.3558     107 -41.3494     108 -41.5779     109 -42.2727
```

The point-charge model gives +0.867 eV for the images. Beyond 6.23 Å the 49 far atoms' potentials differ from the model's by −0.040 V, with a scatter of 0.079 V. So E_corr = 0.867 − (+2)(−0.040) = +0.946 eV.

E_defect − E_perfect = −944.2319 − (−929.3027) = −14.929 eV.

With the second sampling of k the same atoms gave this.

```
   1 F= -.94421646E+03 E0= -.94421646E+03  d E =-.924545E-14  mag=    32.0000
```

There the difference is −944.2165 − (−929.2889) = −14.928 eV. The error bar is √(0.002² + 0.159² + 0.007²), which is rounded to 0.16 eV.

Against the pure elements, with E_F = 0, E_f = −14.929 + (0.946) − (−8.558) + (+2)(1.508) = −2.41 ± 0.16 eV. It becomes −2.41 − (−3.79) = 1.38 eV when Cl-rich and −2.41 − (−1.82) = −0.59 eV when Cl-poor.

##### Charge +2, another start

VASP printed this energy after each step of the relaxation, in eV, and then these last iterations.

```
   1 F= -.93750839E+03 E0= -.93750711E+03  d E =-.256026E-02  mag=    32.0000
   1 F= -.94159847E+03 E0= -.94159690E+03  d E =-.941598E+03  mag=    32.0000
   2 F= -.94228073E+03 E0= -.94227913E+03  d E =-.942281E+03  mag=    32.0000
   3 F= -.94255003E+03 E0= -.94254940E+03  d E =-.942550E+03  mag=    32.0000
   4 F= -.94262839E+03 E0= -.94262832E+03  d E =-.942628E+03  mag=    32.0000
   5 F= -.94267541E+03 E0= -.94267538E+03  d E =-.942675E+03  mag=    32.0000
   6 F= -.94271688E+03 E0= -.94271687E+03  d E =-.942717E+03  mag=    32.0000
   7 F= -.94276054E+03 E0= -.94276054E+03  d E =-.942761E+03  mag=    32.0000
   8 F= -.94279851E+03 E0= -.94279851E+03  d E =-.942799E+03  mag=    32.0000
   9 F= -.94286636E+03 E0= -.94286636E+03  d E =-.942866E+03  mag=    32.0000
  10 F= -.94289474E+03 E0= -.94289474E+03  d E =-.942895E+03  mag=    32.0000
  11 F= -.94294750E+03 E0= -.94294750E+03  d E =-.942947E+03  mag=    32.0000
  12 F= -.94299526E+03 E0= -.94299526E+03  d E =-.942995E+03  mag=    32.0000
  13 F= -.94309480E+03 E0= -.94309480E+03  d E =-.943095E+03  mag=    32.0000
  14 F= -.94318218E+03 E0= -.94318218E+03  d E =-.943182E+03  mag=    32.0000
  15 F= -.94321680E+03 E0= -.94321680E+03  d E =-.943217E+03  mag=    32.0000
  16 F= -.94336392E+03 E0= -.94336392E+03  d E =-.943364E+03  mag=    32.0000
  17 F= -.94356715E+03 E0= -.94356715E+03  d E =-.943567E+03  mag=    32.0000
  18 F= -.94377660E+03 E0= -.94377660E+03  d E =-.943777E+03  mag=    32.0000
  19 F= -.94393356E+03 E0= -.94393356E+03  d E =-.943934E+03  mag=    32.0000
  20 F= -.94401900E+03 E0= -.94401900E+03  d E =-.944019E+03  mag=    32.0000
  21 F= -.94406980E+03 E0= -.94406980E+03  d E =-.944070E+03  mag=    32.0000
  22 F= -.94409431E+03 E0= -.94409431E+03  d E =-.944094E+03  mag=    32.0000
  23 F= -.94410814E+03 E0= -.94410814E+03  d E =-.944108E+03  mag=    32.0000
  24 F= -.94411712E+03 E0= -.94411712E+03  d E =-.944117E+03  mag=    32.0000
  25 F= -.94412172E+03 E0= -.94412172E+03  d E =-.944122E+03  mag=    32.0000
  26 F= -.94412649E+03 E0= -.94412649E+03  d E =-.944126E+03  mag=    32.0000
  27 F= -.94412853E+03 E0= -.94412853E+03  d E =-.944129E+03  mag=    32.0000
  28 F= -.94413036E+03 E0= -.94413036E+03  d E =-.944130E+03  mag=    32.0000
  29 F= -.94413364E+03 E0= -.94413364E+03  d E =-.944134E+03  mag=    32.0000
  30 F= -.94413453E+03 E0= -.94413453E+03  d E =-.944135E+03  mag=    32.0000
  31 F= -.94413550E+03 E0= -.94413550E+03  d E =-.944136E+03  mag=    32.0000
  32 F= -.94413782E+03 E0= -.94413782E+03  d E =-.944138E+03  mag=    32.0000
  33 F= -.94414114E+03 E0= -.94414114E+03  d E =-.944141E+03  mag=    32.0000
  34 F= -.94414275E+03 E0= -.94414275E+03  d E =-.944143E+03  mag=    32.0000
   1 F= -.94414473E+03 E0= -.94414473E+03  d E =-.519973E-12  mag=    32.0000
   1 F= -.94413701E+03 E0= -.94413701E+03  d E =-.602297E-13  mag=    32.0000
   1 F= -.94414493E+03 E0= -.94414493E+03  d E =-.276870E-16  mag=    32.0000
   1 F= -.94161253E+03 E0= -.94161253E+03  d E =-.461774E-22  mag=    32.0000
   1 F= -.94159937E+03 E0= -.94159937E+03  d E =-.689732E-23  mag=    32.0000
   1 F= -.94165248E+03 E0= -.94165248E+03  d E =-.186512E-18  mag=    32.0000
   1 F= -.94165737E+03 E0= -.94165737E+03  d E =-.588892E-30  mag=    32.0000
   1 F= -.94414449E+03 E0= -.94414449E+03  d E =-.814769E-20  mag=    32.0000
   1 F= -.94414462E+03 E0= -.94414462E+03  d E =-.944145E+03  mag=    32.0000
   2 F= -.94414349E+03 E0= -.94414349E+03  d E =-.944143E+03  mag=    32.0000
   3 F= -.94413902E+03 E0= -.94413902E+03  d E =-.944139E+03  mag=    32.0000
   4 F= -.94373506E+03 E0= -.94373506E+03  d E =-.943735E+03  mag=    32.0000
   5 F= -.94411867E+03 E0= -.94411867E+03  d E =-.944119E+03  mag=    32.0000
   6 F= -.94413609E+03 E0= -.94413609E+03  d E =-.944136E+03  mag=    32.0000
   7 F= -.94413832E+03 E0= -.94413832E+03  d E =-.944138E+03  mag=    32.0000
   8 F= -.94409105E+03 E0= -.94409105E+03  d E =-.944091E+03  mag=    32.0000
   9 F= -.94413713E+03 E0= -.94413713E+03  d E =-.944137E+03  mag=    32.0000
  10 F= -.94414234E+03 E0= -.94414234E+03  d E =-.944142E+03  mag=    32.0000
  11 F= -.94412484E+03 E0= -.94412484E+03  d E =-.944125E+03  mag=    32.0000
  12 F= -.94413618E+03 E0= -.94413618E+03  d E =-.944136E+03  mag=    32.0000
   1 F= -.94413722E+03 E0= -.94413722E+03  d E =-.106547E-12  mag=    32.0000

       N       E                     dE             d eps       ncg     rms          rms(c)
DAV:   1    -0.944137222175E+03   -0.94414E+03   -0.14688E-05  1016   0.496E-02    0.708E-03
DAV:   2    -0.944137223972E+03   -0.17969E-05   -0.17713E-05  1016   0.954E-03    0.869E-03
DAV:   3    -0.944137224359E+03   -0.38686E-06   -0.43378E-06  1016   0.609E-03
   1 F= -.94413722E+03 E0= -.94413722E+03  d E =-.106547E-12  mag=    32.0000

  free  energy   TOTEN  =      -944.13722436 eV
  energy  without entropy=     -944.13722436  energy(sigma->0) =     -944.13722436
```

At this charge every ion could keep its nominal one. It started from PET-MAD's structure, slightly shaken. In 56 steps F fell by 6.63 eV, E0 ended at −944.1372 eV, and the largest force ended at 0.107 eV/Å. The cell's moment is 32.00 μB, against 32.00 without the defect. The last 14 of those steps, a run of their own, and the second sampling of k took 71 min of wall time on 16 CPU cores.

Its atoms are Cl 1 to 72, Mn 73 to 80, Ni 81 to 88, Cu 89 to 96 and Zn 97 to 109. These are the relaxed atoms nearest to the defect, and any others that moved far, with the moments that VASP found in their spheres.

| Atom | From the defect (Å) | Offset x, y, z (Å) | Moved (Å) | Moment (μB) |
|---|---|---|---|---|
| Zn109 (the defect's) | 0.00 | 0.00 0.00 0.00 |  | 0.01 |
| Cl26 | 2.35 | −1.11 −0.64 −1.98 | 0.21 | −0.08 |
| Cl57 | 2.41 | 0.83 −2.22 0.46 | 0.16 | 0.02 |
| Cl30 | 2.42 | 1.95 0.73 −1.22 | 0.12 | −0.11 |
| Cl25 | 2.42 | 0.85 0.82 2.11 | 0.12 | 0.05 |
| Cl71 | 2.49 | −1.11 2.18 −0.46 | 0.09 | −0.10 |
| Cl64 | 2.59 | −2.14 −0.75 1.26 | 0.07 | 0.03 |
| Cu95 | 3.50 | −1.97 1.44 −2.51 | 0.04 | −0.63 |
| Cu90 | 3.60 | 1.23 −0.03 −3.38 | 0.10 | −0.63 |
| Mn77 | 3.63 | 1.97 −1.47 2.67 | 0.21 | 4.58 |
| Cu92 | 3.71 | 1.29 2.99 −1.78 | 0.20 | −0.63 |
| Mn78 | 3.74 | −1.26 0.11 3.51 | 0.18 | 4.58 |
| Zn107 | 3.76 | −1.25 −3.08 1.74 | 0.16 | 0.00 |
| Cl29 | 4.12 | 1.98 −2.12 −2.92 | 0.03 | −0.09 |

VASP's levels round the last filled one were these, in eV.

```
 spin component 1
 k-point     1 :       0.2300   -0.2300    0.5000
  band No.  band energies     occupation
    476       1.5794      1.00000
    477       1.6041      1.00000
    478       1.6214      1.00000
    479       1.6325      1.00000
    480       1.6578      1.00000
    481       1.7025      1.00000
    482       2.5920      0.00000
    483       2.6589      0.00000
    484       2.7524      0.00000
    485       2.7855      0.00000
    486       2.8735      0.00000
    487       2.9728      0.00000
 spin component 2
 k-point     1 :       0.2300   -0.2300    0.5000
  band No.  band energies     occupation
    444       0.8532      1.00000
    445       0.8822      1.00000
    446       0.8983      1.00000
    447       0.9241      1.00000
    448       0.9651      1.00000
    449       1.0476      1.00000
    450       4.0237      0.00000
    451       4.3020      0.00000
    452       4.4759      0.00000
    453       4.4866      0.00000
    454       4.5970      0.00000
    455       4.6033      0.00000
```

The mean potential at the atoms differs from the perfect cell's so that −0.031 eV is added to each, and the perfect cell's highest filled level, 1.504 eV, is taken away. The shares are from VASP's projections on the atoms.

| Spin | Band | Level (eV) | Filling | Atoms spanned | Largest shares |
|---|---|---|---|---|---|
| up | 480 | 0.12 | 1.00 | 9.3 | Mn76 26%, Mn75 10%, Cl15 9% |
| up | 481 | 0.17 | 1.00 | 4.8 | Mn80 41%, Cl51 14%, Cl48 12% |
| up | 482 | 1.06 | 0.00 | 2.5 | Cu92 62%, Cu90 9%, Cl34 8% |
| up | 483 | 1.12 | 0.00 | 3.4 | Cu93 49%, Cu95 22%, Cl63 7% |
| up | 484 | 1.22 | 0.00 | 2.7 | Cu90 59%, Cu92 8%, Cl29 7% |
| up | 485 | 1.25 | 0.00 | 3.5 | Cu95 47%, Cu93 21%, Cl63 8% |
| down | 449 | −0.49 | 1.00 | 15.6 | Cl62 10%, Cl35 10%, Cl27 9% |
| down | 450 | 2.49 | 0.00 | 1.4 | Ni82 86%, Cl12 5%, Zn109 3% |

VASP's potentials at the atoms were these, in eV.

```
       1 -95.8990       2 -96.2367       3 -95.9172       4 -95.8816       5 -95.8969
       6 -96.0587       7 -96.2933       8 -96.0775       9 -96.0169      10 -96.0926
      11 -96.1675      12 -95.9648      13 -95.8066      14 -95.8062      15 -95.8207
      16 -95.9860      17 -95.8012      18 -95.8213      19 -96.1724      20 -95.8540
      21 -96.1400      22 -96.1280      23 -96.1320      24 -96.0268      25 -96.7152
      26 -96.5316      27 -96.2555      28 -96.0752      29 -95.9904      30 -96.7637
      31 -96.1622      32 -96.4920      33 -96.3991      34 -96.3819      35 -95.9577
      36 -96.1295      37 -95.9139      38 -96.2540      39 -95.9413      40 -95.8670
      41 -95.8864      42 -96.2631      43 -95.8706      44 -95.9119      45 -95.9701
      46 -95.7827      47 -96.0665      48 -95.8436      49 -95.8159      50 -95.8340
      51 -95.7890      52 -95.8411      53 -95.8243      54 -95.8364      55 -96.2098
      56 -95.9437      57 -96.5781      58 -96.3074      59 -96.3618      60 -96.1477
      61 -96.0389      62 -96.1044      63 -96.2599      64 -96.5801      65 -96.1084
      66 -96.1839      67 -96.0924      68 -96.3786      69 -96.3217      70 -96.1730
      71 -96.6131      72 -96.3414      73 -77.0641      74 -76.8716      75 -76.7191
      76 -76.6960      77 -77.1378      78 -77.0486      79 -76.7502      80 -76.6560
      81 -94.8757      82 -95.2581      83 -95.0576      84 -95.1790      85 -94.8915
      86 -95.0120      87 -95.2897      88 -95.1714      89 -74.4932      90 -74.7448
      91 -74.5312      92 -74.8494      93 -74.7466      94 -74.4893      95 -74.7433
      96 -74.5983      97 -41.4048      98 -41.3469      99 -41.3619     100 -41.6352
     101 -41.6647     102 -41.4687     103 -41.3653     104 -41.3594     105 -41.3559
     106 -41.8610     107 -41.8519     108 -41.3634     109 -42.3237
```

The point-charge model gives +0.867 eV for the images. Beyond 6.23 Å the 48 far atoms' potentials differ from the model's by −0.047 V, with a scatter of 0.076 V. So E_corr = 0.867 − (+2)(−0.047) = +0.961 eV.

E_defect − E_perfect = −944.1372 − (−929.3027) = −14.834 eV.

With the second sampling of k the same atoms gave this.

```
   1 F= -.94412318E+03 E0= -.94412318E+03  d E =-.457926E-17  mag=    32.0000
```

There the difference is −944.1232 − (−929.2889) = −14.834 eV. The error bar is √(0.000² + 0.152² + 0.013²), which is rounded to 0.15 eV.

Against the pure elements, with E_F = 0, E_f = −14.834 + (0.961) − (−8.558) + (+2)(1.508) = −2.30 ± 0.15 eV. It becomes −2.30 − (−3.79) = 1.49 eV when Cl-rich and −2.30 − (−1.82) = −0.48 eV when Cl-poor. The first start shown for this charge has a formation energy lower by 0.109 eV, and that one counts.

##### Charge +1

VASP printed this energy after each step of the relaxation, in eV, and then these last iterations.

```
   1 F= -.93661474E+03 E0= -.93661035E+03  d E =-.877258E-02  mag=    35.0008
   1 F= -.93872570E+03 E0= -.93872062E+03  d E =-.938726E+03  mag=    41.2903
   1 F= -.94028098E+03 E0= -.94027759E+03  d E =-.678141E-02  mag=    33.0000
   1 F= -.94050302E+03 E0= -.94050037E+03  d E =-.530633E-02  mag=    32.9984
   1 F= -.94059092E+03 E0= -.94058940E+03  d E =-.303277E-02  mag=    33.0000
   1 F= -.94062591E+03 E0= -.94062452E+03  d E =-.278458E-02  mag=    33.0000
   1 F= -.94065156E+03 E0= -.94065080E+03  d E =-.152161E-02  mag=    33.0000
   1 F= -.94067063E+03 E0= -.94067044E+03  d E =-.378212E-03  mag=    33.0000
   1 F= -.94071172E+03 E0= -.94071172E+03  d E =-.254286E-07  mag=    33.0000
   1 F= -.94070954E+03 E0= -.94070954E+03  d E =-.304558E-14  mag=    33.0000
   1 F= -.94071003E+03 E0= -.94071003E+03  d E =-.628737E-14  mag=    33.0019
   1 F= -.94080623E+03 E0= -.94080623E+03  d E =-.940806E+03  mag=    33.0000
   2 F= -.94084640E+03 E0= -.94084640E+03  d E =-.940846E+03  mag=    33.0000
   3 F= -.94085926E+03 E0= -.94085926E+03  d E =-.940859E+03  mag=    33.0000
   4 F= -.94087010E+03 E0= -.94087010E+03  d E =-.940870E+03  mag=    33.0000
   5 F= -.94087871E+03 E0= -.94087871E+03  d E =-.940879E+03  mag=    33.0000
   6 F= -.94080189E+03 E0= -.94080189E+03  d E =-.940802E+03  mag=    33.0000
   7 F= -.94088883E+03 E0= -.94088883E+03  d E =-.940889E+03  mag=    33.0000
   8 F= -.94089565E+03 E0= -.94089565E+03  d E =-.940896E+03  mag=    33.0000
   9 F= -.94085299E+03 E0= -.94085299E+03  d E =-.940853E+03  mag=    33.0000
  10 F= -.94090241E+03 E0= -.94090241E+03  d E =-.940902E+03  mag=    33.0000
  11 F= -.94090498E+03 E0= -.94090498E+03  d E =-.940905E+03  mag=    33.0000
  12 F= -.94090679E+03 E0= -.94090679E+03  d E =-.940907E+03  mag=    33.0000
  13 F= -.94091227E+03 E0= -.94091227E+03  d E =-.940912E+03  mag=    33.0000
  14 F= -.94091740E+03 E0= -.94091740E+03  d E =-.940917E+03  mag=    33.0000
  15 F= -.94092356E+03 E0= -.94092356E+03  d E =-.940924E+03  mag=    33.0000
  16 F= -.94092430E+03 E0= -.94092430E+03  d E =-.940924E+03  mag=    33.0000
  17 F= -.94092861E+03 E0= -.94092861E+03  d E =-.940929E+03  mag=    33.0000
  18 F= -.94092742E+03 E0= -.94092742E+03  d E =-.940927E+03  mag=    33.0000
  19 F= -.94093373E+03 E0= -.94093373E+03  d E =-.940934E+03  mag=    33.0000
  20 F= -.94093464E+03 E0= -.94093464E+03  d E =-.940935E+03  mag=    33.0000
  21 F= -.94093678E+03 E0= -.94093678E+03  d E =-.940937E+03  mag=    33.0000
  22 F= -.94093743E+03 E0= -.94093743E+03  d E =-.940937E+03  mag=    33.0000
  23 F= -.94093457E+03 E0= -.94093457E+03  d E =-.940935E+03  mag=    33.0000
  24 F= -.94093926E+03 E0= -.94093926E+03  d E =-.940939E+03  mag=    33.0000
  25 F= -.94093975E+03 E0= -.94093975E+03  d E =-.940940E+03  mag=    33.0000
  26 F= -.94094158E+03 E0= -.94094158E+03  d E =-.940942E+03  mag=    33.0000
  27 F= -.94094345E+03 E0= -.94094345E+03  d E =-.940943E+03  mag=    33.0000
  28 F= -.94093935E+03 E0= -.94093935E+03  d E =-.940939E+03  mag=    33.0000
  29 F= -.94095292E+03 E0= -.94095292E+03  d E =-.940953E+03  mag=    33.0000
  30 F= -.94097570E+03 E0= -.94097570E+03  d E =-.940976E+03  mag=    33.0000
  31 F= -.94100832E+03 E0= -.94100832E+03  d E =-.941008E+03  mag=    33.0000
  32 F= -.94102507E+03 E0= -.94102507E+03  d E =-.941025E+03  mag=    33.0000
  33 F= -.94106077E+03 E0= -.94106077E+03  d E =-.941061E+03  mag=    33.0000
  34 F= -.94108040E+03 E0= -.94108040E+03  d E =-.941080E+03  mag=    33.0000
  35 F= -.94109895E+03 E0= -.94109895E+03  d E =-.941099E+03  mag=    33.0000
  36 F= -.94110871E+03 E0= -.94110871E+03  d E =-.941109E+03  mag=    33.0000
  37 F= -.94111379E+03 E0= -.94111379E+03  d E =-.941114E+03  mag=    33.0000
  38 F= -.94111726E+03 E0= -.94111726E+03  d E =-.941117E+03  mag=    33.0000
  39 F= -.94111901E+03 E0= -.94111901E+03  d E =-.941119E+03  mag=    33.0000
   1 F= -.94112106E+03 E0= -.94112106E+03  d E =-.406238E-15  mag=    33.0000
   1 F= -.94109351E+03 E0= -.94109351E+03  d E =-.548271E-13  mag=    33.0000
   1 F= -.94112365E+03 E0= -.94112365E+03  d E =-.117177E-22  mag=    33.0000

       N       E                     dE             d eps       ncg     rms          rms(c)
...
DAV:   9    -0.941132789026E+03    0.75344E-03   -0.84692E-02  2768   0.858E-01    0.987E-01
DAV:  10    -0.941130488822E+03    0.23002E-02   -0.18803E-02  3288   0.437E-01    0.764E-01
DAV:  11    -0.941128618372E+03    0.18705E-02   -0.13555E-03  1824   0.250E-01    0.616E-01
DAV:  12    -0.941123100020E+03    0.55184E-02   -0.12309E-02  2832   0.652E-01    0.260E-01
DAV:  13    -0.941123780692E+03   -0.68067E-03   -0.14328E-02  2640   0.232E-01    0.231E-01
DAV:  14    -0.941123647026E+03    0.13367E-03   -0.90776E-04  1520   0.110E-01
   1 F= -.94112365E+03 E0= -.94112365E+03  d E =-.117177E-22  mag=    33.0000

  free  energy   TOTEN  =      -941.12364703 eV
  energy  without entropy=     -941.12364703  energy(sigma->0) =     -941.12364703
```

It has 1 electron more than the nominal charges would give. It started from PET-MAD's structure, with the bonds round one or two ions bent to hold the extra charge, slightly shaken. In 53 steps F fell by 4.51 eV, E0 ended at −941.1236 eV, and the largest force ended at 0.081 eV/Å. The cell's moment is 33.00 μB, against 32.00 without the defect. The last 43 of those steps, a run of their own, and the second sampling of k took 183 min of wall time on 16 CPU cores.

Its atoms are Cl 1 to 72, Mn 73 to 80, Ni 81 to 88, Cu 89 to 96 and Zn 97 to 109. These are the relaxed atoms nearest to the defect, and any others that moved far, with the moments that VASP found in their spheres.

| Atom | From the defect (Å) | Offset x, y, z (Å) | Moved (Å) | Moment (μB) |
|---|---|---|---|---|
| Zn109 (the defect's) | 0.00 | 0.00 0.00 0.00 |  | 0.00 |
| Cl26 | 2.12 | −0.28 −1.87 −0.97 | 0.50 | −0.04 |
| Cl71 | 2.12 | −0.20 1.82 1.08 | 0.55 | −0.03 |
| Cl30 | 2.55 | 2.55 0.05 −0.09 | 0.31 | −0.12 |
| Cl64 | 3.00 | −1.24 −1.38 2.36 | 0.09 | 0.03 |
| Cl34 | 3.06 | 1.14 1.40 −2.47 | 0.16 | −0.15 |
| Cu90 | 3.21 | 2.14 −0.74 −2.27 | 0.12 | −0.59 |
| Cu92 | 3.24 | 2.14 2.36 −0.60 | 0.17 | −0.58 |
| Cl66 | 3.27 | −3.25 0.15 −0.25 | 0.16 | −0.16 |
| Cu95 | 3.79 | −0.97 1.80 −3.20 | 2.08 | −0.15 |
| Cl57 | 3.80 | 1.76 −2.96 1.60 | 0.08 | 0.02 |
| Cl25 | 3.85 | 1.85 0.23 3.37 | 0.05 | 0.08 |
| Cu93 | 4.02 | −1.04 −2.24 −3.18 | 0.18 | −0.61 |
| Ni87 | 4.03 | −1.12 3.86 0.25 | 0.17 | −1.67 |
| Cl67 | 4.14 | −2.02 3.16 −1.77 | 0.31 | −0.06 |

VASP's levels round the last filled one were these, in eV.

```
 spin component 1
 k-point     1 :       0.2300   -0.2300    0.5000
  band No.  band energies     occupation
    477       1.6165      1.00000
    478       1.6277      1.00000
    479       1.6478      1.00000
    480       1.6607      1.00000
    481       1.7910      1.00000
    482       1.8659      1.00000
    483       2.4980      0.00000
    484       2.6634      0.00000
    485       2.8042      0.00000
    486       2.8659      0.00000
    487       2.9994      0.00000
    488       3.0022      0.00000
 spin component 2
 k-point     1 :       0.2300   -0.2300    0.5000
  band No.  band energies     occupation
    444       1.0530      1.00000
    445       1.1013      1.00000
    446       1.1900      1.00000
    447       1.3874      1.00000
    448       1.6261      1.00000
    449       1.7067      1.00000
    450       4.2964      0.00000
    451       4.3422      0.00000
    452       4.3723      0.00000
    453       4.4439      0.00000
    454       4.4510      0.00000
    455       4.4624      0.00000
```

The mean potential at the atoms differs from the perfect cell's so that −0.073 eV is added to each, and the perfect cell's highest filled level, 1.504 eV, is taken away. The shares are from VASP's projections on the atoms.

| Spin | Band | Level (eV) | Filling | Atoms spanned | Largest shares |
|---|---|---|---|---|---|
| up | 481 | 0.21 | 1.00 | 2.3 | Cu95 65%, Cl63 9%, Cl67 9% |
| up | 482 | 0.29 | 1.00 | 2.7 | Cu95 59%, Cl67 9%, Cl63 8% |
| up | 483 | 0.92 | 0.00 | 3.5 | Cu92 50%, Cu90 14%, Cu95 8% |
| up | 484 | 1.09 | 0.00 | 4.2 | Cu90 45%, Cu92 12%, Cu93 12% |
| up | 485 | 1.23 | 0.00 | 3.1 | Cu93 55%, Cu90 8%, Cl63 7% |
| down | 449 | 0.13 | 1.00 | 2.3 | Cu95 64%, Cl67 12%, Cl63 7% |
| down | 450 | 2.72 | 0.00 | 1.3 | Ni85 87%, Cl41 3%, Cl39 3% |

VASP's potentials at the atoms were these, in eV.

```
       1 -96.1368       2 -96.0339       3 -96.0977       4 -96.1382       5 -96.1305
       6 -95.9238       7 -96.1266       8 -95.9691       9 -95.9301      10 -96.2034
      11 -95.9358      12 -95.9633      13 -95.9679      14 -96.0214      15 -96.0957
      16 -95.9580      17 -95.9697      18 -96.0618      19 -96.0410      20 -96.0196
      21 -95.9581      22 -96.0335      23 -96.0527      24 -96.1498      25 -96.0160
      26 -96.5049      27 -96.3266      28 -95.9284      29 -96.0237      30 -96.6571
      31 -96.2076      32 -96.4033      33 -96.3478      34 -96.9615      35 -95.9179
      36 -96.0364      37 -96.1817      38 -95.9519      39 -96.0634      40 -96.1450
      41 -96.1375      42 -95.9514      43 -95.8586      44 -95.9213      45 -95.9690
      46 -96.1431      47 -95.9715      48 -95.9204      49 -96.0205      50 -96.0378
      51 -96.0043      52 -95.9047      53 -95.9857      54 -96.5229      55 -96.0000
      56 -96.1191      57 -96.0636      58 -96.0536      59 -96.0022      60 -96.2582
      61 -95.9318      62 -96.1016      63 -95.9790      64 -96.1889      65 -95.8185
      66 -95.8645      67 -95.7121      68 -96.2367      69 -96.1879      70 -96.1444
      71 -96.5121      72 -96.1215      73 -76.8605      74 -76.7705      75 -76.7786
      76 -76.8303      77 -76.7899      78 -76.8480      79 -76.7916      80 -76.8060
      81 -95.0936      82 -95.0408      83 -94.9908      84 -95.0718      85 -95.1714
      86 -94.9992      87 -95.0824      88 -94.9954      89 -74.5957      90 -74.6378
      91 -74.5387      92 -74.5825      93 -74.5001      94 -74.3902      95 -71.8172
      96 -74.4705      97 -41.6072      98 -41.5689      99 -41.6795     100 -41.5077
     101 -41.5076     102 -41.5888     103 -41.5672     104 -41.6471     105 -41.5977
     106 -41.5164     107 -41.5808     108 -41.4801     109 -42.4638
```

The point-charge model gives +0.217 eV for the images. Beyond 6.23 Å the 60 far atoms' potentials differ from the model's by −0.020 V, with a scatter of 0.065 V. So E_corr = 0.217 − (+1)(−0.020) = +0.237 eV.

E_defect − E_perfect = −941.1236 − (−929.3027) = −11.821 eV.

With the second sampling of k the same atoms gave this.

```
   1 F= -.94110931E+03 E0= -.94110931E+03  d E =-.922609E-16  mag=    32.9999
```

There the difference is −941.1093 − (−929.2889) = −11.820 eV. The error bar is √(0.000² + 0.065² + 0.005²), which is rounded to 0.07 eV.

Against the pure elements, with E_F = 0, E_f = −11.821 + (0.237) − (−8.558) + (+1)(1.508) = −1.52 ± 0.07 eV. It becomes −1.52 − (−3.79) = 2.27 eV when Cl-rich and −1.52 − (−1.82) = 0.30 eV when Cl-poor.

##### Charge 0

VASP printed this energy after each step of the relaxation, in eV, and then these last iterations.

```
   1 F= -.93450457E+03 E0= -.93450457E+03  d E =-.129398E-22  mag=    35.9914
   1 F= -.93752023E+03 E0= -.93752023E+03  d E =-.201906E-27  mag=    38.0004
   1 F= -.93812042E+03 E0= -.93812042E+03  d E =-.101953E-17  mag=    34.0000
   1 F= -.93829037E+03 E0= -.93829037E+03  d E =-.232439E-36  mag=    34.0000
   1 F= -.93834347E+03 E0= -.93834347E+03  d E =-.793969E-29  mag=    34.0000
   1 F= -.93837105E+03 E0= -.93837105E+03  d E =-.194898E-21  mag=    33.9994
   1 F= -.93838817E+03 E0= -.93838817E+03  d E =-.142212E-19  mag=    34.0000
   1 F= -.93839659E+03 E0= -.93839659E+03  d E =-.212424E-27  mag=    34.0000
   1 F= -.93839744E+03 E0= -.93839744E+03  d E =-.368821E-18  mag=    34.0000
   1 F= -.93840461E+03 E0= -.93840461E+03  d E =-.150842E-14  mag=    34.0000
   1 F= -.93834654E+03 E0= -.93834654E+03  d E =-.560894E-30  mag=    34.0002
   1 F= -.93840744E+03 E0= -.93840744E+03  d E =-.152299E-23  mag=    34.0014
   1 F= -.93840996E+03 E0= -.93840996E+03  d E =-.945904E-23  mag=    34.0000

       N       E                     dE             d eps       ncg     rms          rms(c)
...
DAV:  10    -0.938411703834E+03    0.14374E-02   -0.34855E-02  2696   0.507E-01    0.577E-01
DAV:  11    -0.938411910480E+03   -0.20665E-03   -0.13218E-02  2664   0.249E-01    0.365E-01
DAV:  12    -0.938411129481E+03    0.78100E-03   -0.36672E-04  1160   0.233E-01    0.283E-01
DAV:  13    -0.938409483697E+03    0.16458E-02   -0.46777E-03  2296   0.836E-01    0.148E-01
DAV:  14    -0.938409954747E+03   -0.47105E-03   -0.73286E-03  2544   0.165E-01    0.205E-01
DAV:  15    -0.938409958297E+03   -0.35496E-05   -0.87414E-04  1344   0.201E-01
   1 F= -.93840996E+03 E0= -.93840996E+03  d E =-.945904E-23  mag=    34.0000

  free  energy   TOTEN  =      -938.40995830 eV
  energy  without entropy=     -938.40995830  energy(sigma->0) =     -938.40995830
```

It has 2 electrons more than the nominal charges would give. It started from PET-MAD's structure, with the bonds round one or two ions bent to hold the extra charge, slightly shaken. In 13 steps F fell by 3.91 eV, E0 ended at −938.4100 eV, and the largest force ended at 0.059 eV/Å. The cell's moment is 34.00 μB, against 32.00 without the defect. The relaxation and the second sampling of k took 306 min of wall time on 16 CPU cores.

Its atoms are Cl 1 to 72, Mn 73 to 80, Ni 81 to 88, Cu 89 to 96 and Zn 97 to 109. These are the relaxed atoms nearest to the defect, and any others that moved far, with the moments that VASP found in their spheres.

| Atom | From the defect (Å) | Offset x, y, z (Å) | Moved (Å) | Moment (μB) |
|---|---|---|---|---|
| Zn109 (the defect's) | 0.00 | 0.00 0.00 0.00 |  | 0.00 |
| Cl26 | 2.18 | −1.05 −1.88 −0.37 | 0.37 | −0.05 |
| Cl71 | 2.25 | −0.96 1.45 1.42 | 0.27 | −0.04 |
| Cl30 | 2.28 | 2.20 0.05 0.61 | 0.26 | −0.06 |
| Cl34 | 2.36 | 0.55 1.25 −1.93 | 0.10 | −0.08 |
| Cu92 | 2.77 | 1.57 2.28 −0.03 | 0.31 | −0.46 |
| Cu90 | 2.90 | 1.56 −0.79 −2.31 | 0.71 | −0.21 |
| Cu95 | 2.99 | −2.61 0.81 −1.21 | 0.95 | −0.08 |
| Cl29 | 3.86 | 2.21 −2.87 −1.35 | 0.18 | −0.02 |
| Cu93 | 3.90 | −1.66 −2.40 −2.59 | 0.17 | −0.60 |
| Cl64 | 3.91 | −1.97 −1.60 2.97 | 0.04 | 0.04 |
| Cl57 | 3.94 | 1.07 −3.13 2.14 | 0.07 | 0.02 |
| Cl63 | 3.95 | −2.48 −0.35 −3.05 | 0.27 | −0.10 |
| Cl66 | 4.06 | −4.04 −0.04 0.38 | 0.04 | −0.16 |
| Cl67 | 4.17 | −2.62 3.01 −1.24 | 0.31 | −0.06 |
| Cl7 | 4.36 | 0.39 −1.77 −3.96 | 0.38 | −0.04 |

These pairs are much closer than any of their kind in the perfect crystal: Cu–Zn at 2.77 Å.

VASP's levels round the last filled one were these, in eV.

```
 spin component 1
 k-point     1 :       0.2300   -0.2300    0.5000
  band No.  band energies     occupation
    478       1.5584      1.00000
    479       1.5711      1.00000
    480       1.6238      1.00000
    481       1.9669      1.00000
    482       2.1062      1.00000
    483       2.4348      1.00000
    484       2.7509      0.00000
    485       2.7657      0.00000
    486       2.8394      0.00000
    487       2.9322      0.00000
    488       2.9570      0.00000
    489       2.9931      0.00000
 spin component 2
 k-point     1 :       0.2300   -0.2300    0.5000
  band No.  band energies     occupation
    444       1.3205      1.00000
    445       1.3834      1.00000
    446       1.4603      1.00000
    447       1.6764      1.00000
    448       1.8819      1.00000
    449       1.9254      1.00000
    450       4.3497      0.00000
    451       4.3521      0.00000
    452       4.3667      0.00000
    453       4.3744      0.00000
    454       4.3911      0.00000
    455       4.4023      0.00000
```

The mean potential at the atoms differs from the perfect cell's so that −0.100 eV is added to each, and the perfect cell's highest filled level, 1.504 eV, is taken away. The shares are from VASP's projections on the atoms.

| Spin | Band | Level (eV) | Filling | Atoms spanned | Largest shares |
|---|---|---|---|---|---|
| up | 481 | 0.36 | 1.00 | 2.1 | Cu95 69%, Cl63 10%, Cl67 6% |
| up | 482 | 0.50 | 1.00 | 2.1 | Cu95 67%, Cl67 9%, Cl66 6% |
| up | 483 | 0.83 | 1.00 | 3 | Cu90 54%, Cu92 20%, Cl29 6% |
| up | 484 | 1.15 | 0.00 | 3.1 | Cu96 55%, Cl66 7%, Cu92 6% |
| up | 485 | 1.16 | 0.00 | 4.5 | Cu92 42%, Cu90 16%, Cu96 8% |
| up | 486 | 1.24 | 0.00 | 2.3 | Cu89 65%, Cl62 8%, Cl27 7% |
| down | 448 | 0.28 | 1.00 | 2.2 | Cu95 65%, Cl67 12%, Cl63 7% |
| down | 449 | 0.32 | 1.00 | 2 | Cu95 69%, Cl63 9%, Cl67 8% |
| down | 450 | 2.75 | 0.00 | 2.5 | Ni82 60%, Ni86 16%, Ni81 10% |

E_defect − E_perfect = −938.4100 − (−929.3027) = −9.107 eV.

With the second sampling of k the same atoms gave this.

```
   1 F= -.93839532E+03 E0= -.93839532E+03  d E =-.135094E-18  mag=    34.0002
```

There the difference is −938.3953 − (−929.2889) = −9.106 eV. The error bar is √(0.001² + 0.001²), which is rounded to 0.01 eV.

Against the pure elements, with E_F = 0, E_f = −9.107 − (−8.558) = −0.55 ± 0.01 eV. It becomes −0.55 − (−3.79) = 3.24 eV when Cl-rich and −0.55 − (−1.82) = 1.27 eV when Cl-poor.

##### Charge 0, another start, from void 4

VASP printed this energy after each step of the relaxation, in eV, and then these last iterations.

```
   1 F= -.93767117E+03 E0= -.93766540E+03  d E =-.115308E-01  mag=    34.0000
   1 F= -.93835979E+03 E0= -.93835447E+03  d E =-.938360E+03  mag=    34.0000
   2 F= -.93838719E+03 E0= -.93838229E+03  d E =-.938387E+03  mag=    34.0000
   3 F= -.93838525E+03 E0= -.93838094E+03  d E =-.938385E+03  mag=    34.0000
   4 F= -.93813130E+03 E0= -.93812808E+03  d E =-.938131E+03  mag=    34.0000
   5 F= -.93839168E+03 E0= -.93838835E+03  d E =-.938392E+03  mag=    34.0000
   6 F= -.93842529E+03 E0= -.93842224E+03  d E =-.938425E+03  mag=    34.0000
   7 F= -.93807413E+03 E0= -.93807123E+03  d E =-.938074E+03  mag=    34.0000
   8 F= -.93848923E+03 E0= -.93848624E+03  d E =-.938489E+03  mag=    34.0000
   9 F= -.93849032E+03 E0= -.93848718E+03  d E =-.938490E+03  mag=    34.0000
  10 F= -.93792760E+03 E0= -.93792481E+03  d E =-.937928E+03  mag=    34.0000
  11 F= -.93844375E+03 E0= -.93844101E+03  d E =-.938444E+03  mag=    34.0000
  12 F= -.93849071E+03 E0= -.93848773E+03  d E =-.938491E+03  mag=    34.0000
  13 F= -.93842819E+03 E0= -.93842628E+03  d E =-.938428E+03  mag=    34.0000
  14 F= -.93850112E+03 E0= -.93849858E+03  d E =-.938501E+03  mag=    34.0000
  15 F= -.93852410E+03 E0= -.93852220E+03  d E =-.938524E+03  mag=    34.0000
  16 F= -.93842098E+03 E0= -.93842051E+03  d E =-.938421E+03  mag=    34.0000
  17 F= -.93851979E+03 E0= -.93851854E+03  d E =-.938520E+03  mag=    34.0000
  18 F= -.93852755E+03 E0= -.93852652E+03  d E =-.938528E+03  mag=    34.0000
  19 F= -.93852411E+03 E0= -.93852370E+03  d E =-.938524E+03  mag=    34.0000
  20 F= -.93784196E+03 E0= -.93784191E+03  d E =-.937842E+03  mag=    34.0000
  21 F= -.93849436E+03 E0= -.93849423E+03  d E =-.938494E+03  mag=    34.0000
  22 F= -.93852846E+03 E0= -.93852829E+03  d E =-.938528E+03  mag=    34.0000
   1 F= -.93853095E+03 E0= -.93853076E+03  d E =-.377842E-03  mag=    34.0000
   1 F= -.93851718E+03 E0= -.93851716E+03  d E =-.450122E-04  mag=    34.0000
   1 F= -.93851735E+03 E0= -.93851731E+03  d E =-.750123E-04  mag=    34.0016
   1 F= -.93856943E+03 E0= -.93856942E+03  d E =-.938569E+03  mag=    34.0000
   2 F= -.93857989E+03 E0= -.93857988E+03  d E =-.938580E+03  mag=    34.0000
   3 F= -.93856711E+03 E0= -.93856711E+03  d E =-.938567E+03  mag=    34.0000
   4 F= -.93858415E+03 E0= -.93858414E+03  d E =-.938584E+03  mag=    34.0000
   5 F= -.93858585E+03 E0= -.93858585E+03  d E =-.938586E+03  mag=    34.0000
   6 F= -.93858479E+03 E0= -.93858479E+03  d E =-.938585E+03  mag=    34.0000
   7 F= -.93859086E+03 E0= -.93859086E+03  d E =-.938591E+03  mag=    34.0000
   8 F= -.93859189E+03 E0= -.93859189E+03  d E =-.938592E+03  mag=    34.0000
   9 F= -.93859361E+03 E0= -.93859361E+03  d E =-.938594E+03  mag=    34.0000
  10 F= -.93859552E+03 E0= -.93859552E+03  d E =-.938596E+03  mag=    34.0000
  11 F= -.93859635E+03 E0= -.93859635E+03  d E =-.938596E+03  mag=    34.0000
  12 F= -.93859766E+03 E0= -.93859766E+03  d E =-.938598E+03  mag=    34.0000
  13 F= -.93859784E+03 E0= -.93859784E+03  d E =-.938598E+03  mag=    34.0000
  14 F= -.93859853E+03 E0= -.93859853E+03  d E =-.938599E+03  mag=    34.0000
  15 F= -.93859919E+03 E0= -.93859919E+03  d E =-.938599E+03  mag=    34.0000
  16 F= -.93860007E+03 E0= -.93860007E+03  d E =-.938600E+03  mag=    34.0000
  17 F= -.93860134E+03 E0= -.93860134E+03  d E =-.938601E+03  mag=    34.0000
   1 F= -.93860113E+03 E0= -.93860113E+03  d E =-.908920E-06  mag=    34.0000

       N       E                     dE             d eps       ncg     rms          rms(c)
...
DAV:   5    -0.938600396642E+03    0.65930E-02   -0.15380E-01  3144   0.184E+00    0.843E-01
DAV:   6    -0.938603379501E+03   -0.29829E-02   -0.28479E-02  2824   0.454E-01    0.800E-01
DAV:   7    -0.938602713155E+03    0.66635E-03   -0.28506E-03  2368   0.553E-01    0.442E-01
DAV:   8    -0.938601092078E+03    0.16211E-02   -0.93267E-03  3192   0.635E-01    0.316E-01
DAV:   9    -0.938601177231E+03   -0.85153E-04   -0.56156E-03  2664   0.362E-01    0.171E-01
DAV:  10    -0.938601132947E+03    0.44284E-04   -0.38004E-04  1136   0.121E-01
   1 F= -.93860113E+03 E0= -.93860113E+03  d E =-.908920E-06  mag=    34.0000

  free  energy   TOTEN  =      -938.60113295 eV
  energy  without entropy=     -938.60113204  energy(sigma->0) =     -938.60113249
```

It started from PET-OMat's structure, with the bonds round one or two ions bent to hold the extra charge, slightly shaken. In 44 steps F fell by 0.93 eV, E0 ended at −938.6011 eV, and the largest force ended at 0.063 eV/Å. The cell's moment is 34.00 μB, against 32.00 without the defect. The last 19 of those steps, a run of their own, and the second sampling of k took 83 min of wall time on 16 CPU cores.

Its atoms are Cl 1 to 72, Mn 73 to 80, Ni 81 to 88, Cu 89 to 96 and Zn 97 to 109. These are the relaxed atoms nearest to the defect, and any others that moved far, with the moments that VASP found in their spheres.

| Atom | From the defect (Å) | Offset x, y, z (Å) | Moved (Å) | Moment (μB) |
|---|---|---|---|---|
| Zn109 (the defect's) | 0.00 | 0.00 0.00 0.00 |  | 0.01 |
| Cl63 | 2.26 | −2.01 −0.23 1.01 | 0.27 | −0.06 |
| Cl34 | 2.27 | 1.13 1.12 1.61 | 0.35 | −0.01 |
| Cl7 | 2.31 | 1.24 −1.93 0.21 | 0.12 | −0.03 |
| Cl53 | 2.44 | −0.74 −0.41 −2.29 | 0.10 | 0.03 |
| Cl54 | 2.86 | −0.78 2.63 −0.81 | 0.14 | 0.04 |
| Cl14 | 3.03 | 2.33 1.12 −1.58 | 0.10 | 0.02 |
| Cu95 | 3.28 | −1.05 0.46 3.07 | 0.11 | −0.58 |
| Cu90 | 3.35 | 2.02 −1.23 2.37 | 0.16 | −0.40 |
| Cl26 | 3.78 | −0.21 −1.63 3.41 | 0.16 | −0.10 |
| Cu93 | 3.80 | −1.22 −3.03 1.95 | 0.68 | −0.09 |
| Zn104 | 3.91 | −1.85 1.90 −2.87 | 0.19 | 0.00 |
| Mn76 | 3.97 | 1.36 0.20 −3.72 | 0.16 | 4.57 |
| Cl46 | 3.98 | −1.98 −3.43 −0.42 | 0.08 | 0.00 |
| Zn102 | 4.85 | 2.03 −4.33 0.84 | 0.32 | 0.00 |
| Cu92 | 5.03 | 2.04 1.86 4.21 | 0.29 | −0.31 |
| Cl60 | 5.34 | −0.02 −4.99 1.91 | 0.34 | −0.01 |

VASP's levels round the last filled one were these, in eV.

```
 spin component 1
 k-point     1 :       0.2300   -0.2300    0.5000
  band No.  band energies     occupation
    478       1.8305      1.00000
    479       1.8766      1.00000
    480       1.9734      1.00000
    481       2.2459      1.00000
    482       2.6871      1.00000
    483       2.9179      0.99999
    484       3.0408      0.00001
    485       3.0533      0.00000
    486       3.1246      0.00000
    487       3.2349      0.00000
    488       3.2548      0.00000
    489       3.2734      0.00000
 spin component 2
 k-point     1 :       0.2300   -0.2300    0.5000
  band No.  band energies     occupation
    444       1.6700      1.00000
    445       1.7513      1.00000
    446       1.7625      1.00000
    447       1.8756      1.00000
    448       2.1114      1.00000
    449       2.4560      1.00000
    450       4.1849      0.00000
    451       4.2362      0.00000
    452       4.2425      0.00000
    453       4.2474      0.00000
    454       4.2577      0.00000
    455       4.2633      0.00000
```

The mean potential at the atoms differs from the perfect cell's so that −0.115 eV is added to each, and the perfect cell's highest filled level, 1.504 eV, is taken away. The shares are from VASP's projections on the atoms.

| Spin | Band | Level (eV) | Filling | Atoms spanned | Largest shares |
|---|---|---|---|---|---|
| up | 478 | 0.21 | 1.00 | 3.2 | Cu93 52%, Cu92 16%, Cu90 8% |
| up | 479 | 0.26 | 1.00 | 3.8 | Cu92 46%, Cu93 19%, Cl32 8% |
| up | 480 | 0.35 | 1.00 | 2.1 | Cu93 68%, Cu90 10%, Cl26 9% |
| up | 481 | 0.63 | 1.00 | 1.7 | Cu93 75%, Cl65 5%, Cl60 4% |
| up | 482 | 1.07 | 1.00 | 1.9 | Cu93 71%, Cl26 5%, Cu95 5% |
| up | 483 | 1.30 | 1.00 | 3.4 | Cu92 44%, Cu90 32%, Cl30 5% |
| up | 484 | 1.42 | 0.00 | 2.8 | Cu89 58%, Cu96 10%, Cl62 7% |
| down | 445 | 0.13 | 1.00 | 3.3 | Cu93 53%, Cu92 12%, Cu90 6% |
| down | 446 | 0.14 | 1.00 | 5.5 | Cu92 33%, Cu93 22%, Cl30 10% |
| down | 447 | 0.26 | 1.00 | 1.6 | Cu93 79%, Cl26 8%, Cl46 3% |
| down | 448 | 0.49 | 1.00 | 1.7 | Cu93 76%, Cl60 7%, Cl65 5% |
| down | 449 | 0.84 | 1.00 | 1.8 | Cu93 73%, Cl26 8%, Cl46 5% |
| down | 450 | 2.57 | 0.00 | 1.5 | Ni85 80%, Ni86 6%, Cl39 4% |

The orbital that holds the electron, or part of it, spans 3.4 atoms and lies near the conduction band's edge, so the electron has gone to the band. Another start for this charge left no carrier in a band, and that one counts as the defect's own state. Its cell's energy is 0.19 eV higher than this, so in this functional it is only metastable.

##### Charge −1

VASP printed this energy after each step of the relaxation, in eV, and then these last iterations.

```
   1 F= -.93121377E+03 E0= -.93120581E+03  d E =-.159381E-01  mag=    35.5597
   1 F= -.93457428E+03 E0= -.93456720E+03  d E =-.934574E+03  mag=    36.0992
   2 F= -.93520814E+03 E0= -.93520170E+03  d E =-.935208E+03  mag=    36.1532
   3 F= -.93539380E+03 E0= -.93539120E+03  d E =-.935394E+03  mag=    36.3046
   1 F= -.93539914E+03 E0= -.93539349E+03  d E =-.112810E-01  mag=    35.0000
   1 F= -.93545871E+03 E0= -.93545281E+03  d E =-.935459E+03  mag=    35.0000
   2 F= -.93516439E+03 E0= -.93515832E+03  d E =-.935164E+03  mag=    35.0000
   3 F= -.93529895E+03 E0= -.93529676E+03  d E =-.935299E+03  mag=    35.0000
   4 F= -.93538834E+03 E0= -.93538436E+03  d E =-.935388E+03  mag=    35.0000
   5 F= -.93543482E+03 E0= -.93543044E+03  d E =-.935435E+03  mag=    35.0000
   6 F= -.93499589E+03 E0= -.93499178E+03  d E =-.934996E+03  mag=    35.0000
   7 F= -.93533504E+03 E0= -.93533102E+03  d E =-.935335E+03  mag=    35.0000
   8 F= -.93543004E+03 E0= -.93542468E+03  d E =-.935430E+03  mag=    35.0000
   9 F= -.93542322E+03 E0= -.93541840E+03  d E =-.935423E+03  mag=    35.0000
  10 F= -.93535846E+03 E0= -.93535395E+03  d E =-.935358E+03  mag=    35.0000
  11 F= -.93541139E+03 E0= -.93540597E+03  d E =-.935411E+03  mag=    35.0000
  12 F= -.93535782E+03 E0= -.93535340E+03  d E =-.935358E+03  mag=    35.0000
   1 F= -.93546252E+03 E0= -.93545839E+03  d E =-.826601E-02  mag=    35.0000

       N       E                     dE             d eps       ncg     rms          rms(c)
DAV:   1    -0.935466656841E+03   -0.93547E+03   -0.60364E-02  2295   0.760E-01    0.205E+00
DAV:   2    -0.935463883697E+03    0.27731E-02   -0.30255E-03  1200   0.261E-01    0.163E+00
DAV:   3    -0.935462522376E+03    0.13613E-02   -0.39524E-03  1080   0.186E-01
   1 F= -.93546252E+03 E0= -.93545839E+03  d E =-.826601E-02  mag=    35.0000

  free  energy   TOTEN  =      -935.46252238 eV
  energy  without entropy=     -935.45425637  energy(sigma->0) =     -935.45838937
```

It started from PET-MAD's structure, with the bonds round one or two ions bent to hold the extra charge, slightly shaken. In 18 steps F fell by 4.25 eV, E0 ended at −935.4584 eV, and the largest force ended at 0.301 eV/Å. The cell's moment is 35.00 μB, against 32.00 without the defect. The last 14 of those steps, a run of their own, and the second sampling of k took 75 min of wall time on 60 CPU cores.

Its atoms are Cl 1 to 72, Mn 73 to 80, Ni 81 to 88, Cu 89 to 96 and Zn 97 to 109. These are the relaxed atoms nearest to the defect, and any others that moved far, with the moments that VASP found in their spheres.

| Atom | From the defect (Å) | Offset x, y, z (Å) | Moved (Å) | Moment (μB) |
|---|---|---|---|---|
| Zn109 (the defect's) | 0.00 | 0.00 0.00 0.00 |  | 0.00 |
| Cl26 | 2.20 | −1.11 −1.86 −0.36 | 0.32 | −0.05 |
| Cl30 | 2.26 | 2.17 −0.08 0.60 | 0.23 | −0.01 |
| Cl71 | 2.27 | −1.03 1.40 1.46 | 0.29 | −0.04 |
| Cl34 | 2.32 | 0.40 1.17 −1.96 | 0.14 | −0.03 |
| Cu92 | 2.78 | 1.56 2.30 −0.13 | 0.39 | −0.20 |
| Cu90 | 2.94 | 1.57 −0.78 −2.37 | 0.80 | −0.10 |
| Cu95 | 3.07 | −2.74 0.70 −1.18 | 1.02 | −0.09 |
| Cl29 | 3.91 | 2.17 −2.98 −1.28 | 0.10 | −0.01 |
| Cu93 | 3.92 | −1.71 −2.43 −2.56 | 0.15 | −0.60 |
| Cl64 | 3.94 | −1.99 −1.65 2.98 | 0.03 | 0.04 |
| Cl57 | 3.95 | 1.02 −3.18 2.12 | 0.06 | 0.02 |
| Cl63 | 3.98 | −2.54 −0.42 −3.04 | 0.28 | −0.10 |
| Ni87 | 4.08 | −1.81 3.56 0.84 | 0.08 | −1.67 |
| Cl7 | 4.36 | 0.34 −1.86 −3.93 | 0.39 | −0.02 |

These pairs are much closer than any of their kind in the perfect crystal: Cu–Zn at 2.78 Å and Cu–Cu at 2.80 Å.

VASP's levels round the last filled one were these, in eV.

```
 spin component 1
 k-point     1 :       0.2300   -0.2300    0.5000
  band No.  band energies     occupation
    479       1.8678      1.00000
    480       2.1201      1.00000
    481       2.1364      1.00000
    482       2.3007      1.00000
    483       2.5995      1.00000
    484       2.9268      0.81769
    485       2.9558      0.12676
    486       2.9622      0.05555
    487       3.0390      0.00000
    488       3.1027      0.00000
    489       3.1094      0.00000
    490       4.4173      0.00000
 spin component 2
 k-point     1 :       0.2300   -0.2300    0.5000
  band No.  band energies     occupation
    444       1.7402      1.00000
    445       1.8478      1.00000
    446       2.0305      1.00000
    447       2.0616      1.00000
    448       2.1062      1.00000
    449       2.3609      1.00000
    450       4.2094      0.00000
    451       4.2205      0.00000
    452       4.2297      0.00000
    453       4.2335      0.00000
    454       4.3045      0.00000
    455       4.3339      0.00000
```

The mean potential at the atoms differs from the perfect cell's so that −0.139 eV is added to each, and the perfect cell's highest filled level, 1.504 eV, is taken away. The shares are from VASP's projections on the atoms.

| Spin | Band | Level (eV) | Filling | Atoms spanned | Largest shares |
|---|---|---|---|---|---|
| up | 479 | 0.22 | 1.00 | 2.7 | Cu92 58%, Cl31 11%, Cu90 10% |
| up | 480 | 0.48 | 1.00 | 3.2 | Cu95 52%, Cu90 17%, Cl63 8% |
| up | 481 | 0.49 | 1.00 | 3.1 | Cu90 53%, Cu95 17%, Cl27 6% |
| up | 482 | 0.66 | 1.00 | 2.3 | Cu95 64%, Cl67 9%, Cl66 6% |
| up | 483 | 0.96 | 1.00 | 2.2 | Cu90 66%, Cu92 8%, Cl29 6% |
| up | 484 | 1.28 | 0.82 | 3 | Cu92 56%, Cl34 5%, Cu89 5% |
| up | 485 | 1.31 | 0.13 | 4.6 | Cu94 35%, Cu96 29%, Cl66 7% |
| down | 445 | 0.20 | 1.00 | 4.5 | Cu92 35%, Cu90 28%, Cl30 10% |
| down | 446 | 0.39 | 1.00 | 4.4 | Cu95 36%, Cu90 30%, Cl67 5% |
| down | 447 | 0.42 | 1.00 | 2.3 | Cu95 65%, Cl63 9%, Cl67 9% |
| down | 448 | 0.46 | 1.00 | 4.9 | Cu95 34%, Cu90 27%, Cu92 8% |
| down | 449 | 0.72 | 1.00 | 2.1 | Cu90 67%, Cl29 8%, Cl34 7% |
| down | 450 | 2.57 | 0.00 | 1.4 | Ni82 85%, Cl8 4%, Cl9 4% |

The orbital that holds the electron, or part of it, spans 3 atoms and lies near the conduction band's edge, so the electron has gone to the band. From this start the defect doesn't localise that carrier, so this isn't counted as a charge state of its own. The carrier is taken as free, which leaves out any weaker binding.

##### Its transition levels

Its lowest states cross where E_F = (−1.52 − (−2.41))/1 = 0.89 eV, from +2 to +1 and E_F = (−0.55 − (−1.52))/1 = 0.97 eV, from +1 to 0.

#### The Zn-on-Mn antisite, on site Mn1

##### Charge +1

VASP printed this energy after each step of the relaxation, in eV, and then these last iterations.

```
   1 F= -.92410208E+03 E0= -.92410034E+03  d E =-.347741E-02  mag=    27.9981
   1 F= -.92430278E+03 E0= -.92430121E+03  d E =-.924303E+03  mag=    27.9988
   2 F= -.92432610E+03 E0= -.92432469E+03  d E =-.924326E+03  mag=    28.0002
   3 F= -.92433930E+03 E0= -.92433798E+03  d E =-.924339E+03  mag=    27.9997
   4 F= -.92434218E+03 E0= -.92434092E+03  d E =-.924342E+03  mag=    27.9996
   5 F= -.92434538E+03 E0= -.92434424E+03  d E =-.924345E+03  mag=    28.0000
   6 F= -.92434656E+03 E0= -.92434550E+03  d E =-.924347E+03  mag=    28.0003
   7 F= -.92434692E+03 E0= -.92434574E+03  d E =-.924347E+03  mag=    27.9999
   8 F= -.92434973E+03 E0= -.92434859E+03  d E =-.924350E+03  mag=    27.9999
   9 F= -.92434958E+03 E0= -.92434864E+03  d E =-.924350E+03  mag=    27.9999
  10 F= -.92435089E+03 E0= -.92434999E+03  d E =-.924351E+03  mag=    28.0000
  11 F= -.92435124E+03 E0= -.92435028E+03  d E =-.924351E+03  mag=    28.0000
  12 F= -.92435218E+03 E0= -.92435122E+03  d E =-.924352E+03  mag=    27.9999
  13 F= -.92435327E+03 E0= -.92435239E+03  d E =-.924353E+03  mag=    27.9999
  14 F= -.92435270E+03 E0= -.92435191E+03  d E =-.924353E+03  mag=    28.0000
  15 F= -.92435288E+03 E0= -.92435214E+03  d E =-.924353E+03  mag=    28.0001
   1 F= -.92435365E+03 E0= -.92435280E+03  d E =-.169906E-02  mag=    28.0000

       N       E                     dE             d eps       ncg     rms          rms(c)
...
DAV:   7    -0.924356401045E+03   -0.74735E-03   -0.34244E-02  2616   0.463E-01    0.100E+00
DAV:   8    -0.924356554573E+03   -0.15353E-03   -0.74111E-03  2104   0.229E-01    0.769E-01
DAV:   9    -0.924355278067E+03    0.12765E-02   -0.22867E-03  2280   0.244E-01    0.434E-01
DAV:  10    -0.924353656028E+03    0.16220E-02   -0.52186E-03  2736   0.255E-01    0.186E-01
DAV:  11    -0.924353680589E+03   -0.24560E-04   -0.31342E-03  2224   0.142E-01    0.179E-01
DAV:  12    -0.924353646597E+03    0.33992E-04   -0.68968E-04  1304   0.728E-02
   1 F= -.92435365E+03 E0= -.92435280E+03  d E =-.169906E-02  mag=    28.0000

  free  energy   TOTEN  =      -924.35364660 eV
  energy  without entropy=     -924.35194754  energy(sigma->0) =     -924.35279707
```

It started from the perfect crystal's positions, with the bonds round one or two ions bent to hold the extra charge, slightly shaken. In 17 steps F fell by 0.25 eV, E0 ended at −924.3528 eV, and the largest force ended at 0.068 eV/Å. The cell's moment is 28.00 μB, against 32.00 without the defect. The relaxation and the second sampling of k took 87 min of wall time on 16 CPU cores.

Its atoms are Cl 1 to 72, Mn 73 to 79, Ni 80 to 87, Cu 88 to 95 and Zn 96 to 108. These are the relaxed atoms nearest to the defect, and any others that moved far, with the moments that VASP found in their spheres.

| Atom | From the defect (Å) | Offset x, y, z (Å) | Moved (Å) | Moment (μB) |
|---|---|---|---|---|
| Zn96 (the defect's) | 0.00 | 0.00 0.00 0.00 | 0.02 | 0.00 |
| Cl2 | 2.42 | 0.99 −2.18 0.35 | 0.10 | 0.00 |
| Cl21 | 2.44 | −1.04 −0.87 −2.03 | 0.08 | 0.00 |
| Cl64 | 2.47 | 2.04 0.63 −1.23 | 0.08 | 0.02 |
| Cl47 | 2.48 | 0.96 0.95 2.07 | 0.06 | 0.06 |
| Cl61 | 2.48 | −0.96 2.27 −0.31 | 0.07 | 0.06 |
| Cl6 | 2.50 | −2.10 −0.66 1.19 | 0.05 | 0.01 |
| Zn100 | 3.54 | −0.02 −3.09 −1.71 | 0.03 | 0.00 |
| Zn107 | 3.55 | 3.07 −1.57 −0.85 | 0.04 | 0.00 |
| Mn77 | 3.56 | 3.07 1.59 0.85 | 0.07 | 4.55 |
| Mn73 | 3.57 | −3.08 1.59 0.83 | 0.05 | 4.52 |
| Zn101 | 3.58 | −3.10 −1.54 −0.90 | 0.06 | 0.00 |
| Ni85 | 3.58 | 0.01 3.14 1.72 | 0.03 | 1.69 |
| Cl19 | 4.32 | 2.07 −2.46 −2.89 | 0.03 | −0.04 |

On the way, 1 of the magnetic ions' moments turned over, so this energy also has that change of spin order in it.

VASP's levels round the last filled one were these, in eV.

```
 spin component 1
 k-point     1 :       0.2300   -0.2300    0.5000
  band No.  band energies     occupation
    468       1.2185      1.00000
    469       1.2329      1.00000
    470       1.2478      1.00000
    471       1.2766      1.00000
    472       1.3102      0.99561
    473       1.3183      0.97960
    474       1.3750      0.02479
    475       2.9423      0.00000
    476       2.9509      0.00000
    477       2.9709      0.00000
    478       2.9765      0.00000
    479       3.0947      0.00000
 spin component 2
 k-point     1 :       0.2300   -0.2300    0.5000
  band No.  band energies     occupation
    440       0.9604      1.00000
    441       0.9724      1.00000
    442       0.9970      1.00000
    443       1.0359      1.00000
    444       1.0544      1.00000
    445       1.0801      1.00000
    446       3.0974      0.00000
    447       4.0519      0.00000
    448       4.0839      0.00000
    449       4.1325      0.00000
    450       4.1526      0.00000
    451       4.3130      0.00000
```

The mean potential at the atoms differs from the perfect cell's so that +0.076 eV is added to each, and the perfect cell's highest filled level, 1.504 eV, is taken away. The shares are from VASP's projections on the atoms.

| Spin | Band | Level (eV) | Filling | Atoms spanned | Largest shares |
|---|---|---|---|---|---|
| up | 473 | −0.11 | 0.98 | 18.3 | Mn73 12%, Mn78 10%, Mn76 9% |
| up | 474 | −0.05 | 0.02 | 18.4 | Mn76 14%, Mn75 11%, Mn73 5% |
| down | 445 | −0.35 | 1.00 | 25.9 | Cl62 8%, Cl63 8%, Cu93 7% |
| down | 446 | 1.67 | 0.00 | 2 | Cu93 70%, Cl66 7%, Cl65 7% |

The orbital that holds the hole, or part of it, spans 18.4 atoms and lies near the valence band's edge, so the hole has gone to the band. From this start the defect doesn't localise that carrier, so this isn't counted as a charge state of its own. The carrier is taken as free, which leaves out any weaker binding.

##### Charge 0, from Mn3

VASP printed this energy after each step of the relaxation, in eV, and then these last iterations.

```
   1 F= -.92290488E+03 E0= -.92290488E+03  d E =-.119517E-12  mag=    27.0000
   1 F= -.92294655E+03 E0= -.92294655E+03  d E =-.922947E+03  mag=    27.0000
   2 F= -.92295419E+03 E0= -.92295419E+03  d E =-.922954E+03  mag=    27.0000
   3 F= -.92295659E+03 E0= -.92295659E+03  d E =-.922957E+03  mag=    27.0000
   1 F= -.92295731E+03 E0= -.92295731E+03  d E =-.938307E-24  mag=    27.0000
   1 F= -.92284098E+03 E0= -.92284098E+03  d E =-.755770E-22  mag=    27.0000
   1 F= -.92295543E+03 E0= -.92295543E+03  d E =-.500860E-37  mag=    27.0000
   1 F= -.92295141E+03 E0= -.92295141E+03  d E =-.155576E-27  mag=    27.0000
   1 F= -.92295702E+03 E0= -.92295702E+03  d E =-.194741E-26  mag=    27.0000
   1 F= -.92295952E+03 E0= -.92295952E+03  d E =-.526921E-25  mag=    27.0000
   1 F= -.92295832E+03 E0= -.92295832E+03  d E =-.384476E-24  mag=    27.0000

       N       E                     dE             d eps       ncg     rms          rms(c)
...
DAV:  10    -0.922961758741E+03    0.24792E-02   -0.15676E-02  2672   0.366E-01    0.800E-01
DAV:  11    -0.922960952585E+03    0.80616E-03   -0.71771E-03  2632   0.171E-01    0.614E-01
DAV:  12    -0.922960248778E+03    0.70381E-03   -0.47836E-04  1184   0.955E-02    0.526E-01
DAV:  13    -0.922957879244E+03    0.23695E-02   -0.42934E-03  2232   0.479E-01    0.310E-01
DAV:  14    -0.922958225593E+03   -0.34635E-03   -0.10202E-02  2832   0.211E-01    0.197E-01
DAV:  15    -0.922958316799E+03   -0.91206E-04   -0.12820E-03  1656   0.832E-02
   1 F= -.92295832E+03 E0= -.92295832E+03  d E =-.384476E-24  mag=    27.0000

  free  energy   TOTEN  =      -922.95831680 eV
  energy  without entropy=     -922.95831680  energy(sigma->0) =     -922.95831680
```

At this charge every ion could keep its nominal one. It started from PET-OMat's structure, slightly shaken. In 11 steps F fell by 0.05 eV, E0 ended at −922.9583 eV, and the largest force ended at 0.033 eV/Å. The cell's moment is 27.00 μB, against 32.00 without the defect. The relaxation and the second sampling of k took 99 min of wall time on 16 CPU cores.

Its atoms are Cl 1 to 72, Mn 73 to 79, Ni 80 to 87, Cu 88 to 95 and Zn 96 to 108. These are the relaxed atoms nearest to the defect, and any others that moved far, with the moments that VASP found in their spheres.

| Atom | From the defect (Å) | Offset x, y, z (Å) | Moved (Å) | Moment (μB) |
|---|---|---|---|---|
| Zn96 (the defect's) | 0.00 | 0.00 0.00 0.00 | 0.05 | 0.00 |
| Cl44 | 2.45 | 1.09 −2.17 0.34 | 0.06 | 0.07 |
| Cl17 | 2.46 | 0.98 0.92 2.06 | 0.06 | 0.02 |
| Cl13 | 2.46 | −0.96 2.24 −0.36 | 0.09 | 0.02 |
| Cl12 | 2.46 | −2.06 −0.72 1.14 | 0.07 | 0.07 |
| Cl52 | 2.47 | 2.06 0.60 −1.24 | 0.07 | 0.07 |
| Cl9 | 2.47 | −1.11 −0.84 −2.05 | 0.09 | 0.07 |
| Mn74 | 3.55 | −0.02 −3.10 −1.73 | 0.03 | 4.58 |
| Ni85 | 3.56 | 3.08 −1.54 −0.89 | 0.02 | 1.69 |
| Mn75 | 3.56 | −3.08 1.56 0.85 | 0.05 | 4.58 |
| Ni81 | 3.58 | −3.10 −1.54 −0.89 | 0.03 | 1.69 |
| Zn98 | 3.58 | 0.03 3.15 1.69 | 0.03 | 0.00 |
| Mn79 | 3.59 | 3.12 1.56 0.85 | 0.04 | 4.58 |
| Cl61 | 4.30 | 2.08 −2.37 −2.92 | 0.02 | 0.09 |

VASP's levels round the last filled one were these, in eV.

```
 spin component 1
 k-point     1 :       0.2300   -0.2300    0.5000
  band No.  band energies     occupation
    468       1.3331      1.00000
    469       1.3853      1.00000
    470       1.3926      1.00000
    471       1.4412      1.00000
    472       1.4516      1.00000
    473       1.4652      1.00000
    474       2.8311      0.00000
    475       2.8355      0.00000
    476       2.8708      0.00000
    477       2.8745      0.00000
    478       2.9799      0.00000
    479       2.9846      0.00000
 spin component 2
 k-point     1 :       0.2300   -0.2300    0.5000
  band No.  band energies     occupation
    441       0.8688      1.00000
    442       0.8743      1.00000
    443       0.8886      1.00000
    444       0.9146      1.00000
    445       0.9731      1.00000
    446       0.9942      1.00000
    447       4.2606      0.00000
    448       4.2638      0.00000
    449       4.2837      0.00000
    450       4.2852      0.00000
    451       4.2940      0.00000
    452       4.3017      0.00000
```

The mean potential at the atoms differs from the perfect cell's so that +0.041 eV is added to each, and the perfect cell's highest filled level, 1.504 eV, is taken away. The shares are from VASP's projections on the atoms.

| Spin | Band | Level (eV) | Filling | Atoms spanned | Largest shares |
|---|---|---|---|---|---|
| up | 473 | 0.00 | 1.00 | 13.5 | Mn78 17%, Mn74 15%, Mn75 7% |
| up | 474 | 1.37 | 0.00 | 3 | Cu91 56%, Cu95 8%, Cl34 7% |
| down | 446 | −0.47 | 1.00 | 34.2 | Cl31 6%, Cl35 6%, Cl27 5% |
| down | 447 | 2.80 | 0.00 | 2.1 | Ni85 67%, Ni84 19%, Cl44 3% |

E_defect − E_perfect = −922.9583 − (−929.3027) = 6.344 eV.

With the second sampling of k the same atoms gave this.

```
   1 F= -.92294380E+03 E0= -.92294380E+03  d E =-.376030E-12  mag=    26.9999
```

There the difference is −922.9438 − (−929.2889) = 6.345 eV. The error bar is √(0.001² + 0.003²), which is rounded to 0.01 eV.

Against the pure elements, with E_F = 0, E_f = 6.344 + (−13.122) − (−8.558) = 1.78 ± 0.01 eV. It becomes 1.78 + (−5.53) − (−3.79) = 0.03 eV when Cl-rich and 1.78 + (−3.56) − (−1.82) = 0.04 eV when Cl-poor.

Another start ended at nearly the same energy, in 81 min of wall time on 16 CPU cores.

```
1 F= -.92295691E+03 E0= -.92295691E+03  d E =-.274038E-23  mag=    27.0000
```

#### The Zn-on-Ni antisite, on site Ni1

##### Charge +1

VASP printed this energy after each step of the relaxation, in eV, and then these last iterations.

```
   1 F= -.92836352E+03 E0= -.92835599E+03  d E =-.150516E-01  mag=    30.4402
   1 F= -.92899963E+03 E0= -.92899558E+03  d E =-.929000E+03  mag=    28.9967
   2 F= -.92904920E+03 E0= -.92904522E+03  d E =-.929049E+03  mag=    29.0060
   3 F= -.92906930E+03 E0= -.92906523E+03  d E =-.929069E+03  mag=    28.9994
   4 F= -.92907607E+03 E0= -.92907203E+03  d E =-.929076E+03  mag=    29.0005
   5 F= -.92907754E+03 E0= -.92907349E+03  d E =-.929078E+03  mag=    28.9997
   6 F= -.92907797E+03 E0= -.92907387E+03  d E =-.929078E+03  mag=    29.0004
   7 F= -.92907621E+03 E0= -.92907204E+03  d E =-.929076E+03  mag=    29.0004
   8 F= -.92907763E+03 E0= -.92907344E+03  d E =-.929078E+03  mag=    29.0004
   9 F= -.92906952E+03 E0= -.92906539E+03  d E =-.929070E+03  mag=    28.9998
  10 F= -.92907846E+03 E0= -.92907428E+03  d E =-.929078E+03  mag=    28.9996
  11 F= -.92907845E+03 E0= -.92907428E+03  d E =-.929078E+03  mag=    28.9996
  12 F= -.92907892E+03 E0= -.92907479E+03  d E =-.929079E+03  mag=    29.0000
   1 F= -.92907919E+03 E0= -.92907501E+03  d E =-.835681E-02  mag=    29.0000

       N       E                     dE             d eps       ncg     rms          rms(c)
...
DAV:   5    -0.929082194290E+03    0.34081E-01   -0.10517E-01  2656   0.103E+00    0.118E+00
DAV:   6    -0.929080793807E+03    0.14005E-02   -0.52627E-02  2376   0.442E-01    0.787E-01
DAV:   7    -0.929080220745E+03    0.57306E-03   -0.52390E-03  2552   0.272E-01    0.530E-01
DAV:   8    -0.929079565064E+03    0.65568E-03   -0.31988E-03  2064   0.240E-01    0.353E-01
DAV:   9    -0.929079271067E+03    0.29400E-03   -0.30229E-03  2096   0.135E-01    0.260E-01
DAV:  10    -0.929079186578E+03    0.84488E-04   -0.79436E-04  1480   0.997E-02
   1 F= -.92907919E+03 E0= -.92907501E+03  d E =-.835681E-02  mag=    29.0000

  free  energy   TOTEN  =      -929.07918658 eV
  energy  without entropy=     -929.07082976  energy(sigma->0) =     -929.07500817
```

It started from the perfect crystal's positions, with the bonds round one or two ions bent to hold the extra charge, slightly shaken. In 14 steps F fell by 0.72 eV, E0 ended at −929.0750 eV, and the largest force ended at 0.066 eV/Å. The cell's moment is 29.00 μB, against 32.00 without the defect. The relaxation and the second sampling of k took 65 min of wall time on 16 CPU cores.

Its atoms are Cl 1 to 72, Mn 73 to 80, Ni 81 to 87, Cu 88 to 95 and Zn 96 to 108. These are the relaxed atoms nearest to the defect, and any others that moved far, with the moments that VASP found in their spheres.

| Atom | From the defect (Å) | Offset x, y, z (Å) | Moved (Å) | Moment (μB) |
|---|---|---|---|---|
| Zn96 (the defect's) | 0.00 | 0.00 0.00 0.00 | 0.05 | 0.00 |
| Cl3 | 2.42 | −1.03 2.16 −0.32 | 0.04 | 0.00 |
| Cl20 | 2.43 | 1.00 0.85 2.04 | 0.02 | 0.00 |
| Cl4 | 2.45 | −1.05 −0.90 −2.02 | 0.08 | 0.00 |
| Cl18 | 2.46 | 1.04 −2.20 0.34 | 0.07 | 0.00 |
| Cl1 | 2.49 | 2.10 0.64 −1.19 | 0.09 | 0.00 |
| Cl5 | 2.51 | −2.09 −0.68 1.22 | 0.04 | 0.00 |
| Zn98 | 3.49 | −0.03 −3.07 −1.65 | 0.03 | 0.00 |
| Zn108 | 3.50 | −0.04 3.04 1.73 | 0.00 | 0.00 |
| Zn103 | 3.56 | 3.11 1.50 0.88 | 0.01 | 0.00 |
| Zn105 | 3.56 | 3.12 −1.53 −0.80 | 0.03 | 0.00 |
| Zn99 | 3.58 | −3.14 −1.53 −0.78 | 0.02 | 0.00 |
| Zn97 | 3.58 | −3.13 1.49 0.89 | 0.00 | 0.00 |
| Cl14 | 4.30 | −2.09 −3.73 −0.46 | 0.04 | 0.01 |

VASP's levels round the last filled one were these, in eV.

```
 spin component 1
 k-point     1 :       0.2300   -0.2300    0.5000
  band No.  band energies     occupation
    470       1.2741      1.00000
    471       1.2762      1.00000
    472       1.2882      1.00000
    473       1.3188      1.00000
    474       1.3278      0.99999
    475       1.3786      0.78084
    476       1.4005      0.21916
    477       2.9675      0.00000
    478       2.9756      0.00000
    479       2.9829      0.00000
    480       2.9918      0.00000
    481       3.1150      0.00000
 spin component 2
 k-point     1 :       0.2300   -0.2300    0.5000
  band No.  band energies     occupation
    441       0.9789      1.00000
    442       0.9907      1.00000
    443       1.0008      1.00000
    444       1.0291      1.00000
    445       1.0727      1.00000
    446       1.0960      1.00000
    447       4.0921      0.00000
    448       4.1149      0.00000
    449       4.1166      0.00000
    450       4.1376      0.00000
    451       4.3255      0.00000
    452       4.3784      0.00000
```

The mean potential at the atoms differs from the perfect cell's so that +0.061 eV is added to each, and the perfect cell's highest filled level, 1.504 eV, is taken away. The shares are from VASP's projections on the atoms.

| Spin | Band | Level (eV) | Filling | Atoms spanned | Largest shares |
|---|---|---|---|---|---|
| up | 475 | −0.06 | 0.78 | 17 | Mn76 12%, Mn77 12%, Mn80 10% |
| up | 476 | −0.04 | 0.22 | 22.7 | Mn80 12%, Mn73 9%, Mn76 6% |
| down | 446 | −0.35 | 1.00 | 34.5 | Cl31 5%, Cl35 5%, Cl67 5% |
| down | 447 | 2.65 | 0.00 | 1.3 | Ni85 87%, Cl44 3%, Cl45 3% |

The orbital that holds the hole, or part of it, spans 17 atoms and lies near the valence band's edge, so the hole has gone to the band. From this start the defect doesn't localise that carrier, so this isn't counted as a charge state of its own. The carrier is taken as free, which leaves out any weaker binding.

##### Charge 0, from Ni2

VASP printed this energy after each step of the relaxation, in eV, and then these last iterations.

```
   1 F= -.92758252E+03 E0= -.92758252E+03  d E =-.840579E-25  mag=    30.0000
   1 F= -.92763783E+03 E0= -.92763783E+03  d E =-.927638E+03  mag=    30.0000
   2 F= -.92764802E+03 E0= -.92764802E+03  d E =-.927648E+03  mag=    30.0000
   3 F= -.92765166E+03 E0= -.92765166E+03  d E =-.927652E+03  mag=    30.0000
   4 F= -.92764759E+03 E0= -.92764759E+03  d E =-.927648E+03  mag=    30.0000
   5 F= -.92765131E+03 E0= -.92765131E+03  d E =-.927651E+03  mag=    30.0000
   6 F= -.92763451E+03 E0= -.92763451E+03  d E =-.927635E+03  mag=    30.0000
   7 F= -.92765202E+03 E0= -.92765202E+03  d E =-.927652E+03  mag=    30.0000
   8 F= -.92765200E+03 E0= -.92765200E+03  d E =-.927652E+03  mag=    30.0000
   9 F= -.92765373E+03 E0= -.92765373E+03  d E =-.927654E+03  mag=    30.0000
  10 F= -.92765382E+03 E0= -.92765382E+03  d E =-.927654E+03  mag=    30.0000
  11 F= -.92765251E+03 E0= -.92765251E+03  d E =-.927653E+03  mag=    30.0000
  12 F= -.92765392E+03 E0= -.92765392E+03  d E =-.927654E+03  mag=    30.0000
   1 F= -.92765405E+03 E0= -.92765405E+03  d E =-.641694E-22  mag=    30.0000

       N       E                     dE             d eps       ncg     rms          rms(c)
...
DAV:  10    -0.927657034093E+03    0.21694E-02   -0.10188E-02  2576   0.276E-01    0.758E-01
DAV:  11    -0.927656604705E+03    0.42939E-03   -0.39631E-03  2496   0.117E-01    0.613E-01
DAV:  12    -0.927655996295E+03    0.60841E-03   -0.19868E-04  1136   0.840E-02    0.543E-01
DAV:  13    -0.927653470811E+03    0.25255E-02   -0.62432E-03  2368   0.496E-01    0.235E-01
DAV:  14    -0.927654087863E+03   -0.61705E-03   -0.88216E-03  2208   0.142E-01    0.141E-01
DAV:  15    -0.927654054656E+03    0.33207E-04   -0.50074E-04  1208   0.853E-02
   1 F= -.92765405E+03 E0= -.92765405E+03  d E =-.641694E-22  mag=    30.0000

  free  energy   TOTEN  =      -927.65405466 eV
  energy  without entropy=     -927.65405466  energy(sigma->0) =     -927.65405466
```

At this charge every ion could keep its nominal one. It started from PET-OMat's structure, slightly shaken. In 14 steps F fell by 0.07 eV, E0 ended at −927.6540 eV, and the largest force ended at 0.065 eV/Å. The cell's moment is 30.00 μB, against 32.00 without the defect. The relaxation and the second sampling of k took 76 min of wall time on 16 CPU cores.

Its atoms are Cl 1 to 72, Mn 73 to 80, Ni 81 to 87, Cu 88 to 95 and Zn 96 to 108. These are the relaxed atoms nearest to the defect, and any others that moved far, with the moments that VASP found in their spheres.

| Atom | From the defect (Å) | Offset x, y, z (Å) | Moved (Å) | Moment (μB) |
|---|---|---|---|---|
| Zn96 (the defect's) | 0.00 | 0.00 0.00 0.00 | 0.05 | 0.01 |
| Cl16 | 2.44 | −1.00 2.20 −0.34 | 0.04 | 0.04 |
| Cl9 | 2.45 | 2.03 0.68 −1.19 | 0.06 | 0.04 |
| Cl25 | 2.45 | −1.03 −0.86 −2.05 | 0.06 | 0.04 |
| Cl11 | 2.46 | 1.00 −2.21 0.41 | 0.04 | 0.04 |
| Cl8 | 2.48 | −2.02 −0.69 1.25 | 0.04 | 0.05 |
| Cl12 | 2.49 | 1.01 0.84 2.11 | 0.03 | 0.04 |
| Mn74 | 3.58 | 3.11 −1.57 −0.84 | 0.03 | 4.58 |
| Mn77 | 3.58 | −0.02 −3.16 −1.69 | 0.02 | 4.58 |
| Mn79 | 3.60 | −3.12 1.55 0.90 | 0.01 | 4.58 |
| Mn78 | 3.61 | −3.14 −1.57 −0.84 | 0.04 | 4.58 |
| Mn75 | 3.61 | 3.13 1.54 0.94 | 0.05 | 4.58 |
| Mn76 | 3.61 | 0.02 3.14 1.79 | 0.01 | 4.58 |
| Cl28 | 4.41 | 2.09 −2.53 −2.94 | 0.01 | 0.04 |

VASP's levels round the last filled one were these, in eV.

```
 spin component 1
 k-point     1 :       0.2300   -0.2300    0.5000
  band No.  band energies     occupation
    471       1.3733      1.00000
    472       1.3839      1.00000
    473       1.4219      1.00000
    474       1.4345      1.00000
    475       1.4500      1.00000
    476       1.4614      1.00000
    477       2.8803      0.00000
    478       2.8887      0.00000
    479       2.8975      0.00000
    480       2.9062      0.00000
    481       3.0190      0.00000
    482       3.0236      0.00000
 spin component 2
 k-point     1 :       0.2300   -0.2300    0.5000
  band No.  band energies     occupation
    441       0.9080      1.00000
    442       0.9158      1.00000
    443       0.9291      1.00000
    444       0.9570      1.00000
    445       1.0170      1.00000
    446       1.0373      1.00000
    447       4.2531      0.00000
    448       4.2716      0.00000
    449       4.2782      0.00000
    450       4.2866      0.00000
    451       4.3336      0.00000
    452       4.3380      0.00000
```

The mean potential at the atoms differs from the perfect cell's so that +0.025 eV is added to each, and the perfect cell's highest filled level, 1.504 eV, is taken away. The shares are from VASP's projections on the atoms.

| Spin | Band | Level (eV) | Filling | Atoms spanned | Largest shares |
|---|---|---|---|---|---|
| up | 476 | −0.02 | 1.00 | 23.2 | Mn75 9%, Mn78 8%, Mn79 7% |
| up | 477 | 1.40 | 0.00 | 6.2 | Cu91 32%, Cu88 19%, Cu95 10% |
| down | 446 | −0.44 | 1.00 | 33.4 | Cl67 6%, Cl71 6%, Cl31 5% |
| down | 447 | 2.77 | 0.00 | 2.2 | Ni85 62%, Ni84 26%, Cl45 3% |

E_defect − E_perfect = −927.6540 − (−929.3027) = 1.649 eV.

With the second sampling of k the same atoms gave this.

```
   1 F= -.92763942E+03 E0= -.92763942E+03  d E =-.340010E-35  mag=    29.9998
```

There the difference is −927.6394 − (−929.2889) = 1.649 eV. The error bar is √(0.001² + 0.001²), which is rounded to 0.01 eV.

Against the pure elements, with E_F = 0, E_f = 1.649 − (−8.558) + (−10.284) = −0.08 ± 0.01 eV. It becomes −0.08 − (−3.79) + (−3.68) = 0.03 eV when Cl-rich and −0.08 − (−1.82) + (−1.71) = 0.03 eV when Cl-poor.

Another start ended at nearly the same energy, in 73 min of wall time on 16 CPU cores.

```
1 F= -.92764129E+03 E0= -.92764129E+03  d E =-.177586E-13  mag=    30.0000
```

##### Charge −1

VASP printed this energy after each step of the relaxation, in eV, and then these last iterations.

```
   1 F= -.92439787E+03 E0= -.92439018E+03  d E =-.153756E-01  mag=    31.0014
   1 F= -.92464541E+03 E0= -.92463768E+03  d E =-.924645E+03  mag=    26.9996
   2 F= -.92467173E+03 E0= -.92466401E+03  d E =-.924672E+03  mag=    27.0001
   3 F= -.92468049E+03 E0= -.92467276E+03  d E =-.924680E+03  mag=    26.9994
   4 F= -.92468292E+03 E0= -.92467516E+03  d E =-.924683E+03  mag=    27.0007
   5 F= -.92468450E+03 E0= -.92467674E+03  d E =-.924684E+03  mag=    26.9994
   1 F= -.92468489E+03 E0= -.92467714E+03  d E =-.154955E-01  mag=    27.0000

       N       E                     dE             d eps       ncg     rms          rms(c)
...
DAV:  21    -0.924683157922E+03   -0.14309E-01   -0.77941E-03  1896   0.342E-01    0.136E+00
DAV:  22    -0.924682381364E+03    0.77656E-03   -0.80720E-03  1824   0.309E-01    0.109E+00
DAV:  23    -0.924683750084E+03   -0.13687E-02   -0.23195E-03  1936   0.226E-01    0.784E-01
DAV:  24    -0.924684085284E+03   -0.33520E-03   -0.14018E-03  1340   0.120E-01    0.389E-01
DAV:  25    -0.924684875648E+03   -0.79036E-03   -0.61083E-04  1324   0.725E-02    0.436E-01
DAV:  26    -0.924684885958E+03   -0.10310E-04   -0.11270E-03  1068   0.966E-02
   1 F= -.92468489E+03 E0= -.92467714E+03  d E =-.154955E-01  mag=    27.0000

  free  energy   TOTEN  =      -924.68488596 eV
  energy  without entropy=     -924.66939042  energy(sigma->0) =     -924.67713819
```

It started from the perfect crystal's positions, with the bonds round one or two ions bent to hold the extra charge, slightly shaken. In 7 steps F fell by 0.29 eV, E0 ended at −924.6771 eV, and the largest force ended at 0.025 eV/Å. The cell's moment is 27.00 μB, against 32.00 without the defect. The relaxation and the second sampling of k took 66 min of wall time on 16 CPU cores.

Its atoms are Cl 1 to 72, Mn 73 to 80, Ni 81 to 87, Cu 88 to 95 and Zn 96 to 108. These are the relaxed atoms nearest to the defect, and any others that moved far, with the moments that VASP found in their spheres.

| Atom | From the defect (Å) | Offset x, y, z (Å) | Moved (Å) | Moment (μB) |
|---|---|---|---|---|
| Zn96 (the defect's) | 0.00 | 0.00 0.00 0.00 | 0.02 | 0.00 |
| Cl20 | 2.41 | 1.02 0.86 2.01 | 0.03 | 0.00 |
| Cl3 | 2.42 | −1.01 2.17 −0.38 | 0.03 | 0.00 |
| Cl18 | 2.44 | 1.05 −2.18 0.31 | 0.06 | 0.00 |
| Cl4 | 2.46 | −1.04 −0.87 −2.06 | 0.06 | 0.00 |
| Cl5 | 2.49 | −2.09 −0.66 1.18 | 0.07 | 0.00 |
| Cl1 | 2.51 | 2.10 0.66 −1.22 | 0.06 | 0.00 |
| Zn108 | 3.49 | −0.02 3.07 1.67 | 0.01 | 0.00 |
| Zn98 | 3.49 | 0.00 −3.04 −1.71 | 0.02 | 0.00 |
| Zn99 | 3.57 | −3.12 −1.51 −0.84 | 0.02 | 0.00 |
| Zn105 | 3.57 | 3.12 −1.51 −0.86 | 0.01 | 0.00 |
| Zn103 | 3.58 | 3.13 1.53 0.83 | 0.02 | 0.00 |
| Zn97 | 3.58 | −3.13 1.53 0.84 | 0.03 | 0.00 |
| Cl14 | 4.26 | −2.06 −3.70 −0.50 | 0.02 | 0.02 |

On the way, 1 of the magnetic ions' moments turned over, so this energy also has that change of spin order in it.

VASP's levels round the last filled one were these, in eV.

```
 spin component 1
 k-point     1 :       0.2300   -0.2300    0.5000
  band No.  band energies     occupation
    470       1.3584      1.00000
    471       1.3950      1.00000
    472       1.4011      1.00000
    473       1.4445      1.00000
    474       1.4812      1.00000
    475       3.0623      0.49125
    476       3.0694      0.29859
    477       3.0763      0.15481
    478       3.0845      0.05536
    479       3.1743      0.00000
    480       3.1758      0.00000
    481       3.2283      0.00000
 spin component 2
 k-point     1 :       0.2300   -0.2300    0.5000
  band No.  band energies     occupation
    443       1.1564      1.00000
    444       1.1795      1.00000
    445       1.1893      1.00000
    446       1.2322      1.00000
    447       1.2683      1.00000
    448       1.2805      1.00000
    449       4.1401      0.00000
    450       4.1515      0.00000
    451       4.2386      0.00000
    452       4.2967      0.00000
    453       5.4427      0.00000
    454       5.5545      0.00000
```

The mean potential at the atoms differs from the perfect cell's so that −0.020 eV is added to each, and the perfect cell's highest filled level, 1.504 eV, is taken away. The shares are from VASP's projections on the atoms.

| Spin | Band | Level (eV) | Filling | Atoms spanned | Largest shares |
|---|---|---|---|---|---|
| up | 475 | 1.54 | 0.49 | 7.2 | Cu95 21%, Cu88 20%, Cu92 17% |
| up | 476 | 1.55 | 0.30 | 7.1 | Cu88 23%, Cu92 18%, Cu95 17% |
| down | 448 | −0.24 | 1.00 | 16.2 | Cu88 14%, Cl27 10%, Cl62 9% |
| down | 449 | 2.62 | 0.00 | 1.3 | Ni81 87%, Cl8 4%, Cl9 4% |

The orbital that holds the electron, or part of it, spans 7.1 atoms and lies near the conduction band's edge, so the electron has gone to the band. From this start the defect doesn't localise that carrier, so this isn't counted as a charge state of its own. The carrier is taken as free, which leaves out any weaker binding.

##### Its transition levels

Only charge 0 counts as a state of its own, so no level is found.

#### The Cu vacancy, on site Cu4

##### Charge 0, from Cu1

VASP printed this energy after each step of the relaxation, in eV, and then these last iterations.

```
   1 F= -.91564554E+03 E0= -.91564131E+03  d E =-.845554E-02  mag=    31.0000
   1 F= -.91604219E+03 E0= -.91603714E+03  d E =-.916042E+03  mag=    31.0000
   2 F= -.91603643E+03 E0= -.91603141E+03  d E =-.916036E+03  mag=    31.0000
   3 F= -.91537500E+03 E0= -.91537353E+03  d E =-.915375E+03  mag=    31.0000
   4 F= -.91601243E+03 E0= -.91600884E+03  d E =-.916012E+03  mag=    31.0000
   5 F= -.91607215E+03 E0= -.91606786E+03  d E =-.916072E+03  mag=    31.0000
   6 F= -.91605617E+03 E0= -.91605290E+03  d E =-.916056E+03  mag=    31.0000
   7 F= -.91609026E+03 E0= -.91608665E+03  d E =-.916090E+03  mag=    31.0000
   8 F= -.91590818E+03 E0= -.91590481E+03  d E =-.915908E+03  mag=    31.0000
   9 F= -.91608949E+03 E0= -.91608611E+03  d E =-.916089E+03  mag=    31.0000
  10 F= -.91609857E+03 E0= -.91609516E+03  d E =-.916099E+03  mag=    31.0000
  11 F= -.91577632E+03 E0= -.91577320E+03  d E =-.915776E+03  mag=    31.0000
  12 F= -.91607870E+03 E0= -.91607548E+03  d E =-.916079E+03  mag=    31.0000
  13 F= -.91591039E+03 E0= -.91590833E+03  d E =-.915910E+03  mag=    31.0000
  14 F= -.91608349E+03 E0= -.91608101E+03  d E =-.916083E+03  mag=    31.0000
  15 F= -.91610056E+03 E0= -.91609796E+03  d E =-.916101E+03  mag=    31.0000
  16 F= -.91603391E+03 E0= -.91603102E+03  d E =-.916034E+03  mag=    31.0000
  17 F= -.91611968E+03 E0= -.91611689E+03  d E =-.916120E+03  mag=    31.0000
  18 F= -.91612937E+03 E0= -.91612666E+03  d E =-.916129E+03  mag=    31.0000
  19 F= -.91551233E+03 E0= -.91551000E+03  d E =-.915512E+03  mag=    31.0000
  20 F= -.91608703E+03 E0= -.91608442E+03  d E =-.916087E+03  mag=    31.0000
  21 F= -.91613228E+03 E0= -.91612962E+03  d E =-.916132E+03  mag=    31.0000
  22 F= -.91614043E+03 E0= -.91613777E+03  d E =-.916140E+03  mag=    31.0000
  23 F= -.91589338E+03 E0= -.91589070E+03  d E =-.915893E+03  mag=    31.0000
  24 F= -.91612635E+03 E0= -.91612373E+03  d E =-.916126E+03  mag=    31.0000
  25 F= -.91614038E+03 E0= -.91613778E+03  d E =-.916140E+03  mag=    31.0000
  26 F= -.91599318E+03 E0= -.91599078E+03  d E =-.915993E+03  mag=    31.0000
  27 F= -.91613152E+03 E0= -.91612885E+03  d E =-.916132E+03  mag=    31.0000
  28 F= -.91614343E+03 E0= -.91614076E+03  d E =-.916143E+03  mag=    31.0000
  29 F= -.91595848E+03 E0= -.91595625E+03  d E =-.915958E+03  mag=    31.0000
   1 F= -.91614538E+03 E0= -.91614286E+03  d E =-.504539E-02  mag=    31.0000

       N       E                     dE             d eps       ncg     rms          rms(c)
DAV:   1    -0.916145343818E+03   -0.91615E+03   -0.30616E-03  1200   0.216E-01    0.218E-01
DAV:   2    -0.916145376427E+03   -0.32609E-04   -0.60184E-04  1084   0.783E-02    0.211E-01
DAV:   3    -0.916145378522E+03   -0.20945E-05   -0.23615E-04  1064   0.344E-02
   1 F= -.91614538E+03 E0= -.91614286E+03  d E =-.504539E-02  mag=    31.0000

  free  energy   TOTEN  =      -916.14537852 eV
  energy  without entropy=     -916.14033313  energy(sigma->0) =     -916.14285583
```

It started from PET-OMat's structure, with the bonds round one or two ions bent to hold the extra charge, slightly shaken. In 31 steps F fell by 0.50 eV, E0 ended at −916.1429 eV, and the largest force ended at 0.419 eV/Å. The cell's moment is 31.00 μB, against 32.00 without the defect. The relaxation and the second sampling of k took 359 min of wall time on 16 CPU cores.

Its atoms are Cl 1 to 72, Mn 73 to 80, Ni 81 to 88, Cu 89 to 95 and Zn 96 to 107. These are the relaxed atoms nearest to the defect, and any others that moved far, with the moments that VASP found in their spheres.

| Atom | From the defect (Å) | Offset x, y, z (Å) | Moved (Å) | Moment (μB) |
|---|---|---|---|---|
| Cl27 | 2.38 | −1.04 2.13 −0.26 | 0.26 | −0.31 |
| Cl62 | 2.42 | 0.95 0.89 2.05 | 0.19 | −0.28 |
| Cl10 | 2.54 | −0.96 −0.90 −2.17 | 0.22 | −0.01 |
| Cl24 | 2.56 | 0.98 −2.32 0.43 | 0.23 | −0.01 |
| Cl43 | 2.58 | 2.23 0.66 −1.12 | 0.12 | −0.17 |
| Cl29 | 2.61 | −2.25 −0.60 1.18 | 0.08 | −0.19 |
| Zn101 | 3.33 | −2.86 −1.41 −0.97 | 0.31 | 0.00 |
| Cu90 | 3.34 | −0.02 2.90 1.65 | 0.03 | −0.62 |
| Zn96 | 3.35 | 0.01 −2.95 −1.58 | 0.12 | 0.00 |
| Zn107 | 3.35 | 2.87 −1.58 −0.66 | 0.30 | 0.00 |
| Cu93 | 3.40 | 2.97 1.40 0.89 | 0.17 | −0.69 |
| Cu89 | 3.46 | −3.03 1.49 0.75 | 0.12 | −0.75 |
| Cl7 | 4.20 | −3.94 0.77 −1.24 | 0.06 | −0.16 |
| Cl65 | 4.24 | 3.99 −0.64 1.29 | 0.06 | −0.13 |

VASP's levels round the last filled one were these, in eV.

```
 spin component 1
 k-point     1 :       0.2300   -0.2300    0.5000
  band No.  band energies     occupation
    465       1.2472      1.00000
    466       1.2568      1.00000
    467       1.2822      1.00000
    468       1.3046      1.00000
    469       1.3422      0.99937
    470       1.3698      0.89893
    471       1.4058      0.10171
    472       1.5582      0.00000
    473       2.0143      0.00000
    474       2.4364      0.00000
    475       2.6547      0.00000
    476       2.6954      0.00000
 spin component 2
 k-point     1 :       0.2300   -0.2300    0.5000
  band No.  band energies     occupation
    434       0.8265      1.00000
    435       0.8586      1.00000
    436       0.8829      1.00000
    437       0.9285      1.00000
    438       0.9912      1.00000
    439       1.0921      1.00000
    440       4.1078      0.00000
    441       4.1169      0.00000
    442       4.1247      0.00000
    443       4.1332      0.00000
    444       4.3823      0.00000
    445       4.3960      0.00000
```

The mean potential at the atoms differs from the perfect cell's so that +0.113 eV is added to each, and the perfect cell's highest filled level, 1.504 eV, is taken away. The shares are from VASP's projections on the atoms.

| Spin | Band | Level (eV) | Filling | Atoms spanned | Largest shares |
|---|---|---|---|---|---|
| up | 470 | −0.02 | 0.90 | 13 | Mn76 22%, Cl15 8%, Cl12 7% |
| up | 471 | 0.02 | 0.10 | 9.2 | Cu93 24%, Cl62 21%, Cl63 5% |
| up | 472 | 0.17 | 0.00 | 4.7 | Cu89 39%, Cl27 23%, Cl26 8% |
| up | 473 | 0.62 | 0.00 | 3.3 | Cu89 50%, Cl29 15%, Cl7 11% |
| up | 474 | 1.05 | 0.00 | 2.7 | Cu93 58%, Cl43 11%, Cl65 9% |
| up | 475 | 1.26 | 0.00 | 2 | Cu91 69%, Cl34 8%, Cl30 7% |
| down | 439 | −0.30 | 1.00 | 8.3 | Cl24 25%, Cl10 19%, Cl62 9% |
| down | 440 | 2.72 | 0.00 | 1.3 | Ni82 86%, Cl12 4%, Cl25 4% |

The orbital that holds the hole, or part of it, spans 9.2 atoms and lies near the valence band's edge, so the hole has gone to the band. From this start the defect doesn't localise that carrier, so this isn't counted as a charge state of its own. The carrier is taken as free, which leaves out any weaker binding.

##### Charge 0, another start

VASP printed this energy after each step of the relaxation, in eV, and then these last iterations.

```
   1 F= -.91446677E+03 E0= -.91446461E+03  d E =-.431521E-02  mag=    33.0000
   1 F= -.91558382E+03 E0= -.91558206E+03  d E =-.915584E+03  mag=    33.0000
   2 F= -.91562833E+03 E0= -.91562659E+03  d E =-.915628E+03  mag=    33.0000
   3 F= -.91574973E+03 E0= -.91574788E+03  d E =-.915750E+03  mag=    33.0000
   4 F= -.91585851E+03 E0= -.91585635E+03  d E =-.915859E+03  mag=    33.0000
   5 F= -.91586578E+03 E0= -.91586303E+03  d E =-.915866E+03  mag=    33.0000
   6 F= -.91588926E+03 E0= -.91588607E+03  d E =-.915889E+03  mag=    33.0000
   7 F= -.91567792E+03 E0= -.91567354E+03  d E =-.915678E+03  mag=    33.0000
   8 F= -.91590413E+03 E0= -.91590022E+03  d E =-.915904E+03  mag=    33.0000
   9 F= -.91591740E+03 E0= -.91591341E+03  d E =-.915917E+03  mag=    33.0000
  10 F= -.91528857E+03 E0= -.91528475E+03  d E =-.915289E+03  mag=    33.0000
  11 F= -.91590613E+03 E0= -.91590237E+03  d E =-.915906E+03  mag=    33.0000
  12 F= -.91591444E+03 E0= -.91591061E+03  d E =-.915914E+03  mag=    33.0000
  13 F= -.91582747E+03 E0= -.91582414E+03  d E =-.915827E+03  mag=    33.0000
  14 F= -.91593174E+03 E0= -.91592824E+03  d E =-.915932E+03  mag=    33.0000
  15 F= -.91593931E+03 E0= -.91593593E+03  d E =-.915939E+03  mag=    33.0000
  16 F= -.91566809E+03 E0= -.91566461E+03  d E =-.915668E+03  mag=    33.0000
  17 F= -.91591106E+03 E0= -.91590778E+03  d E =-.915911E+03  mag=    33.0000
  18 F= -.91594185E+03 E0= -.91593856E+03  d E =-.915942E+03  mag=    33.0000
  19 F= -.91594499E+03 E0= -.91594153E+03  d E =-.915945E+03  mag=    33.0000
  20 F= -.91587790E+03 E0= -.91587400E+03  d E =-.915878E+03  mag=    33.0000
  21 F= -.91557317E+03 E0= -.91556856E+03  d E =-.915573E+03  mag=    33.0000
  22 F= -.91584592E+03 E0= -.91584202E+03  d E =-.915846E+03  mag=    33.0000
   1 F= -.91588362E+03 E0= -.91587942E+03  d E =-.838231E-02  mag=    33.0000
   1 F= -.91594929E+03 E0= -.91594599E+03  d E =-.658562E-02  mag=    33.0000

       N       E                     dE             d eps       ncg     rms          rms(c)
DAV:   1    -0.915949729384E+03   -0.91595E+03   -0.17143E-02  1320   0.207E-01    0.668E-01
DAV:   2    -0.915949492070E+03    0.23731E-03   -0.12434E-03  1092   0.107E-01    0.645E-01
DAV:   3    -0.915949287281E+03    0.20479E-03   -0.48545E-04  1004   0.501E-02
   1 F= -.91594929E+03 E0= -.91594599E+03  d E =-.658562E-02  mag=    33.0000

  free  energy   TOTEN  =      -915.94928728 eV
  energy  without entropy=     -915.94270166  energy(sigma->0) =     -915.94599447
```

It started from PET-MAD's structure, with the bonds round one or two ions bent to hold the extra charge, slightly shaken. In 25 steps F fell by 1.48 eV, E0 ended at −915.9460 eV, and the largest force ended at 0.110 eV/Å. The cell's moment is 33.00 μB, against 32.00 without the defect. The relaxation and the second sampling of k took 298 min of wall time on 16 CPU cores.

Its atoms are Cl 1 to 72, Mn 73 to 80, Ni 81 to 88, Cu 89 to 95 and Zn 96 to 107. These are the relaxed atoms nearest to the defect, and any others that moved far, with the moments that VASP found in their spheres.

| Atom | From the defect (Å) | Offset x, y, z (Å) | Moved (Å) | Moment (μB) |
|---|---|---|---|---|
| Cl34 | 2.32 | −0.75 −0.94 −1.99 | 0.14 | −0.03 |
| Cl30 | 2.37 | 0.80 −2.22 0.28 | 0.15 | −0.04 |
| Cl32 | 2.44 | 1.06 0.91 2.00 | 0.11 | −0.20 |
| Cl33 | 2.45 | −1.06 2.19 −0.30 | 0.13 | −0.17 |
| Cl71 | 2.67 | −2.28 −0.70 1.21 | 0.01 | −0.17 |
| Cl31 | 2.68 | 2.30 0.64 −1.22 | 0.01 | −0.16 |
| Cu90 | 3.34 | 0.03 −2.92 −1.61 | 0.02 | 0.04 |
| Ni84 | 3.37 | 0.00 2.95 1.62 | 0.04 | −1.67 |
| Cu94 | 3.41 | −2.99 −1.43 −0.80 | 0.12 | −0.62 |
| Ni87 | 3.44 | −3.02 1.47 0.78 | 0.09 | −1.67 |
| Cu91 | 3.45 | 3.04 −1.45 −0.78 | 0.09 | −0.63 |
| Ni83 | 3.46 | 3.03 1.44 0.83 | 0.10 | −1.67 |
| Cl67 | 4.15 | −3.91 0.64 −1.24 | 0.04 | −0.13 |
| Cl35 | 4.18 | 3.94 −0.71 1.20 | 0.02 | −0.13 |

VASP's levels round the last filled one were these, in eV.

```
 spin component 1
 k-point     1 :       0.2300   -0.2300    0.5000
  band No.  band energies     occupation
    466       1.2265      1.00000
    467       1.2484      1.00000
    468       1.2662      1.00000
    469       1.2852      0.99994
    470       1.3124      0.97298
    471       1.3222      0.89187
    472       1.3553      0.13520
    473       1.7649      0.00000
    474       2.8481      0.00000
    475       2.8558      0.00000
    476       3.0072      0.00000
    477       3.0308      0.00000
 spin component 2
 k-point     1 :       0.2300   -0.2300    0.5000
  band No.  band energies     occupation
    433       1.0726      1.00000
    434       1.0821      1.00000
    435       1.1056      1.00000
    436       1.1383      1.00000
    437       1.1573      1.00000
    438       1.2135      1.00000
    439       1.8494      0.00000
    440       4.0292      0.00000
    441       4.0504      0.00000
    442       4.0656      0.00000
    443       4.0906      0.00000
    444       4.1030      0.00000
```

The mean potential at the atoms differs from the perfect cell's so that +0.108 eV is added to each, and the perfect cell's highest filled level, 1.504 eV, is taken away. The shares are from VASP's projections on the atoms.

| Spin | Band | Level (eV) | Filling | Atoms spanned | Largest shares |
|---|---|---|---|---|---|
| up | 471 | −0.07 | 0.89 | 24.1 | Mn73 12%, Mn77 10%, Mn76 6% |
| up | 472 | −0.04 | 0.14 | 24.3 | Cl32 11%, Mn77 10%, Cl33 6% |
| up | 473 | 0.37 | 0.00 | 4.4 | Cu90 38%, Cl30 18%, Cl34 18% |
| down | 438 | −0.18 | 1.00 | 16.2 | Cl33 12%, Cl31 9%, Cl32 9% |
| down | 439 | 0.45 | 0.00 | 4 | Cu90 42%, Cl30 16%, Cl34 16% |

The orbital that holds the hole, or part of it, spans 24.3 atoms and lies near the valence band's edge, so the hole has gone to the band. From this start the defect doesn't localise that carrier, so this isn't counted as a charge state of its own. The carrier is taken as free, which leaves out any weaker binding.

##### Charge −1

VASP printed this energy after each step of the relaxation, in eV, and then these last iterations.

```
   1 F= -.91402092E+03 E0= -.91402038E+03  d E =-.107758E-02  mag=    32.0000
   1 F= -.91445716E+03 E0= -.91445716E+03  d E =-.914457E+03  mag=    32.0000
   2 F= -.91450492E+03 E0= -.91450492E+03  d E =-.914505E+03  mag=    32.0000
   3 F= -.91452080E+03 E0= -.91452080E+03  d E =-.914521E+03  mag=    32.0000
   4 F= -.91449025E+03 E0= -.91449025E+03  d E =-.914490E+03  mag=    32.0000
   5 F= -.91452465E+03 E0= -.91452465E+03  d E =-.914525E+03  mag=    32.0000
   6 F= -.91453043E+03 E0= -.91453043E+03  d E =-.914530E+03  mag=    32.0000
   7 F= -.91449165E+03 E0= -.91449165E+03  d E =-.914492E+03  mag=    32.0000
   8 F= -.91450382E+03 E0= -.91450382E+03  d E =-.914504E+03  mag=    32.0000
   9 F= -.91338274E+03 E0= -.91338274E+03  d E =-.913383E+03  mag=    32.0000
  10 F= -.91450385E+03 E0= -.91450385E+03  d E =-.914504E+03  mag=    32.0000
  11 F= -.91451465E+03 E0= -.91451465E+03  d E =-.914515E+03  mag=    32.0000
  12 F= -.91428695E+03 E0= -.91428695E+03  d E =-.914287E+03  mag=    32.0000
   1 F= -.91451533E+03 E0= -.91451533E+03  d E =-.256387E-06  mag=    32.0000
   1 F= -.91453102E+03 E0= -.91453102E+03  d E =-.748384E-07  mag=    32.0000

       N       E                     dE             d eps       ncg     rms          rms(c)
DAV:   1    -0.914531001916E+03   -0.91453E+03   -0.55748E-04  1088   0.136E-01    0.467E-02
DAV:   2    -0.914531015759E+03   -0.13843E-04   -0.19545E-04  1056   0.400E-02    0.431E-02
DAV:   3    -0.914531023297E+03   -0.75384E-05   -0.82438E-05  1016   0.228E-02
   1 F= -.91453102E+03 E0= -.91453102E+03  d E =-.748384E-07  mag=    32.0000

  free  energy   TOTEN  =      -914.53102330 eV
  energy  without entropy=     -914.53102322  energy(sigma->0) =     -914.53102326
```

It has 1 hole more than the nominal charges would give. It started from the perfect crystal's positions, with the bonds round one or two ions bent to hold the extra charge, slightly shaken. In 15 steps F fell by 0.51 eV, E0 ended at −914.5310 eV, and the largest force ended at 0.079 eV/Å. The cell's moment is 32.00 μB, against 32.00 without the defect. The relaxation and the second sampling of k took 168 min of wall time on 16 CPU cores.

Its atoms are Cl 1 to 72, Mn 73 to 80, Ni 81 to 88, Cu 89 to 95 and Zn 96 to 107. These are the relaxed atoms nearest to the defect, and any others that moved far, with the moments that VASP found in their spheres.

| Atom | From the defect (Å) | Offset x, y, z (Å) | Moved (Å) | Moment (μB) |
|---|---|---|---|---|
| Cl34 | 2.24 | −0.74 −0.87 −1.93 | 0.11 | −0.36 |
| Cl30 | 2.28 | 0.77 −2.12 0.33 | 0.08 | −0.35 |
| Cl32 | 2.43 | 1.06 0.91 1.99 | 0.11 | −0.19 |
| Cl33 | 2.45 | −1.08 2.18 −0.30 | 0.12 | −0.18 |
| Cl31 | 2.69 | 2.30 0.64 −1.24 | 0.03 | −0.16 |
| Cl71 | 2.70 | −2.31 −0.70 1.22 | 0.04 | −0.15 |
| Ni84 | 3.35 | −0.02 2.94 1.62 | 0.07 | −1.67 |
| Cu90 | 3.39 | 0.02 −2.97 −1.63 | 0.05 | −0.61 |
| Cu94 | 3.42 | −3.00 −1.43 −0.79 | 0.12 | −0.63 |
| Cu91 | 3.43 | 3.01 −1.45 −0.77 | 0.11 | −0.63 |
| Ni83 | 3.46 | 3.03 1.46 0.82 | 0.09 | −1.67 |
| Ni87 | 3.47 | −3.05 1.47 0.79 | 0.07 | −1.67 |
| Cl35 | 4.18 | 3.94 −0.69 1.20 | 0.01 | −0.13 |
| Cl67 | 4.18 | −3.95 0.64 −1.22 | 0.00 | −0.13 |

VASP's levels round the last filled one were these, in eV.

```
 spin component 1
 k-point     1 :       0.2300   -0.2300    0.5000
  band No.  band energies     occupation
    466       1.2739      1.00000
    467       1.2934      1.00000
    468       1.3117      1.00000
    469       1.3282      1.00000
    470       1.3472      1.00000
    471       1.3923      1.00000
    472       1.5305      0.00000
    473       2.8249      0.00000
    474       2.8362      0.00000
    475       2.9816      0.00000
    476       3.0111      0.00000
    477       3.2107      0.00000
 spin component 2
 k-point     1 :       0.2300   -0.2300    0.5000
  band No.  band energies     occupation
    434       1.1051      1.00000
    435       1.1277      1.00000
    436       1.1613      1.00000
    437       1.1748      1.00000
    438       1.2027      1.00000
    439       1.2767      1.00000
    440       4.0625      0.00000
    441       4.0651      0.00000
    442       4.0868      0.00000
    443       4.0906      0.00000
    444       4.0966      0.00000
    445       4.0985      0.00000
```

The mean potential at the atoms differs from the perfect cell's so that +0.072 eV is added to each, and the perfect cell's highest filled level, 1.504 eV, is taken away. The shares are from VASP's projections on the atoms.

| Spin | Band | Level (eV) | Filling | Atoms spanned | Largest shares |
|---|---|---|---|---|---|
| up | 471 | −0.04 | 1.00 | 21.2 | Cl71 9%, Cl32 9%, Cl34 8% |
| up | 472 | 0.10 | 0.00 | 5 | Cl34 31%, Cl30 30%, Cl32 9% |
| down | 439 | −0.16 | 1.00 | 9.2 | Cl33 19%, Cl32 18%, Ni84 15% |
| down | 440 | 2.63 | 0.00 | 3.8 | Ni85 43%, Ni86 22%, Ni82 15% |

VASP's potentials at the atoms were these, in eV.

```
       1 -96.4327       2 -96.1899       3 -96.3480       4 -96.3991       5 -96.3957
       6 -96.2696       7 -96.0467       8 -96.3290       9 -96.3416      10 -96.3522
      11 -96.2850      12 -96.3372      13 -96.3397      14 -96.3469      15 -96.3568
      16 -96.3071      17 -96.3228      18 -96.3855      19 -96.1906      20 -96.3191
      21 -96.1670      22 -96.0189      23 -96.1153      24 -96.3856      25 -96.2495
      26 -96.0603      27 -96.0546      28 -96.2570      29 -96.0388      30 -95.9831
      31 -95.3748      32 -95.3525      33 -95.3055      34 -95.9902      35 -95.7592
      36 -96.0792      37 -96.4235      38 -96.1889      39 -96.3664      40 -96.4220
      41 -96.4268      42 -96.2385      43 -96.0598      44 -96.3570      45 -96.3086
      46 -96.3710      47 -96.3003      48 -96.3525      49 -96.3384      50 -96.3491
      51 -96.3366      52 -96.3255      53 -96.3250      54 -96.3981      55 -96.1139
      56 -96.3198      57 -96.1896      58 -96.0683      59 -96.1878      60 -96.3855
      61 -96.3012      62 -96.1447      63 -96.1478      64 -96.2256      65 -96.0616
      66 -96.0416      67 -95.7559      68 -96.1670      69 -96.1627      70 -96.0514
      71 -95.3621      72 -96.0336      73 -77.1067      74 -77.2344      75 -77.2140
      76 -77.2156      77 -77.0827      78 -77.1502      79 -77.1995      80 -77.2109
      81 -95.3869      82 -95.4089      83 -94.6922      84 -94.7666      85 -95.3944
      86 -95.4065      87 -94.6921      88 -95.0700      89 -74.6456      90 -74.2859
      91 -74.2976      92 -74.6537      93 -74.5214      94 -74.2914      95 -74.4994
      96 -41.8647      97 -41.9422      98 -41.9422      99 -41.6862     100 -41.7683
     101 -41.7495     102 -41.8774     103 -41.9500     104 -41.9522     105 -41.6911
     106 -41.7937     107 -41.7479
```

The point-charge model gives +0.217 eV for the images. Beyond 6.23 Å the 52 far atoms' potentials differ from the model's by +0.106 V, with a scatter of 0.061 V. So E_corr = 0.217 − (−1)(0.106) = +0.322 eV.

E_defect − E_perfect = −914.5310 − (−929.3027) = 14.772 eV.

With the second sampling of k the same atoms gave this.

```
   1 F= -.91451781E+03 E0= -.91451781E+03  d E =-.361410E-07  mag=    32.0000
```

There the difference is −914.5178 − (−929.2889) = 14.771 eV. The error bar is √(0.001² + 0.061² + 0.004²), which is rounded to 0.06 eV.

Against the pure elements, with E_F = 0, E_f = 14.772 + (0.322) + (−9.420) + (−1)(1.508) = 4.17 ± 0.06 eV. It becomes 4.17 + (−2.20) = 1.96 eV when Cl-rich and 4.17 + (−0.23) = 3.94 eV when Cl-poor.

##### Charge −2, from Cu1

VASP printed this energy after each step of the relaxation, in eV, and then these last iterations.

```
   1 F= -.91199393E+03 E0= -.91199393E+03  d E =-.141811E-11  mag=    33.0000
   1 F= -.91284791E+03 E0= -.91284791E+03  d E =-.912848E+03  mag=    33.0000
   2 F= -.91303459E+03 E0= -.91303459E+03  d E =-.913035E+03  mag=    33.0000
   3 F= -.91307981E+03 E0= -.91307981E+03  d E =-.913080E+03  mag=    33.0000
   4 F= -.91310424E+03 E0= -.91310424E+03  d E =-.913104E+03  mag=    33.0000
   5 F= -.91311065E+03 E0= -.91311065E+03  d E =-.913111E+03  mag=    33.0000
   6 F= -.91311508E+03 E0= -.91311508E+03  d E =-.913115E+03  mag=    33.0000
   7 F= -.91311555E+03 E0= -.91311555E+03  d E =-.913116E+03  mag=    33.0000
   8 F= -.91311731E+03 E0= -.91311731E+03  d E =-.913117E+03  mag=    33.0000
   9 F= -.91311733E+03 E0= -.91311733E+03  d E =-.913117E+03  mag=    33.0000
  10 F= -.91311898E+03 E0= -.91311898E+03  d E =-.913119E+03  mag=    33.0000
  11 F= -.91311841E+03 E0= -.91311841E+03  d E =-.913118E+03  mag=    33.0000
  12 F= -.91311970E+03 E0= -.91311970E+03  d E =-.913120E+03  mag=    33.0000
  13 F= -.91311911E+03 E0= -.91311911E+03  d E =-.913119E+03  mag=    33.0000
   1 F= -.91312036E+03 E0= -.91312036E+03  d E =-.188620E-15  mag=    33.0000

       N       E                     dE             d eps       ncg     rms          rms(c)
...
DAV:   6    -0.913122950926E+03   -0.16731E-03   -0.51325E-03  2400   0.172E-01    0.518E-01
DAV:   7    -0.913122221943E+03    0.72898E-03   -0.19739E-04  1112   0.151E-01    0.451E-01
DAV:   8    -0.913120872159E+03    0.13498E-02   -0.81670E-03  3072   0.530E-01    0.303E-01
DAV:   9    -0.913120639229E+03    0.23293E-03   -0.26869E-03  2136   0.146E-01    0.260E-01
DAV:  10    -0.913120379335E+03    0.25989E-03   -0.15484E-03  1936   0.140E-01    0.170E-01
DAV:  11    -0.913120361498E+03    0.17837E-04   -0.30017E-04  1072   0.596E-02
   1 F= -.91312036E+03 E0= -.91312036E+03  d E =-.188620E-15  mag=    33.0000

  free  energy   TOTEN  =      -913.12036150 eV
  energy  without entropy=     -913.12036150  energy(sigma->0) =     -913.12036150
```

At this charge every ion could keep its nominal one. It started from the perfect crystal's positions, slightly shaken. In 15 steps F fell by 1.13 eV, E0 ended at −913.1204 eV, and the largest force ended at 0.081 eV/Å. The cell's moment is 33.00 μB, against 32.00 without the defect. The relaxation and the second sampling of k took 74 min of wall time on 16 CPU cores.

Its atoms are Cl 1 to 72, Mn 73 to 80, Ni 81 to 88, Cu 89 to 95 and Zn 96 to 107. These are the relaxed atoms nearest to the defect, and any others that moved far, with the moments that VASP found in their spheres.

| Atom | From the defect (Å) | Offset x, y, z (Å) | Moved (Å) | Moment (μB) |
|---|---|---|---|---|
| Cl62 | 2.41 | 0.84 0.88 2.08 | 0.13 | −0.10 |
| Cl27 | 2.44 | −0.86 2.25 −0.37 | 0.14 | −0.11 |
| Cl10 | 2.57 | −0.96 −0.92 −2.20 | 0.26 | 0.00 |
| Cl24 | 2.57 | 1.01 −2.33 0.42 | 0.24 | 0.00 |
| Cl29 | 2.62 | −2.26 −0.61 1.18 | 0.08 | −0.09 |
| Cl43 | 2.65 | 2.27 0.70 −1.17 | 0.04 | 0.09 |
| Cu90 | 3.31 | −0.02 2.89 1.60 | 0.04 | −0.61 |
| Zn96 | 3.31 | 0.02 −2.91 −1.57 | 0.15 | 0.00 |
| Zn101 | 3.31 | −2.87 −1.36 −0.94 | 0.31 | 0.00 |
| Zn107 | 3.32 | 2.89 −1.49 −0.66 | 0.27 | 0.00 |
| Cu93 | 3.33 | 2.90 1.39 0.90 | 0.23 | 0.65 |
| Cu89 | 3.35 | −2.92 1.50 0.68 | 0.26 | −0.65 |
| Cl7 | 4.24 | −3.97 0.72 −1.27 | 0.08 | −0.06 |
| Cl65 | 4.24 | 3.99 −0.67 1.27 | 0.05 | 0.07 |

On the way, 3 of the magnetic ions' moments turned over, so this energy also has that change of spin order in it.

VASP's levels round the last filled one were these, in eV.

```
 spin component 1
 k-point     1 :       0.2300   -0.2300    0.5000
  band No.  band energies     occupation
    467       1.2503      1.00000
    468       1.3205      1.00000
    469       1.4937      1.00000
    470       1.5099      1.00000
    471       1.6661      1.00000
    472       1.7231      1.00000
    473       2.8809      0.00000
    474       3.1333      0.00000
    475       3.1782      0.00000
    476       3.2689      0.00000
    477       3.6620      0.00000
    478       4.0436      0.00000
 spin component 2
 k-point     1 :       0.2300   -0.2300    0.5000
  band No.  band energies     occupation
    434       1.1663      1.00000
    435       1.4108      1.00000
    436       1.4185      1.00000
    437       1.5862      1.00000
    438       1.6014      1.00000
    439       1.7006      1.00000
    440       2.8710      0.00000
    441       3.2682      0.00000
    442       3.9371      0.00000
    443       3.9440      0.00000
    444       3.9509      0.00000
    445       3.9576      0.00000
```

The mean potential at the atoms differs from the perfect cell's so that +0.056 eV is added to each, and the perfect cell's highest filled level, 1.504 eV, is taken away. The shares are from VASP's projections on the atoms.

| Spin | Band | Level (eV) | Filling | Atoms spanned | Largest shares |
|---|---|---|---|---|---|
| up | 471 | 0.22 | 1.00 | 4.9 | Cl27 39%, Cu89 18%, Cl62 13% |
| up | 472 | 0.28 | 1.00 | 4.9 | Cl27 37%, Cl62 24%, Cu89 10% |
| up | 473 | 1.43 | 0.00 | 2 | Cu91 69%, Cl30 9%, Cl34 8% |
| down | 437 | 0.14 | 1.00 | 6.9 | Cl62 25%, Cl27 19%, Cu90 16% |
| down | 438 | 0.15 | 1.00 | 5.7 | Cl62 34%, Cu93 20%, Cl27 12% |
| down | 439 | 0.25 | 1.00 | 4 | Cl62 36%, Cl27 33%, Cu90 6% |
| down | 440 | 1.42 | 0.00 | 2 | Cu95 69%, Cl70 9%, Cl66 8% |

VASP's potentials at the atoms were these, in eV.

```
       1 -96.1933       2 -96.4672       3 -95.9104       4 -96.2493       5 -96.0463
       6 -96.4415       7 -95.5977       8 -96.4668       9 -96.4433      10 -95.2520
      11 -96.4603      12 -96.3859      13 -96.3279      14 -96.2872      15 -96.2748
      16 -96.4306      17 -96.3032      18 -96.2690      19 -96.4823      20 -95.9332
      21 -96.4459      22 -96.4181      23 -96.4673      24 -95.2575      25 -96.5031
      26 -95.8963      27 -94.7267      28 -96.4453      29 -95.3509      30 -95.8592
      31 -95.7692      32 -96.4708      33 -96.4740      34 -96.0274      35 -95.8038
      36 -96.4341      37 -96.0491      38 -96.4554      39 -95.9683      40 -96.3224
      41 -96.1835      42 -96.4855      43 -95.3497      44 -96.4398      45 -96.4926
      46 -95.8215      47 -96.4790      48 -96.4175      49 -96.3686      50 -96.2998
      51 -96.2844      52 -96.4439      53 -96.3372      54 -96.2551      55 -96.4696
      56 -95.9271      57 -96.4579      58 -96.4404      59 -96.5058      60 -95.8272
      61 -96.4730      62 -94.7424      63 -95.8702      64 -96.4695      65 -95.6263
      66 -96.0341      67 -95.9688      68 -96.5020      69 -96.4264      70 -95.8578
      71 -95.9998      72 -96.4640      73 -77.3351      74 -77.3221      75 -77.2795
      76 -77.2086      77 -77.3365      78 -77.3553      79 -77.2855      80 -77.2318
      81 -95.1331      82 -95.5398      83 -95.0728      84 -95.4022      85 -95.1417
      86 -95.5479      87 -95.2104      88 -95.4079      89 -74.2051      90 -73.8218
      91 -74.5726      92 -74.3303      93 -74.2065      94 -74.3787      95 -74.5883
      96 -41.2979      97 -41.9118      98 -41.7599      99 -42.0093     100 -42.0513
     101 -41.2045     102 -41.4965     103 -41.9071     104 -41.8430     105 -42.0278
     106 -42.0838     107 -41.2011
```

The point-charge model gives +0.867 eV for the images. Beyond 6.23 Å the 52 far atoms' potentials differ from the model's by +0.082 V, with a scatter of 0.109 V. So E_corr = 0.867 − (−2)(0.082) = +1.031 eV.

E_defect − E_perfect = −913.1204 − (−929.3027) = 16.182 eV.

With the second sampling of k the same atoms gave this.

```
   1 F= -.91310698E+03 E0= -.91310698E+03  d E =-.530738E-16  mag=    32.9999
```

There the difference is −913.1070 − (−929.2889) = 16.182 eV. The error bar is √(0.000² + 0.219² + 0.006²), which is rounded to 0.22 eV.

Against the pure elements, with E_F = 0, E_f = 16.182 + (1.031) + (−9.420) + (−2)(1.508) = 4.78 ± 0.22 eV. It becomes 4.78 + (−2.20) = 2.58 eV when Cl-rich and 4.78 + (−0.23) = 4.55 eV when Cl-poor.

##### Charge −2, another start

VASP printed this energy after each step of the relaxation, in eV, and then these last iterations.

```
   1 F= -.91205692E+03 E0= -.91205692E+03  d E =-.894760E-15  mag=    33.0000
   1 F= -.91270420E+03 E0= -.91270420E+03  d E =-.912704E+03  mag=    33.0000
   2 F= -.91285869E+03 E0= -.91285869E+03  d E =-.912859E+03  mag=    33.0000
   3 F= -.91288372E+03 E0= -.91288372E+03  d E =-.912884E+03  mag=    33.0000
   4 F= -.91289465E+03 E0= -.91289465E+03  d E =-.912895E+03  mag=    33.0000
   5 F= -.91289733E+03 E0= -.91289733E+03  d E =-.912897E+03  mag=    33.0000
   6 F= -.91290181E+03 E0= -.91290181E+03  d E =-.912902E+03  mag=    33.0000
   7 F= -.91289638E+03 E0= -.91289638E+03  d E =-.912896E+03  mag=    33.0000
   8 F= -.91290498E+03 E0= -.91290498E+03  d E =-.912905E+03  mag=    33.0000
   9 F= -.91290432E+03 E0= -.91290432E+03  d E =-.912904E+03  mag=    33.0000
  10 F= -.91290541E+03 E0= -.91290541E+03  d E =-.912905E+03  mag=    33.0000
  11 F= -.91290528E+03 E0= -.91290528E+03  d E =-.912905E+03  mag=    33.0000
  12 F= -.91290578E+03 E0= -.91290578E+03  d E =-.912906E+03  mag=    33.0000
  13 F= -.91290520E+03 E0= -.91290520E+03  d E =-.912905E+03  mag=    33.0000
   1 F= -.91290622E+03 E0= -.91290622E+03  d E =-.347548E-16  mag=    33.0000

       N       E                     dE             d eps       ncg     rms          rms(c)
...
DAV:   4    -0.912905542127E+03    0.23240E-01   -0.10061E-01  2708   0.782E-01    0.463E-01
DAV:   5    -0.912908134082E+03   -0.25920E-02   -0.45238E-02  2736   0.448E-01    0.589E-01
DAV:   6    -0.912908055835E+03    0.78247E-04   -0.27276E-03  2300   0.165E-01    0.415E-01
DAV:   7    -0.912907180197E+03    0.87564E-03   -0.27673E-04  1200   0.203E-01    0.314E-01
DAV:   8    -0.912906336367E+03    0.84383E-03   -0.41932E-03  2816   0.361E-01    0.160E-01
DAV:   9    -0.912906216882E+03    0.11948E-03   -0.16773E-03  1968   0.118E-01
   1 F= -.91290622E+03 E0= -.91290622E+03  d E =-.347548E-16  mag=    33.0000

  free  energy   TOTEN  =      -912.90621688 eV
  energy  without entropy=     -912.90621688  energy(sigma->0) =     -912.90621688
```

At this charge every ion could keep its nominal one. It started from the perfect crystal's positions, slightly shaken. In 15 steps F fell by 0.85 eV, E0 ended at −912.9062 eV, and the largest force ended at 0.057 eV/Å. The cell's moment is 33.00 μB, against 32.00 without the defect. The relaxation and the second sampling of k took 272 min of wall time on 16 CPU cores.

Its atoms are Cl 1 to 72, Mn 73 to 80, Ni 81 to 88, Cu 89 to 95 and Zn 96 to 107. These are the relaxed atoms nearest to the defect, and any others that moved far, with the moments that VASP found in their spheres.

| Atom | From the defect (Å) | Offset x, y, z (Å) | Moved (Å) | Moment (μB) |
|---|---|---|---|---|
| Cl34 | 2.42 | −0.82 −0.88 −2.09 | 0.13 | −0.11 |
| Cl30 | 2.45 | 0.85 −2.26 0.38 | 0.15 | −0.11 |
| Cl32 | 2.51 | 1.06 0.95 2.06 | 0.18 | −0.11 |
| Cl33 | 2.53 | −1.11 2.26 −0.30 | 0.20 | −0.12 |
| Cl31 | 2.62 | 2.26 0.60 −1.18 | 0.06 | −0.15 |
| Cl71 | 2.63 | −2.26 −0.67 1.15 | 0.05 | −0.15 |
| Cu94 | 3.30 | −2.87 −1.36 −0.90 | 0.29 | −0.65 |
| Cu90 | 3.31 | 0.02 −2.90 −1.60 | 0.03 | −0.61 |
| Cu91 | 3.33 | 2.89 −1.50 −0.67 | 0.26 | −0.65 |
| Ni84 | 3.34 | −0.02 2.93 1.61 | 0.08 | −1.67 |
| Ni83 | 3.43 | 3.00 1.43 0.86 | 0.14 | −1.67 |
| Ni87 | 3.47 | −3.04 1.48 0.77 | 0.08 | −1.66 |
| Cl22 | 4.20 | 2.05 3.64 0.46 | 0.03 | −0.08 |
| Cl35 | 4.22 | 3.97 −0.69 1.25 | 0.06 | −0.11 |

On the way, 3 of the magnetic ions' moments turned over, so this energy also has that change of spin order in it.

VASP's levels round the last filled one were these, in eV.

```
 spin component 1
 k-point     1 :       0.2300   -0.2300    0.5000
  band No.  band energies     occupation
    467       1.4330      1.00000
    468       1.4625      1.00000
    469       1.6196      1.00000
    470       1.6598      1.00000
    471       1.7456      1.00000
    472       1.7852      1.00000
    473       3.0771      0.00000
    474       3.0844      0.00000
    475       3.3447      0.00000
    476       3.3498      0.00000
    477       3.6225      0.00000
    478       4.0013      0.00000
 spin component 2
 k-point     1 :       0.2300   -0.2300    0.5000
  band No.  band energies     occupation
    434       1.4171      1.00000
    435       1.4486      1.00000
    436       1.4966      1.00000
    437       1.5436      1.00000
    438       1.6054      1.00000
    439       1.6988      1.00000
    440       2.8982      0.00000
    441       2.9119      0.00000
    442       3.9460      0.00000
    443       3.9585      0.00000
    444       3.9647      0.00000
    445       3.9868      0.00000
```

The mean potential at the atoms differs from the perfect cell's so that +0.056 eV is added to each, and the perfect cell's highest filled level, 1.504 eV, is taken away. The shares are from VASP's projections on the atoms.

| Spin | Band | Level (eV) | Filling | Atoms spanned | Largest shares |
|---|---|---|---|---|---|
| up | 469 | 0.17 | 1.00 | 8.6 | Cl34 22%, Cl30 18%, Cl33 12% |
| up | 470 | 0.21 | 1.00 | 9.2 | Cl30 18%, Cl34 18%, Cu94 14% |
| up | 471 | 0.30 | 1.00 | 6.3 | Cl30 29%, Cl34 24%, Cl32 7% |
| up | 472 | 0.34 | 1.00 | 7.1 | Cl34 25%, Cl30 24%, Cu91 8% |
| up | 473 | 1.63 | 0.00 | 2.1 | Cu93 67%, Cl66 8%, Cl70 8% |
| down | 438 | 0.16 | 1.00 | 7.4 | Cl30 22%, Cl34 19%, Cu90 16% |
| down | 439 | 0.25 | 1.00 | 3.6 | Cl34 37%, Cl30 36%, Cu90 3% |
| down | 440 | 1.45 | 0.00 | 2 | Cu92 69%, Cl26 9%, Cl63 8% |

VASP's potentials at the atoms were these, in eV.

```
       1 -96.5289       2 -96.2468       3 -96.4042       4 -96.5102       5 -96.4791
       6 -96.3011       7 -95.8087       8 -96.4550       9 -96.4057      10 -96.3306
      11 -96.3941      12 -96.4653      13 -96.4495      14 -96.4653      15 -96.4661
      16 -96.4313      17 -96.4597      18 -96.4974      19 -96.2302      20 -96.3754
      21 -96.2096      22 -96.0096      23 -96.1320      24 -96.3938      25 -96.3358
      26 -95.7998      27 -95.8108      28 -96.2901      29 -95.7772      30 -94.7242
      31 -95.2437      32 -94.9281      33 -94.9222      34 -94.7308      35 -95.5687
      36 -96.0822      37 -96.5045      38 -96.2099      39 -96.3846      40 -96.5238
      41 -96.5184      42 -96.3069      43 -96.0185      44 -96.4503      45 -96.4423
      46 -96.3952      47 -96.4225      48 -96.4874      49 -96.4810      50 -96.4798
      51 -96.4843      52 -96.4656      53 -96.4526      54 -96.5007      55 -96.1066
      56 -96.3523      57 -96.2297      58 -96.0649      59 -96.2219      60 -96.3662
      61 -96.3968      62 -95.9676      63 -95.9722      64 -96.2978      65 -96.0017
      66 -95.8876      67 -95.5572      68 -96.1124      69 -96.1006      70 -95.9037
      71 -95.2491      72 -96.0287      73 -77.1866      74 -77.2327      75 -77.3224
      76 -77.3320      77 -77.1710      78 -77.2467      79 -77.3274      80 -77.3535
      81 -95.4729      82 -95.5123      83 -94.5720      84 -94.6550      85 -95.4528
      86 -95.5405      87 -94.5674      88 -95.0777      89 -74.5493      90 -73.8275
      91 -74.1180      92 -74.5591      93 -74.4270      94 -74.1196      95 -74.4030
      96 -41.9273      97 -42.0795      98 -42.0648      99 -41.7364     100 -41.7989
     101 -41.6632     102 -41.9488     103 -42.0803     104 -42.0831     105 -41.7208
     106 -41.8643     107 -41.7833
```

The point-charge model gives +0.867 eV for the images. Beyond 6.23 Å the 52 far atoms' potentials differ from the model's by +0.094 V, with a scatter of 0.091 V. So E_corr = 0.867 − (−2)(0.094) = +1.055 eV.

E_defect − E_perfect = −912.9062 − (−929.3027) = 16.397 eV.

With the second sampling of k the same atoms gave this.

```
   1 F= -.91289257E+03 E0= -.91289257E+03  d E =-.183834E-13  mag=    33.0000
```

There the difference is −912.8926 − (−929.2889) = 16.396 eV. The error bar is √(0.000² + 0.182² + 0.005²), which is rounded to 0.18 eV.

Against the pure elements, with E_F = 0, E_f = 16.397 + (1.055) + (−9.420) + (−2)(1.508) = 5.02 ± 0.18 eV. It becomes 5.02 + (−2.20) = 2.81 eV when Cl-rich and 5.02 + (−0.23) = 4.79 eV when Cl-poor. The first start shown for this charge has a formation energy lower by 0.238 eV, and that one counts.

##### Its transition levels

Its lowest states cross where E_F = (4.78 − (4.17))/1 = 0.61 eV, from −1 to −2.

#### The Cu interstitial, from void 5

##### Charge +2, from void 1

VASP printed this energy after each step of the relaxation, in eV, and then these last iterations.

```
   1 F= -.94295127E+03 E0= -.94295127E+03  d E =-.363933E-12  mag=    33.0000
   1 F= -.94318208E+03 E0= -.94318208E+03  d E =-.943182E+03  mag=    33.0000
   2 F= -.94328614E+03 E0= -.94328614E+03  d E =-.943286E+03  mag=    33.0000
   3 F= -.94333563E+03 E0= -.94333563E+03  d E =-.943336E+03  mag=    33.0000
   4 F= -.94335055E+03 E0= -.94335055E+03  d E =-.943351E+03  mag=    33.0000
   5 F= -.94337296E+03 E0= -.94337296E+03  d E =-.943373E+03  mag=    33.0000
   6 F= -.94318137E+03 E0= -.94318137E+03  d E =-.943181E+03  mag=    33.0000
   7 F= -.94340009E+03 E0= -.94340009E+03  d E =-.943400E+03  mag=    33.0000
   8 F= -.94340624E+03 E0= -.94340624E+03  d E =-.943406E+03  mag=    33.0000
   9 F= -.94339803E+03 E0= -.94339803E+03  d E =-.943398E+03  mag=    33.0000
  10 F= -.94341808E+03 E0= -.94341808E+03  d E =-.943418E+03  mag=    33.0000
  11 F= -.94318211E+03 E0= -.94318211E+03  d E =-.943182E+03  mag=    33.0000
  12 F= -.94342360E+03 E0= -.94342360E+03  d E =-.943424E+03  mag=    33.0000
  13 F= -.94342675E+03 E0= -.94342675E+03  d E =-.943427E+03  mag=    33.0000
  14 F= -.94282947E+03 E0= -.94282947E+03  d E =-.942829E+03  mag=    33.0000
  15 F= -.94340548E+03 E0= -.94340548E+03  d E =-.943405E+03  mag=    33.0000
  16 F= -.94342863E+03 E0= -.94342863E+03  d E =-.943429E+03  mag=    33.0000
  17 F= -.94343099E+03 E0= -.94343099E+03  d E =-.943431E+03  mag=    33.0000
  18 F= -.94334950E+03 E0= -.94334950E+03  d E =-.943349E+03  mag=    33.0000
  19 F= -.94342326E+03 E0= -.94342326E+03  d E =-.943423E+03  mag=    33.0000
  20 F= -.94343071E+03 E0= -.94343071E+03  d E =-.943431E+03  mag=    33.0000
   1 F= -.94343168E+03 E0= -.94343168E+03  d E =-.343253E-17  mag=    33.0000

       N       E                     dE             d eps       ncg     rms          rms(c)
DAV:   1    -0.943431680842E+03   -0.94343E+03   -0.57811E-05  1016   0.221E-02    0.139E-02
DAV:   2    -0.943431682037E+03   -0.11955E-05   -0.18497E-05  1016   0.127E-02    0.125E-02
DAV:   3    -0.943431682823E+03   -0.78628E-06   -0.71885E-06  1016   0.616E-03
   1 F= -.94343168E+03 E0= -.94343168E+03  d E =-.343253E-17  mag=    33.0000

  free  energy   TOTEN  =      -943.43168282 eV
  energy  without entropy=     -943.43168282  energy(sigma->0) =     -943.43168282
```

At this charge every ion could keep its nominal one. It started from PET-OMat's structure, slightly shaken. In 22 steps F fell by 0.48 eV, E0 ended at −943.4317 eV, and the largest force ended at 0.091 eV/Å. The cell's moment is 33.00 μB, against 32.00 without the defect. The relaxation and the second sampling of k took 179 min of wall time on 16 CPU cores.

Its atoms are Cl 1 to 72, Mn 73 to 80, Ni 81 to 88, Cu 89 to 97 and Zn 98 to 109. These are the relaxed atoms nearest to the defect, and any others that moved far, with the moments that VASP found in their spheres.

| Atom | From the defect (Å) | Offset x, y, z (Å) | Moved (Å) | Moment (μB) |
|---|---|---|---|---|
| Cu97 (the defect's) | 0.00 | 0.00 0.00 0.00 |  | 0.63 |
| Cl26 | 2.26 | −1.02 −0.66 −1.90 | 0.27 | 0.01 |
| Cl25 | 2.30 | 0.85 0.77 1.99 | 0.26 | 0.10 |
| Cl57 | 2.38 | 0.82 −2.19 0.41 | 0.22 | 0.07 |
| Cl71 | 2.41 | −1.06 2.12 −0.44 | 0.10 | −0.04 |
| Cl30 | 2.54 | 2.05 0.75 −1.30 | 0.07 | −0.13 |
| Cl64 | 2.69 | −2.20 −0.83 1.30 | 0.08 | 0.04 |
| Cu95 | 3.44 | −1.91 1.41 −2.49 | 0.04 | −0.64 |
| Mn77 | 3.60 | 1.98 −1.50 2.60 | 0.12 | 4.58 |
| Cu90 | 3.64 | 1.32 −0.03 −3.40 | 0.15 | −0.63 |
| Mn78 | 3.69 | −1.23 0.10 3.48 | 0.15 | 4.58 |
| Cu92 | 3.72 | 1.35 2.95 −1.81 | 0.21 | −0.63 |
| Zn108 | 3.75 | −1.22 −3.10 1.73 | 0.13 | 0.00 |
| Cl29 | 4.15 | 2.05 −2.14 −2.91 | 0.04 | −0.09 |
| Cl65 | 5.38 | −3.92 −2.10 −3.04 | 0.30 | −0.12 |

VASP's levels round the last filled one were these, in eV.

```
 spin component 1
 k-point     1 :       0.2300   -0.2300    0.5000
  band No.  band energies     occupation
    476       1.5789      1.00000
    477       1.6073      1.00000
    478       1.6360      1.00000
    479       1.6433      1.00000
    480       1.6685      1.00000
    481       1.7231      1.00000
    482       2.6056      0.00000
    483       2.6998      0.00000
    484       2.7461      0.00000
    485       2.8330      0.00000
    486       2.8941      0.00000
    487       3.0141      0.00000
 spin component 2
 k-point     1 :       0.2300   -0.2300    0.5000
  band No.  band energies     occupation
    443       0.8740      1.00000
    444       0.8949      1.00000
    445       0.9115      1.00000
    446       0.9551      1.00000
    447       0.9792      1.00000
    448       1.0824      1.00000
    449       2.0708      0.00000
    450       3.9917      0.00000
    451       4.2866      0.00000
    452       4.5087      0.00000
    453       4.5194      0.00000
    454       4.6064      0.00000
```

The mean potential at the atoms differs from the perfect cell's so that −0.047 eV is added to each, and the perfect cell's highest filled level, 1.504 eV, is taken away. The shares are from VASP's projections on the atoms.

| Spin | Band | Level (eV) | Filling | Atoms spanned | Largest shares |
|---|---|---|---|---|---|
| up | 480 | 0.12 | 1.00 | 11.3 | Mn76 20%, Mn75 14%, Cl13 9% |
| up | 481 | 0.17 | 1.00 | 4.8 | Mn80 41%, Cl51 14%, Cl48 13% |
| up | 482 | 1.06 | 0.00 | 3.2 | Cu93 51%, Cu95 19%, Cl63 7% |
| up | 483 | 1.15 | 0.00 | 2.4 | Cu92 62%, Cl34 8%, Cu90 7% |
| up | 484 | 1.20 | 0.00 | 3.4 | Cu95 50%, Cu93 17%, Cl63 8% |
| up | 485 | 1.28 | 0.00 | 2.5 | Cu90 61%, Cl29 7%, Cl34 7% |
| down | 448 | −0.47 | 1.00 | 14.7 | Cl35 10%, Cl62 10%, Cl27 10% |
| down | 449 | 0.52 | 0.00 | 2.1 | Cu97 67%, Cl26 8%, Cl71 5% |

VASP's potentials at the atoms were these, in eV.

```
       1 -95.8784       2 -96.1562       3 -95.8966       4 -95.8634       5 -95.9032
       6 -96.0322       7 -96.3360       8 -96.1030       9 -96.0072      10 -96.0711
      11 -96.1510      12 -95.9871      13 -95.8143      14 -95.8123      15 -95.8090
      16 -96.0071      17 -95.7837      18 -95.8434      19 -96.1393      20 -95.8830
      21 -96.0412      22 -96.1038      23 -96.0920      24 -96.0316      25 -96.7597
      26 -96.7215      27 -96.1947      28 -96.0348      29 -95.9610      30 -96.5437
      31 -96.0671      32 -96.4285      33 -96.4267      34 -96.3282      35 -95.9232
      36 -96.1067      37 -95.8925      38 -96.2670      39 -95.9211      40 -95.8320
      41 -95.8959      42 -96.1959      43 -95.8572      44 -95.8574      45 -95.9768
      46 -95.7667      47 -96.0186      48 -95.8111      49 -95.8145      50 -95.8319
      51 -95.7618      52 -95.8169      53 -95.8051      54 -95.8526      55 -96.1944
      56 -95.9418      57 -96.5536      58 -96.3337      59 -96.3501      60 -96.1882
      61 -95.9508      62 -96.0777      63 -96.3159      64 -96.3447      65 -96.1646
      66 -96.1606      67 -96.1463      68 -96.3761      69 -96.3066      70 -96.1344
      71 -96.7480      72 -96.3663      73 -76.9385      74 -76.8390      75 -76.7071
      76 -76.7051      77 -77.1087      78 -77.0095      79 -76.7497      80 -76.6442
      81 -94.8731      82 -95.2923      83 -95.0146      84 -95.1587      85 -94.8825
      86 -94.9806      87 -95.3374      88 -95.1580      89 -74.4685      90 -74.6750
      91 -74.4745      92 -74.7608      93 -74.7800      94 -74.4754      95 -74.7811
      96 -74.5745      97 -75.1949      98 -41.3972      99 -41.3428     100 -41.3613
     101 -41.5872     102 -41.6278     103 -41.4661     104 -41.3691     105 -41.3495
     106 -41.3403     107 -41.8737     108 -41.7810     109 -41.3667
```

The point-charge model gives +0.867 eV for the images. Beyond 6.23 Å the 50 far atoms' potentials differ from the model's by −0.056 V, with a scatter of 0.072 V. So E_corr = 0.867 − (+2)(−0.056) = +0.979 eV.

E_defect − E_perfect = −943.4317 − (−929.3027) = −14.129 eV.

With the second sampling of k the same atoms gave this.

```
   1 F= -.94341373E+03 E0= -.94341373E+03  d E =-.282511E-20  mag=    33.0000
```

There the difference is −943.4137 − (−929.2889) = −14.125 eV. The error bar is √(0.004² + 0.143² + 0.006²), which is rounded to 0.15 eV.

Against the pure elements, with E_F = 0, E_f = −14.129 + (0.979) − (−9.420) + (+2)(1.508) = −0.71 ± 0.15 eV. It becomes −0.71 − (−2.20) = 1.49 eV when Cl-rich and −0.71 − (−0.23) = −0.48 eV when Cl-poor.

##### Charge +2, another start

VASP printed this energy after each step of the relaxation, in eV, and then these last iterations.

```
   1 F= -.93981729E+03 E0= -.93981334E+03  d E =-.790097E-02  mag=    33.0000
   1 F= -.94209334E+03 E0= -.94208894E+03  d E =-.942093E+03  mag=    33.0000
   2 F= -.94233110E+03 E0= -.94232702E+03  d E =-.942331E+03  mag=    33.0000
   3 F= -.94245045E+03 E0= -.94244592E+03  d E =-.942450E+03  mag=    33.0000
   4 F= -.94220646E+03 E0= -.94220118E+03  d E =-.942206E+03  mag=    33.0000
   5 F= -.94255684E+03 E0= -.94255203E+03  d E =-.942557E+03  mag=    33.0000
   6 F= -.94266784E+03 E0= -.94266271E+03  d E =-.942668E+03  mag=    33.0000
   7 F= -.94241720E+03 E0= -.94241151E+03  d E =-.942417E+03  mag=    33.0000
   8 F= -.94274618E+03 E0= -.94274084E+03  d E =-.942746E+03  mag=    33.0000
   9 F= -.94276676E+03 E0= -.94276157E+03  d E =-.942767E+03  mag=    33.0000
  10 F= -.94278074E+03 E0= -.94277542E+03  d E =-.942781E+03  mag=    33.0000
  11 F= -.94258239E+03 E0= -.94257696E+03  d E =-.942582E+03  mag=    33.0000
  12 F= -.94287029E+03 E0= -.94286487E+03  d E =-.942870E+03  mag=    33.0000
  13 F= -.94283318E+03 E0= -.94282754E+03  d E =-.942833E+03  mag=    33.0000
  14 F= -.94240115E+03 E0= -.94239565E+03  d E =-.942401E+03  mag=    33.0000
  15 F= -.94287956E+03 E0= -.94287396E+03  d E =-.942880E+03  mag=    33.0000
  16 F= -.94290669E+03 E0= -.94290109E+03  d E =-.942907E+03  mag=    33.0000
  17 F= -.94290401E+03 E0= -.94289842E+03  d E =-.942904E+03  mag=    33.0000
  18 F= -.94239430E+03 E0= -.94239002E+03  d E =-.942394E+03  mag=    33.0000
  19 F= -.94286576E+03 E0= -.94286121E+03  d E =-.942866E+03  mag=    33.0000
  20 F= -.94291813E+03 E0= -.94291271E+03  d E =-.942918E+03  mag=    33.0000
  21 F= -.94289878E+03 E0= -.94289425E+03  d E =-.942899E+03  mag=    33.0000
  22 F= -.94283323E+03 E0= -.94282863E+03  d E =-.942833E+03  mag=    33.0000
  23 F= -.94227430E+03 E0= -.94226980E+03  d E =-.942274E+03  mag=    33.0000
  24 F= -.94284559E+03 E0= -.94284077E+03  d E =-.942846E+03  mag=    33.0000
  25 F= -.94287600E+03 E0= -.94287075E+03  d E =-.942876E+03  mag=    33.0000
  26 F= -.94290209E+03 E0= -.94289727E+03  d E =-.942902E+03  mag=    33.0000
  27 F= -.94253300E+03 E0= -.94252907E+03  d E =-.942533E+03  mag=    33.0000
   1 F= -.94290970E+03 E0= -.94290698E+03  d E =-.543538E-02  mag=    33.0000

       N       E                     dE             d eps       ncg     rms          rms(c)
DAV:   1    -0.942916817505E+03   -0.94292E+03   -0.12243E-02  1456   0.356E-01    0.338E+00
DAV:   2    -0.942913463013E+03    0.33545E-02   -0.34936E-03  1280   0.156E-01    0.306E+00
DAV:   3    -0.942910922351E+03    0.25407E-02   -0.11195E-03  1136   0.981E-02    0.241E+00
DAV:   4    -0.942909696938E+03    0.12254E-02   -0.68631E-04  1112   0.668E-02
   1 F= -.94290970E+03 E0= -.94290698E+03  d E =-.543538E-02  mag=    33.0000

  free  energy   TOTEN  =      -942.90969694 eV
  energy  without entropy=     -942.90426156  energy(sigma->0) =     -942.90697925
```

It started from PET-MAD's structure, slightly shaken. In 29 steps F fell by 3.09 eV, E0 ended at −942.9070 eV, and the largest force ended at 0.583 eV/Å. The cell's moment is 33.00 μB, against 32.00 without the defect. The relaxation and the second sampling of k took 361 min of wall time on 16 CPU cores.

Its atoms are Cl 1 to 72, Mn 73 to 80, Ni 81 to 88, Cu 89 to 97 and Zn 98 to 109. These are the relaxed atoms nearest to the defect, and any others that moved far, with the moments that VASP found in their spheres.

| Atom | From the defect (Å) | Offset x, y, z (Å) | Moved (Å) | Moment (μB) |
|---|---|---|---|---|
| Cu97 (the defect's) | 0.00 | 0.00 0.00 0.00 |  | −0.19 |
| Cl14 | 2.20 | −0.15 1.10 −1.89 | 0.18 | −0.01 |
| Cl27 | 2.23 | 2.04 −0.43 0.78 | 0.21 | −0.14 |
| Cl7 | 2.31 | −1.29 −1.91 0.11 | 0.04 | 0.05 |
| Cl34 | 2.35 | −1.30 0.93 1.72 | 0.07 | 0.01 |
| Cu90 | 2.67 | −0.63 −1.27 2.26 | 0.27 | 0.61 |
| Cl31 | 3.90 | 1.79 2.39 2.51 | 0.05 | −0.13 |
| Cl17 | 3.90 | 2.86 −0.47 −2.61 | 0.07 | 0.04 |
| Cl10 | 3.90 | 1.74 −3.43 −0.67 | 0.04 | −0.07 |
| Cu91 | 3.96 | 2.65 0.32 2.93 | 0.03 | −0.63 |
| Cu89 | 3.98 | 2.68 −2.65 1.27 | 0.02 | −0.64 |
| Cl18 | 4.05 | 2.95 2.62 −0.93 | 0.04 | 0.04 |
| Cl5 | 4.09 | −0.13 4.08 −0.09 | 0.06 | 0.04 |
| Zn99 | 4.09 | 2.04 1.81 −3.05 | 0.19 | 0.00 |

On the way, 1 of the magnetic ions' moments turned over, so this energy also has that change of spin order in it.

These pairs are much closer than any of their kind in the perfect crystal: Cu–Cu at 2.67 Å.

VASP's levels round the last filled one were these, in eV.

```
 spin component 1
 k-point     1 :       0.2300   -0.2300    0.5000
  band No.  band energies     occupation
    476       1.4889      1.00000
    477       1.4991      1.00000
    478       1.5493      1.00000
    479       1.5594      1.00000
    480       1.5959      0.99804
    481       1.6193      0.89015
    482       1.6539      0.11181
    483       2.7897      0.00000
    484       2.8201      0.00000
    485       2.9039      0.00000
    486       3.0317      0.00000
    487       3.0422      0.00000
 spin component 2
 k-point     1 :       0.2300   -0.2300    0.5000
  band No.  band energies     occupation
    443       1.0043      1.00000
    444       1.0221      1.00000
    445       1.0479      1.00000
    446       1.0724      1.00000
    447       1.1096      1.00000
    448       1.1202      1.00000
    449       2.6134      0.00000
    450       4.3486      0.00000
    451       4.3583      0.00000
    452       4.3621      0.00000
    453       4.3839      0.00000
    454       4.4070      0.00000
```

The mean potential at the atoms differs from the perfect cell's so that −0.026 eV is added to each, and the perfect cell's highest filled level, 1.504 eV, is taken away. The shares are from VASP's projections on the atoms.

| Spin | Band | Level (eV) | Filling | Atoms spanned | Largest shares |
|---|---|---|---|---|---|
| up | 481 | 0.09 | 0.89 | 15.2 | Mn73 17%, Cu97 13%, Cl61 6% |
| up | 482 | 0.12 | 0.11 | 8.9 | Mn77 24%, Cu97 19%, Cl38 8% |
| up | 483 | 1.26 | 0.00 | 3.3 | Cu89 52%, Cu92 14%, Cl62 6% |
| down | 448 | −0.41 | 1.00 | 31.4 | Cu97 10%, Cl71 5%, Cl67 4% |
| down | 449 | 1.08 | 0.00 | 2.1 | Cu90 67%, Cl30 8%, Cl29 8% |

The defect, or an ion beside it, has taken one or more electrons from the host, each of which leaves a hole. The orbital that holds the hole, or part of it, spans 8.9 atoms and lies near the valence band's edge, so the hole has gone to the band. Another start for this charge left no carrier in a band, and that one counts as the defect's own state. Its cell's energy is 0.52 eV lower than this.

##### Charge +2, another start, from the atoms of charge +1

VASP printed this energy after each step of the relaxation, in eV, and then these last iterations.

```
   1 F= -.94259117E+03 E0= -.94258909E+03  d E =-.415691E-02  mag=    33.0000
   1 F= -.94268864E+03 E0= -.94268826E+03  d E =-.942689E+03  mag=    33.0000
   2 F= -.94252219E+03 E0= -.94252219E+03  d E =-.942522E+03  mag=    33.0000
   3 F= -.94273881E+03 E0= -.94273881E+03  d E =-.942739E+03  mag=    33.0000
   4 F= -.94275136E+03 E0= -.94275136E+03  d E =-.942751E+03  mag=    33.0000
   5 F= -.94252593E+03 E0= -.94252593E+03  d E =-.942526E+03  mag=    33.0000
   6 F= -.94275151E+03 E0= -.94275151E+03  d E =-.942752E+03  mag=    33.0000
   7 F= -.94276831E+03 E0= -.94276831E+03  d E =-.942768E+03  mag=    33.0000
   8 F= -.94259585E+03 E0= -.94259585E+03  d E =-.942596E+03  mag=    33.0000
   9 F= -.94276092E+03 E0= -.94276092E+03  d E =-.942761E+03  mag=    33.0000
  10 F= -.94277049E+03 E0= -.94277049E+03  d E =-.942770E+03  mag=    33.0000
  11 F= -.94265328E+03 E0= -.94265328E+03  d E =-.942653E+03  mag=    33.0000
  12 F= -.94276462E+03 E0= -.94276462E+03  d E =-.942765E+03  mag=    33.0000
  13 F= -.94277372E+03 E0= -.94277372E+03  d E =-.942774E+03  mag=    33.0000
  14 F= -.94269957E+03 E0= -.94269957E+03  d E =-.942700E+03  mag=    33.0000
   1 F= -.94277468E+03 E0= -.94277468E+03  d E =-.220158E-11  mag=    33.0000
   1 F= -.94276660E+03 E0= -.94276660E+03  d E =-.277558E-11  mag=    33.0000

       N       E                     dE             d eps       ncg     rms          rms(c)
DAV:   1    -0.942766576839E+03   -0.94277E+03   -0.95035E-04  1168   0.179E-01    0.983E-02
DAV:   2    -0.942766593556E+03   -0.16717E-04   -0.26396E-04  1072   0.512E-02    0.912E-02
DAV:   3    -0.942766597828E+03   -0.42725E-05   -0.11171E-04  1064   0.229E-02
   1 F= -.94276660E+03 E0= -.94276660E+03  d E =-.277558E-11  mag=    33.0000

  free  energy   TOTEN  =      -942.76659783 eV
  energy  without entropy=     -942.76659783  energy(sigma->0) =     -942.76659783
```

At this charge every ion could keep its nominal one. It started from an earlier relaxed structure of charge +1, whose atoms had ended in other places. In 17 steps F fell by 0.18 eV, E0 ended at −942.7666 eV, and the largest force ended at 0.086 eV/Å. The cell's moment is 33.00 μB, against 32.00 without the defect. The relaxation and the second sampling of k took 195 min of wall time on 16 CPU cores.

Its atoms are Cl 1 to 72, Mn 73 to 80, Ni 81 to 88, Cu 89 to 97 and Zn 98 to 109. These are the relaxed atoms nearest to the defect, and any others that moved far, with the moments that VASP found in their spheres.

| Atom | From the defect (Å) | Offset x, y, z (Å) | Moved (Å) | Moment (μB) |
|---|---|---|---|---|
| Cu97 (the defect's) | 0.00 | 0.00 0.00 0.00 |  | 0.57 |
| Cl7 | 2.21 | −1.17 −1.87 0.11 | 0.08 | 0.03 |
| Cl14 | 2.21 | −0.02 1.16 −1.88 | 0.15 | 0.03 |
| Cl34 | 2.25 | −1.22 0.94 1.64 | 0.08 | −0.02 |
| Cl27 | 2.27 | 2.10 −0.42 0.73 | 0.20 | −0.07 |
| Cu90 | 2.75 | −0.59 −1.30 2.35 | 0.40 | −0.60 |
| Cl31 | 3.91 | 1.84 2.38 2.49 | 0.09 | −0.13 |
| Cl10 | 3.94 | 1.81 −3.43 −0.67 | 0.06 | −0.08 |
| Cu91 | 4.02 | 2.77 0.34 2.89 | 0.05 | −0.61 |
| Cl17 | 4.02 | 2.99 −0.41 −2.65 | 0.08 | 0.04 |
| Cu89 | 4.05 | 2.79 −2.66 1.24 | 0.06 | −0.64 |
| Cl5 | 4.11 | −0.02 4.11 −0.16 | 0.08 | 0.04 |
| Cl12 | 4.14 | −0.16 −2.08 −3.58 | 0.08 | 0.08 |
| Cl29 | 4.15 | 0.52 −3.27 2.52 | 0.04 | −0.09 |

These pairs are much closer than any of their kind in the perfect crystal: Cu–Cu at 2.75 Å.

VASP's levels round the last filled one were these, in eV.

```
 spin component 1
 k-point     1 :       0.2300   -0.2300    0.5000
  band No.  band energies     occupation
    476       1.6931      1.00000
    477       1.7042      1.00000
    478       1.7308      1.00000
    479       1.7622      1.00000
    480       1.7666      1.00000
    481       1.7965      1.00000
    482       2.1088      0.00000
    483       2.4898      0.00000
    484       2.5676      0.00000
    485       2.7203      0.00000
    486       2.7667      0.00000
    487       2.9068      0.00000
 spin component 2
 k-point     1 :       0.2300   -0.2300    0.5000
  band No.  band energies     occupation
    443       0.8650      1.00000
    444       0.9054      1.00000
    445       0.9210      1.00000
    446       0.9891      1.00000
    447       1.0232      1.00000
    448       1.0587      1.00000
    449       1.3134      0.00000
    450       4.3275      0.00000
    451       4.3738      0.00000
    452       4.3810      0.00000
    453       4.4396      0.00000
    454       4.5760      0.00000
```

The mean potential at the atoms differs from the perfect cell's so that −0.045 eV is added to each, and the perfect cell's highest filled level, 1.504 eV, is taken away. The shares are from VASP's projections on the atoms.

| Spin | Band | Level (eV) | Filling | Atoms spanned | Largest shares |
|---|---|---|---|---|---|
| up | 476 | 0.14 | 1.00 | 10 | Mn74 20%, Mn77 19%, Cl28 8% |
| up | 477 | 0.15 | 1.00 | 10.2 | Mn78 21%, Mn73 16%, Cl64 11% |
| up | 478 | 0.18 | 1.00 | 9.4 | Mn77 28%, Cl38 8%, Mn73 7% |
| up | 479 | 0.21 | 1.00 | 16 | Mn73 14%, Mn78 11%, Cl47 7% |
| up | 480 | 0.22 | 1.00 | 17.3 | Mn73 15%, Mn78 10%, Mn80 7% |
| up | 481 | 0.25 | 1.00 | 15.1 | Mn74 17%, Mn78 9%, Mn79 9% |
| up | 482 | 0.56 | 0.00 | 2.2 | Cu90 66%, Cl30 8%, Cl29 8% |
| up | 483 | 0.94 | 0.00 | 2.3 | Cu92 65%, Cl33 8%, Cl30 7% |
| up | 484 | 1.02 | 0.00 | 2.7 | Cu89 58%, Cu91 11%, Cl62 7% |
| up | 485 | 1.17 | 0.00 | 2.2 | Cu93 66%, Cl63 8%, Cl26 8% |
| up | 486 | 1.22 | 0.00 | 2.9 | Cu91 56%, Cu89 10%, Cl35 8% |
| down | 448 | −0.49 | 1.00 | 28.6 | Ni87 6%, Cl19 6%, Ni88 6% |
| down | 449 | −0.24 | 0.00 | 2.5 | Cu97 62%, Cl7 9%, Cl34 7% |

VASP's potentials at the atoms were these, in eV.

```
       1 -96.0816       2 -95.8142       3 -96.1285       4 -96.1590       5 -96.1915
       6 -95.7775       7 -97.2298       8 -95.7702       9 -95.7898      10 -96.4260
      11 -95.7511      12 -95.8862      13 -96.0305      14 -96.9069      15 -96.0800
      16 -95.9559      17 -95.9387      18 -96.0529      19 -95.8655      20 -96.0877
      21 -95.7772      22 -95.9427      23 -95.9049      24 -96.2686      25 -95.7787
      26 -96.5771      27 -96.9381      28 -95.7620      29 -96.4619      30 -96.6541
      31 -96.1463      32 -96.2415      33 -96.4707      34 -97.1809      35 -95.9756
      36 -95.9339      37 -96.2922      38 -95.8119      39 -96.2076      40 -96.0312
      41 -96.1019      42 -95.7790      43 -95.9813      44 -95.7558      45 -95.7715
      46 -96.2589      47 -95.7545      48 -95.7843      49 -95.8938      50 -95.9367
      51 -96.0654      52 -95.8001      53 -95.9165      54 -96.0920      55 -95.8935
      56 -96.2873      57 -95.8418      58 -95.9600      59 -95.8641      60 -96.3827
      61 -95.7364      62 -96.3676      63 -96.2215      64 -95.7405      65 -96.0475
      66 -96.2070      67 -95.9573      68 -96.2059      69 -96.1990      70 -96.1561
      71 -96.1934      72 -95.9555      73 -76.6112      74 -76.6155      75 -76.6965
      76 -76.9336      77 -76.6236      78 -76.6168      79 -76.7080      80 -76.7389
      81 -95.0953      82 -94.9062      83 -94.9349      84 -94.9683      85 -95.1540
      86 -94.8543      87 -94.9794      88 -94.9126      89 -74.8675      90 -75.1951
      91 -74.7132      92 -74.9181      93 -74.7519      94 -74.5256      95 -74.6036
      96 -74.5184      97 -75.2129      98 -41.6891      99 -41.6612     100 -41.7526
     101 -41.3604     102 -41.3461     103 -41.9038     104 -41.6054     105 -41.5073
     106 -41.5426     107 -41.3743     108 -41.3475     109 -41.5499
```

The point-charge model gives +0.867 eV for the images. Beyond 6.23 Å the 65 far atoms' potentials differ from the model's by −0.049 V, with a scatter of 0.088 V. So E_corr = 0.867 − (+2)(−0.049) = +0.964 eV.

E_defect − E_perfect = −942.7666 − (−929.3027) = −13.464 eV.

With the second sampling of k the same atoms gave this.

```
   1 F= -.94275272E+03 E0= -.94275272E+03  d E =-.448386E-12  mag=    33.0000
```

There the difference is −942.7527 − (−929.2889) = −13.464 eV. The error bar is √(0.000² + 0.177² + 0.011²), which is rounded to 0.18 eV.

Against the pure elements, with E_F = 0, E_f = −13.464 + (0.964) − (−9.420) + (+2)(1.508) = −0.06 ± 0.18 eV. It becomes −0.06 − (−2.20) = 2.14 eV when Cl-rich and −0.06 − (−0.23) = 0.17 eV when Cl-poor. The first start shown for this charge has a formation energy lower by 0.650 eV, and that one counts.

##### Charge +1, from the atoms of charge +2

VASP printed this energy after each step of the relaxation, in eV, and then these last iterations.

```
   1 F= -.94096773E+03 E0= -.94096772E+03  d E =-.126317E-04  mag=    32.0000
   1 F= -.94118847E+03 E0= -.94118847E+03  d E =-.941188E+03  mag=    32.0000
   2 F= -.94125978E+03 E0= -.94125978E+03  d E =-.941260E+03  mag=    32.0000
   3 F= -.94131722E+03 E0= -.94131722E+03  d E =-.941317E+03  mag=    32.0000
   4 F= -.94133637E+03 E0= -.94133637E+03  d E =-.941336E+03  mag=    32.0000
   5 F= -.94134266E+03 E0= -.94134266E+03  d E =-.941343E+03  mag=    32.0000
   6 F= -.94135246E+03 E0= -.94135246E+03  d E =-.941352E+03  mag=    32.0000
   7 F= -.94125664E+03 E0= -.94125664E+03  d E =-.941257E+03  mag=    32.0000
   8 F= -.94135889E+03 E0= -.94135889E+03  d E =-.941359E+03  mag=    32.0000
   9 F= -.94136403E+03 E0= -.94136403E+03  d E =-.941364E+03  mag=    32.0000
  10 F= -.94121815E+03 E0= -.94121815E+03  d E =-.941218E+03  mag=    32.0000
  11 F= -.94136461E+03 E0= -.94136461E+03  d E =-.941365E+03  mag=    32.0000
  12 F= -.94137121E+03 E0= -.94137121E+03  d E =-.941371E+03  mag=    32.0000
  13 F= -.94110921E+03 E0= -.94110921E+03  d E =-.941109E+03  mag=    32.0000
  14 F= -.94135862E+03 E0= -.94135862E+03  d E =-.941359E+03  mag=    32.0000
  15 F= -.94136817E+03 E0= -.94136817E+03  d E =-.941368E+03  mag=    32.0000
  16 F= -.94119784E+03 E0= -.94119784E+03  d E =-.941198E+03  mag=    32.0000
  17 F= -.94135833E+03 E0= -.94135833E+03  d E =-.941358E+03  mag=    32.0000
  18 F= -.94137259E+03 E0= -.94137259E+03  d E =-.941373E+03  mag=    32.0000
  19 F= -.94130876E+03 E0= -.94130876E+03  d E =-.941309E+03  mag=    32.0000
   1 F= -.94137358E+03 E0= -.94137358E+03  d E =-.206422E-22  mag=    32.0000

       N       E                     dE             d eps       ncg     rms          rms(c)
DAV:   1    -0.941373564577E+03   -0.94137E+03   -0.46514E-04  1128   0.905E-02    0.325E-02
DAV:   2    -0.941373580549E+03   -0.15972E-04   -0.16489E-04  1080   0.386E-02    0.381E-02
DAV:   3    -0.941373583301E+03   -0.27518E-05   -0.44342E-05  1040   0.221E-02
   1 F= -.94137358E+03 E0= -.94137358E+03  d E =-.206422E-22  mag=    32.0000

  free  energy   TOTEN  =      -941.37358330 eV
  energy  without entropy=     -941.37358330  energy(sigma->0) =     -941.37358330
```

It has 1 electron more than the nominal charges would give. It started from an earlier relaxed structure of charge +2, whose atoms had ended in other places. In 21 steps F fell by 0.41 eV, E0 ended at −941.3736 eV, and the largest force ended at 0.067 eV/Å. The cell's moment is 32.00 μB, against 32.00 without the defect. The relaxation and the second sampling of k took 257 min of wall time on 16 CPU cores.

Its atoms are Cl 1 to 72, Mn 73 to 80, Ni 81 to 88, Cu 89 to 97 and Zn 98 to 109. These are the relaxed atoms nearest to the defect, and any others that moved far, with the moments that VASP found in their spheres.

| Atom | From the defect (Å) | Offset x, y, z (Å) | Moved (Å) | Moment (μB) |
|---|---|---|---|---|
| Cu97 (the defect's) | 0.00 | 0.00 0.00 0.00 |  | −0.08 |
| Cl30 | 2.40 | 1.90 0.77 −1.24 | 0.03 | −0.14 |
| Cl26 | 2.45 | −1.16 −0.66 −2.06 | 0.05 | −0.14 |
| Cl57 | 2.46 | 0.81 −2.27 0.48 | 0.08 | 0.02 |
| Cl25 | 2.52 | 0.86 0.86 2.21 | 0.08 | 0.07 |
| Cl71 | 2.52 | −1.15 2.20 −0.47 | 0.03 | −0.11 |
| Cl64 | 2.63 | −2.16 −0.75 1.31 | 0.06 | 0.03 |
| Cu95 | 3.52 | −2.00 1.46 −2.50 | 0.04 | −0.63 |
| Cu90 | 3.56 | 1.20 0.00 −3.35 | 0.11 | −0.62 |
| Mn77 | 3.56 | 1.93 −1.44 2.62 | 0.10 | 4.58 |
| Cu92 | 3.66 | 1.21 2.98 −1.74 | 0.14 | −0.62 |
| Zn108 | 3.71 | −1.23 −3.04 1.74 | 0.08 | 0.00 |
| Mn78 | 3.76 | −1.24 0.15 3.54 | 0.12 | 4.58 |
| Cl29 | 4.06 | 1.98 −2.10 −2.86 | 0.03 | −0.08 |

VASP's levels round the last filled one were these, in eV.

```
 spin component 1
 k-point     1 :       0.2300   -0.2300    0.5000
  band No.  band energies     occupation
    476       1.5590      1.00000
    477       1.5693      1.00000
    478       1.5945      1.00000
    479       1.6127      1.00000
    480       1.8870      1.00000
    481       2.0342      1.00000
    482       2.7722      0.00000
    483       2.8938      0.00000
    484       2.9217      0.00000
    485       2.9552      0.00000
    486       2.9858      0.00000
    487       3.0060      0.00000
 spin component 2
 k-point     1 :       0.2300   -0.2300    0.5000
  band No.  band energies     occupation
    444       1.0470      1.00000
    445       1.0791      1.00000
    446       1.1155      1.00000
    447       1.1359      1.00000
    448       1.7075      1.00000
    449       1.8186      1.00000
    450       4.2229      0.00000
    451       4.3581      0.00000
    452       4.4151      0.00000
    453       4.4189      0.00000
    454       4.5029      0.00000
    455       4.5079      0.00000
```

The mean potential at the atoms differs from the perfect cell's so that −0.058 eV is added to each, and the perfect cell's highest filled level, 1.504 eV, is taken away. The shares are from VASP's projections on the atoms.

| Spin | Band | Level (eV) | Filling | Atoms spanned | Largest shares |
|---|---|---|---|---|---|
| up | 480 | 0.33 | 1.00 | 1.9 | Cu97 72%, Cl57 6%, Cl71 4% |
| up | 481 | 0.47 | 1.00 | 2.3 | Cu97 65%, Cu93 7%, Cl30 5% |
| up | 482 | 1.21 | 0.00 | 2.3 | Cu92 65%, Cl34 8%, Cl30 7% |
| down | 448 | 0.15 | 1.00 | 2 | Cu97 69%, Cl26 8%, Cl30 4% |
| down | 449 | 0.26 | 1.00 | 1.9 | Cu97 71%, Cl71 7%, Cl57 5% |
| down | 450 | 2.66 | 0.00 | 1.3 | Ni82 86%, Cl12 4%, Cl25 3% |

VASP's potentials at the atoms were these, in eV.

```
       1 -96.0164       2 -96.1639       3 -95.9697       4 -95.9635       5 -96.0080
       6 -96.0396       7 -95.8897       8 -96.0774       9 -96.0103      10 -96.0605
      11 -96.0907      12 -95.9601      13 -95.8913      14 -95.9308      15 -95.8904
      16 -95.9745      17 -95.8952      18 -95.9615      19 -96.1387      20 -95.9404
      21 -96.0932      22 -96.1305      23 -96.1229      24 -96.0461      25 -96.3839
      26 -96.3920      27 -96.1415      28 -96.0516      29 -95.9055      30 -96.5369
      31 -96.0475      32 -96.3905      33 -96.3344      34 -96.2198      35 -95.9306
      36 -96.1419      37 -95.9944      38 -96.1710      39 -95.9864      40 -95.9551
      41 -96.0054      42 -96.1340      43 -95.8236      44 -95.9523      45 -96.0116
      46 -96.0415      47 -96.0929      48 -95.9320      49 -95.8956      50 -95.9302
      51 -95.8895      52 -95.9419      53 -95.9104      54 -95.9549      55 -96.1590
      56 -95.9638      57 -96.3776      58 -96.2194      59 -96.2601      60 -96.0966
      61 -96.0336      62 -96.0658      63 -96.1091      64 -96.3272      65 -95.8204
      66 -96.0924      67 -95.9876      68 -96.3346      69 -96.3044      70 -96.1289
      71 -96.2932      72 -96.2266      73 -77.0086      74 -76.8801      75 -76.7910
      76 -76.7867      77 -77.0209      78 -76.9925      79 -76.8177      80 -76.7711
      81 -94.9735      82 -95.1657      83 -95.0275      84 -95.1344      85 -94.9735
      86 -95.0775      87 -95.1101      88 -95.1399      89 -74.4795      90 -74.5304
      91 -74.4616      92 -74.6531      93 -74.2151      94 -74.4099      95 -74.5442
      96 -74.5538      97 -71.5598      98 -41.4626      99 -41.4713     100 -41.4807
     101 -41.6317     102 -41.6504     103 -41.4305     104 -41.4699     105 -41.4709
     106 -41.4831     107 -41.7639     108 -41.7456     109 -41.3942
```

The point-charge model gives +0.217 eV for the images. Beyond 6.23 Å the 49 far atoms' potentials differ from the model's by −0.069 V, with a scatter of 0.042 V. So E_corr = 0.217 − (+1)(−0.069) = +0.286 eV.

E_defect − E_perfect = −941.3736 − (−929.3027) = −12.071 eV.

With the second sampling of k the same atoms gave this.

```
   1 F= -.94136006E+03 E0= -.94136006E+03  d E =-.486762E-53  mag=    32.0000
```

There the difference is −941.3601 − (−929.2889) = −12.071 eV. The error bar is √(0.000² + 0.042² + 0.003²), which is rounded to 0.04 eV.

Against the pure elements, with E_F = 0, E_f = −12.071 + (0.286) − (−9.420) + (+1)(1.508) = −0.86 ± 0.04 eV. It becomes −0.86 − (−2.20) = 1.34 eV when Cl-rich and −0.86 − (−0.23) = −0.63 eV when Cl-poor.

##### Charge +1, another start

VASP printed this energy after each step of the relaxation, in eV, and then these last iterations.

```
   1 F= -.93901380E+03 E0= -.93901380E+03  d E =-.103151E-07  mag=    32.0057
   1 F= -.94055437E+03 E0= -.94055437E+03  d E =-.940554E+03  mag=    41.9991
   2 F= -.94087063E+03 E0= -.94087063E+03  d E =-.940871E+03  mag=    41.9791
   3 F= -.94101029E+03 E0= -.94101029E+03  d E =-.941010E+03  mag=    41.9995
   4 F= -.94114276E+03 E0= -.94114276E+03  d E =-.941143E+03  mag=    41.9992
   5 F= -.94119819E+03 E0= -.94119819E+03  d E =-.941198E+03  mag=    42.0013
   6 F= -.94124335E+03 E0= -.94124335E+03  d E =-.941243E+03  mag=    42.0005
   7 F= -.94126685E+03 E0= -.94126685E+03  d E =-.941267E+03  mag=    42.0009
   8 F= -.94128291E+03 E0= -.94128291E+03  d E =-.941283E+03  mag=    42.0013
   9 F= -.94129614E+03 E0= -.94129614E+03  d E =-.941296E+03  mag=    41.9991
  10 F= -.94130225E+03 E0= -.94130225E+03  d E =-.941302E+03  mag=    41.9997
  11 F= -.94130159E+03 E0= -.94130159E+03  d E =-.941302E+03  mag=    42.0001
  12 F= -.94130636E+03 E0= -.94130636E+03  d E =-.941306E+03  mag=    41.9999
  13 F= -.94130476E+03 E0= -.94130476E+03  d E =-.941305E+03  mag=    42.0017
  14 F= -.94130809E+03 E0= -.94130809E+03  d E =-.941308E+03  mag=    41.9993
  15 F= -.94130596E+03 E0= -.94130596E+03  d E =-.941306E+03  mag=    41.9995
  16 F= -.94130691E+03 E0= -.94130691E+03  d E =-.941307E+03  mag=    42.0009
  17 F= -.94130514E+03 E0= -.94130514E+03  d E =-.941305E+03  mag=    42.0007
   1 F= -.94130532E+03 E0= -.94130532E+03  d E =-.552522E-23  mag=    42.0000

       N       E                     dE             d eps       ncg     rms          rms(c)
DAV:   1    -0.941305257001E+03   -0.94131E+03   -0.98550E-05  1160   0.255E-01    0.235E-02
DAV:   2    -0.941305283210E+03   -0.26209E-04   -0.29942E-04  1104   0.850E-02    0.189E-02
DAV:   3    -0.941305302700E+03   -0.19490E-04   -0.21144E-04  1064   0.389E-02    0.225E-02
DAV:   4    -0.941305315111E+03   -0.12411E-04   -0.10159E-04  1064   0.196E-02
   1 F= -.94130532E+03 E0= -.94130532E+03  d E =-.552522E-23  mag=    42.0000

  free  energy   TOTEN  =      -941.30531511 eV
  energy  without entropy=     -941.30531511  energy(sigma->0) =     -941.30531511
```

It has 1 electron more than the nominal charges would give. It started from PET-MAD's structure, with the bonds round one or two ions bent to hold the extra charge, slightly shaken. In 19 steps F fell by 2.29 eV, E0 ended at −941.3053 eV, and the largest force ended at 0.119 eV/Å. The cell's moment is 42.00 μB, against 32.00 without the defect. The relaxation and the second sampling of k took 142 min of wall time on 16 CPU cores.

Its atoms are Cl 1 to 72, Mn 73 to 80, Ni 81 to 88, Cu 89 to 97 and Zn 98 to 109. These are the relaxed atoms nearest to the defect, and any others that moved far, with the moments that VASP found in their spheres.

| Atom | From the defect (Å) | Offset x, y, z (Å) | Moved (Å) | Moment (μB) |
|---|---|---|---|---|
| Cu97 (the defect's) | 0.00 | 0.00 0.00 0.00 |  | 0.00 |
| Cl14 | 2.20 | −0.17 1.12 −1.89 | 0.14 | 0.01 |
| Cl27 | 2.22 | 2.04 −0.44 0.78 | 0.22 | −0.14 |
| Cl7 | 2.32 | −1.32 −1.91 0.07 | 0.04 | 0.08 |
| Cl34 | 2.34 | −1.31 0.97 1.68 | 0.03 | 0.14 |
| Cu90 | 2.63 | −0.65 −1.25 2.22 | 0.26 | 0.60 |
| Cl31 | 3.87 | 1.78 2.40 2.46 | 0.03 | −0.13 |
| Cl10 | 3.89 | 1.71 −3.42 −0.71 | 0.03 | −0.07 |
| Cl17 | 3.90 | 2.86 −0.45 −2.62 | 0.03 | 0.04 |
| Cu91 | 3.94 | 2.64 0.32 2.91 | 0.04 | −0.62 |
| Cu89 | 3.96 | 2.67 −2.65 1.25 | 0.03 | −0.62 |
| Cl18 | 4.04 | 2.91 2.62 −0.98 | 0.05 | 0.04 |
| Zn99 | 4.09 | 1.98 1.78 −3.11 | 0.17 | 0.00 |
| Cl5 | 4.10 | −0.16 4.10 −0.13 | 0.05 | 0.04 |

On the way, 4 of the magnetic ions' moments turned over, so this energy also has that change of spin order in it.

These pairs are much closer than any of their kind in the perfect crystal: Cu–Cu at 2.63 Å.

VASP's levels round the last filled one were these, in eV.

```
 spin component 1
 k-point     1 :       0.2300   -0.2300    0.5000
  band No.  band energies     occupation
    481       1.5845      1.00000
    482       1.5901      1.00000
    483       1.6331      1.00000
    484       1.6409      1.00000
    485       1.6506      1.00000
    486       1.6746      1.00000
    487       2.7713      0.00000
    488       2.8332      0.00000
    489       2.9823      0.00000
    490       2.9987      0.00000
    491       3.0388      0.00000
    492       4.4685      0.00000
 spin component 2
 k-point     1 :       0.2300   -0.2300    0.5000
  band No.  band energies     occupation
    439       1.0567      1.00000
    440       1.0718      1.00000
    441       1.0893      1.00000
    442       1.4181      1.00000
    443       1.4349      1.00000
    444       1.4770      1.00000
    445       2.6009      0.00000
    446       2.8024      0.00000
    447       3.0333      0.00000
    448       4.3243      0.00000
    449       4.3492      0.00000
    450       4.3868      0.00000
```

The mean potential at the atoms differs from the perfect cell's so that −0.053 eV is added to each, and the perfect cell's highest filled level, 1.504 eV, is taken away. The shares are from VASP's projections on the atoms.

| Spin | Band | Level (eV) | Filling | Atoms spanned | Largest shares |
|---|---|---|---|---|---|
| up | 486 | 0.12 | 1.00 | 17.4 | Mn74 13%, Mn78 10%, Mn79 9% |
| up | 487 | 1.21 | 0.00 | 2.3 | Cu89 64%, Cl62 8%, Cl27 7% |
| up | 488 | 1.28 | 0.00 | 2.1 | Cu93 67%, Cl63 8%, Cl26 8% |
| down | 444 | −0.08 | 1.00 | 2.2 | Cu97 67%, Cl27 11%, Cl7 4% |
| down | 445 | 1.04 | 0.00 | 2.4 | Cu90 63%, Cl30 8%, Cl34 7% |
| down | 446 | 1.24 | 0.00 | 2.3 | Cu92 64%, Cl30 7%, Cl33 7% |

VASP's potentials at the atoms were these, in eV.

```
       1 -96.1307       2 -95.9283       3 -96.1262       4 -96.1455       5 -96.1905
       6 -95.8689       7 -96.5610       8 -95.9290       9 -95.9210      10 -96.2965
      11 -95.8973      12 -95.9941      13 -96.0125      14 -96.7252      15 -96.0626
      16 -96.0105      17 -96.0128      18 -96.1023      19 -95.9663      20 -96.0883
      21 -95.8857      22 -95.9945      23 -95.9773      24 -96.2316      25 -95.9073
      26 -96.3585      27 -96.6768      28 -95.8824      29 -96.1508      30 -96.3162
      31 -95.9441      32 -96.2287      33 -96.2654      34 -96.6788      35 -95.9076
      36 -96.0063      37 -96.2481      38 -95.9224      39 -96.1589      40 -96.0861
      41 -96.1488      42 -95.8923      43 -95.9247      44 -95.9052      45 -95.9178
      46 -96.2149      47 -95.8831      48 -95.9686      49 -95.9477      50 -96.0145
      51 -96.0855      52 -95.8999      53 -95.9792      54 -96.1070      55 -95.9642
      56 -96.1735      57 -95.8986      58 -96.0082      59 -95.9672      60 -96.2590
      61 -95.8981      62 -96.1932      63 -96.1393      64 -95.8981      65 -95.9890
      66 -96.1042      67 -95.8719      68 -96.2305      69 -96.2222      70 -96.0401
      71 -95.9486      72 -95.9992      73 -76.7445      74 -76.7457      75 -76.8026
      76 -76.9389      77 -76.7469      78 -76.7519      79 -76.8057      80 -76.8433
      81 -95.1219      82 -95.0335      83 -94.9442      84 -95.0039      85 -95.1512
      86 -94.9992      87 -94.9406      88 -94.9783      89 -74.6140      90 -74.7532
      91 -74.4728      92 -74.6279      93 -74.6480      94 -74.4823      95 -74.4843
      96 -74.5013      97 -71.9400      98 -41.6662      99 -41.6756     100 -41.7290
     101 -41.4672     102 -41.4631     103 -41.7043     104 -41.6151     105 -41.5776
     106 -41.6140     107 -41.4638     108 -41.4718     109 -41.5424
```

The point-charge model gives +0.217 eV for the images. Beyond 6.23 Å the 63 far atoms' potentials differ from the model's by −0.058 V, with a scatter of 0.046 V. So E_corr = 0.217 − (+1)(−0.058) = +0.274 eV.

E_defect − E_perfect = −941.3053 − (−929.3027) = −12.003 eV.

With the second sampling of k the same atoms gave this.

```
   1 F= -.94128945E+03 E0= -.94128945E+03  d E =-.100829E-20  mag=    42.0000
```

There the difference is −941.2894 − (−929.2889) = −12.001 eV. The error bar is √(0.002² + 0.046² + 0.009²), which is rounded to 0.05 eV.

Against the pure elements, with E_F = 0, E_f = −12.003 + (0.274) − (−9.420) + (+1)(1.508) = −0.80 ± 0.05 eV. It becomes −0.80 − (−2.20) = 1.40 eV when Cl-rich and −0.80 − (−0.23) = −0.57 eV when Cl-poor. The first start shown for this charge has a formation energy lower by 0.057 eV, and that one counts.

##### Charge +1, another start, from the atoms of charge 0

VASP printed this energy after each step of the relaxation, in eV, and then these last iterations.

```
   1 F= -.94078192E+03 E0= -.94077942E+03  d E =-.500281E-02  mag=    31.9991
   1 F= -.94086831E+03 E0= -.94086744E+03  d E =-.940868E+03  mag=    32.0000
   2 F= -.94091352E+03 E0= -.94091302E+03  d E =-.940914E+03  mag=    32.0000
   3 F= -.94092534E+03 E0= -.94092489E+03  d E =-.940925E+03  mag=    32.0000
   4 F= -.94093866E+03 E0= -.94093822E+03  d E =-.940939E+03  mag=    32.0000
   5 F= -.94089015E+03 E0= -.94088952E+03  d E =-.940890E+03  mag=    32.0000
   6 F= -.94071354E+03 E0= -.94071231E+03  d E =-.940714E+03  mag=    32.0000
   7 F= -.94086603E+03 E0= -.94086482E+03  d E =-.940866E+03  mag=    32.0000
   8 F= -.94089793E+03 E0= -.94089665E+03  d E =-.940898E+03  mag=    32.0000
   9 F= -.94088779E+03 E0= -.94088547E+03  d E =-.940888E+03  mag=    32.0000
   1 F= -.94080519E+03 E0= -.94079958E+03  d E =-.112341E-01  mag=    33.0504
   1 F= -.94090557E+03 E0= -.94089992E+03  d E =-.112836E-01  mag=    33.0586
   1 F= -.94091770E+03 E0= -.94091209E+03  d E =-.112323E-01  mag=    33.0920
   1 F= -.94091854E+03 E0= -.94091295E+03  d E =-.111773E-01  mag=    33.0702
   1 F= -.94091655E+03 E0= -.94091092E+03  d E =-.940917E+03  mag=    33.0380
   2 F= -.94054392E+03 E0= -.94053828E+03  d E =-.940544E+03  mag=    33.0112
   3 F= -.94081713E+03 E0= -.94081150E+03  d E =-.940817E+03  mag=    33.0463
   4 F= -.94089867E+03 E0= -.94089307E+03  d E =-.940899E+03  mag=    33.0929
   5 F= -.94086900E+03 E0= -.94086336E+03  d E =-.940869E+03  mag=    33.0188
   6 F= -.94060674E+03 E0= -.94060111E+03  d E =-.940607E+03  mag=    33.0512
   7 F= -.94026728E+03 E0= -.94026164E+03  d E =-.940267E+03  mag=    33.0467
   8 F= -.94063288E+03 E0= -.94062724E+03  d E =-.940633E+03  mag=    33.0516
   9 F= -.94071863E+03 E0= -.94071300E+03  d E =-.940719E+03  mag=    33.0540
  10 F= -.94049899E+03 E0= -.94049343E+03  d E =-.940499E+03  mag=    33.1353
  11 F= -.94075739E+03 E0= -.94075178E+03  d E =-.940757E+03  mag=    33.0828
  12 F= -.94082706E+03 E0= -.94082142E+03  d E =-.940827E+03  mag=    33.0162
   1 F= -.94083187E+03 E0= -.94082622E+03  d E =-.112837E-01  mag=    33.0323
   1 F= -.94091775E+03 E0= -.94091221E+03  d E =-.110924E-01  mag=    33.0836

       N       E                     dE             d eps       ncg     rms          rms(c)
DAV:   1    -0.940942770524E+03   -0.94094E+03   -0.19642E-02  2080   0.465E-01    0.568E+00
DAV:   2    -0.940917823729E+03    0.24947E-01   -0.51608E-03  1520   0.638E-01    0.426E+00
DAV:   3    -0.940914471608E+03    0.33521E-02   -0.19581E-03  1136   0.537E-01    0.130E+00
DAV:   4    -0.940917567541E+03   -0.30959E-02   -0.62621E-03  1424   0.257E-01    0.637E-01
DAV:   5    -0.940917752811E+03   -0.18527E-03   -0.74706E-04  1032   0.905E-02
   1 F= -.94091775E+03 E0= -.94091221E+03  d E =-.110924E-01  mag=    33.0836

  free  energy   TOTEN  =      -940.91775281 eV
  energy  without entropy=     -940.90666043  energy(sigma->0) =     -940.91220662
```

It has 1 electron more than the nominal charges would give. It started from an earlier relaxed structure of charge 0, whose atoms had ended in other places. In 28 steps F fell by 0.14 eV, E0 ended at −940.9122 eV, and the largest force ended at 0.249 eV/Å. The cell's moment is 33.15 μB, against 32.00 without the defect. The last 15 of those steps, a run of their own, and the second sampling of k took 290 min of wall time on 16 CPU cores.

Its atoms are Cl 1 to 72, Mn 73 to 80, Ni 81 to 88, Cu 89 to 97 and Zn 98 to 109. These are the relaxed atoms nearest to the defect, and any others that moved far, with the moments that VASP found in their spheres.

| Atom | From the defect (Å) | Offset x, y, z (Å) | Moved (Å) | Moment (μB) |
|---|---|---|---|---|
| Cu97 (the defect's) | 0.00 | 0.00 0.00 0.00 |  | 0.38 |
| Cl34 | 2.19 | −1.02 1.50 1.22 | 0.30 | −0.03 |
| Cl7 | 2.20 | −1.02 −1.83 −0.68 | 0.31 | 0.04 |
| Cl27 | 2.24 | 2.20 −0.24 0.36 | 0.06 | −0.09 |
| Cl14 | 2.53 | 0.11 1.26 −2.18 | 0.07 | 0.02 |
| Cl30 | 3.80 | 0.72 0.02 3.73 | 0.19 | −0.10 |
| Cu91 | 3.88 | 2.95 0.55 2.46 | 0.04 | −0.63 |
| Cu92 | 3.89 | −0.15 2.11 3.26 | 0.11 | −0.62 |
| Cu90 | 3.89 | −0.26 −1.93 3.37 | 2.03 | −0.32 |
| Cu89 | 3.92 | 2.97 −2.43 0.80 | 0.05 | −0.64 |
| Cl29 | 3.93 | 0.82 −3.29 1.99 | 0.29 | −0.04 |
| Cl31 | 3.95 | 2.12 2.64 2.02 | 0.03 | −0.13 |
| Zn103 | 3.96 | −0.13 −3.95 −0.07 | 0.10 | 0.00 |
| Cl10 | 4.00 | 2.07 −3.21 −1.18 | 0.02 | −0.08 |

VASP's levels round the last filled one were these, in eV.

```
 spin component 1
 k-point     1 :       0.2300   -0.2300    0.5000
  band No.  band energies     occupation
    477       1.5581      1.00000
    478       1.5763      1.00000
    479       1.6076      1.00000
    480       1.6211      1.00000
    481       1.6461      1.00000
    482       2.0417      0.57338
    483       2.7360      0.00000
    484       2.7856      0.00000
    485       2.8589      0.00000
    486       2.9495      0.00000
    487       2.9679      0.00000
    488       2.9965      0.00000
 spin component 2
 k-point     1 :       0.2300   -0.2300    0.5000
  band No.  band energies     occupation
    443       0.9773      1.00000
    444       1.0023      1.00000
    445       1.0481      1.00000
    446       1.0718      1.00000
    447       1.1150      1.00000
    448       1.1887      1.00000
    449       2.0469      0.42662
    450       4.4203      0.00000
    451       4.4377      0.00000
    452       4.4487      0.00000
    453       4.4562      0.00000
    454       4.4712      0.00000
```

The mean potential at the atoms differs from the perfect cell's so that −0.071 eV is added to each, and the perfect cell's highest filled level, 1.504 eV, is taken away. The shares are from VASP's projections on the atoms.

| Spin | Band | Level (eV) | Filling | Atoms spanned | Largest shares |
|---|---|---|---|---|---|
| up | 482 | 0.47 | 0.57 | 2 | Cu90 70%, Cl29 7%, Cl30 6% |
| up | 483 | 1.16 | 0.00 | 2.4 | Cu89 63%, Cl62 8%, Cu91 7% |
| up | 484 | 1.21 | 0.00 | 2.5 | Cu93 62%, Cl63 8%, Cu95 8% |
| up | 485 | 1.28 | 0.00 | 2.5 | Cu92 62%, Cl32 6%, Cl33 6% |
| down | 448 | −0.39 | 1.00 | 10.9 | Cu90 25%, Cl30 11%, Cl29 7% |
| down | 449 | 0.47 | 0.43 | 1.8 | Cu97 74%, Cl34 7%, Cl7 7% |

Some of these orbitals are only partly filled, so a further distortion or another spin state could lower the energy.

VASP's potentials at the atoms were these, in eV.

```
       1 -96.0937       2 -96.0846       3 -96.0335       4 -96.1216       5 -96.0983
       6 -95.9719       7 -96.0149       8 -95.9432       9 -95.9439      10 -96.2532
      11 -96.0010      12 -95.9657      13 -96.0033      14 -96.3582      15 -95.9972
      16 -95.9791      17 -95.9699      18 -96.0560      19 -96.0903      20 -96.0207
      21 -95.9846      22 -96.0665      23 -96.0571      24 -96.1395      25 -95.9918
      26 -96.5570      27 -96.6666      28 -95.9824      29 -96.0066      30 -96.0901
      31 -95.9742      32 -96.2770      33 -96.2678      34 -96.1821      35 -95.8935
      36 -96.0713      37 -96.1007      38 -96.0777      39 -96.0573      40 -96.0398
      41 -96.0586      42 -96.0580      43 -95.8716      44 -95.9284      45 -95.9463
      46 -96.1312      47 -95.9505      48 -95.9292      49 -95.9458      50 -95.9593
      51 -96.0250      52 -95.9300      53 -95.9504      54 -96.0348      55 -96.0846
      56 -96.0253      57 -96.5186      58 -96.1088      59 -96.1865      60 -96.2390
      61 -95.9554      62 -96.1983      63 -96.1390      64 -96.0257      65 -95.8530
      66 -96.0501      67 -95.8889      68 -96.2530      69 -96.2304      70 -96.0600
      71 -95.9666      72 -96.1216      73 -76.8423      74 -76.8079      75 -76.7971
      76 -76.8762      77 -76.9070      78 -76.8278      79 -76.7870      80 -76.8076
      81 -95.0515      82 -95.0469      83 -94.9701      84 -95.0254      85 -95.0177
      86 -95.0253      87 -94.9827      88 -95.0608      89 -74.7128      90 -72.8547
      91 -74.5640      92 -74.5464      93 -74.6515      94 -74.4107      95 -74.5164
      96 -74.5001      97 -73.2191      98 -41.5687      99 -41.6256     100 -41.6353
     101 -41.5675     102 -41.5600     103 -41.5614     104 -41.5612     105 -41.5221
     106 -41.5590     107 -41.6705     108 -41.6864     109 -41.4586
```

Cu90, 3.9 Å away, lies 1.7 V from the far atoms' median, and its moment has gone from −0.63 to −0.32 μB, so it holds a carrier. So the alignment leaves out Cl57.

The point-charge model gives +0.217 eV for the images. Beyond 6.23 Å the 61 remaining far atoms' potentials differ from the model's by −0.023 V, with a scatter of 0.061 V. So E_corr = 0.217 − (+1)(−0.023) = +0.240 eV.

E_defect − E_perfect = −940.9122 − (−929.3027) = −11.609 eV.

With the second sampling of k the same atoms gave this.

```
   1 F= -.94090630E+03 E0= -.94090066E+03  d E =-.112838E-01  mag=    33.0000
```

There the difference is −940.9007 − (−929.2889) = −11.612 eV. The error bar is √(0.002² + 0.061² + 0.007²), which is rounded to 0.06 eV.

Against the pure elements, with E_F = 0, E_f = −11.609 + (0.240) − (−9.420) + (+1)(1.508) = −0.44 ± 0.06 eV. It becomes −0.44 − (−2.20) = 1.76 eV when Cl-rich and −0.44 − (−0.23) = −0.21 eV when Cl-poor. The first start shown for this charge has a formation energy lower by 0.415 eV, and that one counts.

##### Charge 0, from the atoms of charge +1

VASP printed this energy after each step of the relaxation, in eV, and then these last iterations.

```
   1 F= -.93841879E+03 E0= -.93841327E+03  d E =-.110570E-01  mag=    33.0000
   1 F= -.93849943E+03 E0= -.93849394E+03  d E =-.938499E+03  mag=    33.0000
   2 F= -.93787650E+03 E0= -.93787442E+03  d E =-.937876E+03  mag=    33.0000
   3 F= -.93848961E+03 E0= -.93848615E+03  d E =-.938490E+03  mag=    33.0000
   4 F= -.93839643E+03 E0= -.93839375E+03  d E =-.938396E+03  mag=    33.0000
   5 F= -.93746872E+03 E0= -.93746871E+03  d E =-.937469E+03  mag=    33.0000
   6 F= -.93843073E+03 E0= -.93842984E+03  d E =-.938431E+03  mag=    33.0000
   7 F= -.93851005E+03 E0= -.93850888E+03  d E =-.938510E+03  mag=    33.0000
   8 F= -.93824241E+03 E0= -.93824079E+03  d E =-.938242E+03  mag=    33.0000
   9 F= -.93854992E+03 E0= -.93854933E+03  d E =-.938550E+03  mag=    33.0000
  10 F= -.93860367E+03 E0= -.93860367E+03  d E =-.938604E+03  mag=    33.0000
  11 F= -.93837462E+03 E0= -.93837462E+03  d E =-.938375E+03  mag=    33.0000
  12 F= -.93864379E+03 E0= -.93864379E+03  d E =-.938644E+03  mag=    33.0000
  13 F= -.93867014E+03 E0= -.93867014E+03  d E =-.938670E+03  mag=    33.0000
  14 F= -.93869768E+03 E0= -.93869768E+03  d E =-.938698E+03  mag=    33.0000
  15 F= -.93869641E+03 E0= -.93869641E+03  d E =-.938696E+03  mag=    33.0000
  16 F= -.93869972E+03 E0= -.93869972E+03  d E =-.938700E+03  mag=    33.0000
  17 F= -.93872514E+03 E0= -.93872514E+03  d E =-.938725E+03  mag=    33.0000
  18 F= -.93874718E+03 E0= -.93874718E+03  d E =-.938747E+03  mag=    33.0000
  19 F= -.93873811E+03 E0= -.93873811E+03  d E =-.938738E+03  mag=    33.0000
  20 F= -.93871664E+03 E0= -.93871664E+03  d E =-.938717E+03  mag=    33.0000
  21 F= -.93873896E+03 E0= -.93873896E+03  d E =-.938739E+03  mag=    33.0000
  22 F= -.93863318E+03 E0= -.93863318E+03  d E =-.938633E+03  mag=    33.0000
  23 F= -.93878827E+03 E0= -.93878827E+03  d E =-.938788E+03  mag=    33.0000
  24 F= -.93879930E+03 E0= -.93879930E+03  d E =-.938799E+03  mag=    33.0000
  25 F= -.93878801E+03 E0= -.93878801E+03  d E =-.938788E+03  mag=    33.0000
  26 F= -.93876076E+03 E0= -.93876076E+03  d E =-.938761E+03  mag=    33.0000
  27 F= -.93879018E+03 E0= -.93879018E+03  d E =-.938790E+03  mag=    33.0000
  28 F= -.93811312E+03 E0= -.93811312E+03  d E =-.938113E+03  mag=    33.0000
  29 F= -.93880091E+03 E0= -.93880091E+03  d E =-.938801E+03  mag=    33.0000
  30 F= -.93881402E+03 E0= -.93881402E+03  d E =-.938814E+03  mag=    33.0000
  31 F= -.93830986E+03 E0= -.93830986E+03  d E =-.938310E+03  mag=    33.0000
  32 F= -.93881311E+03 E0= -.93881311E+03  d E =-.938813E+03  mag=    33.0000
  33 F= -.93882996E+03 E0= -.93882996E+03  d E =-.938830E+03  mag=    33.0000
  34 F= -.93854388E+03 E0= -.93854388E+03  d E =-.938544E+03  mag=    33.0000
  35 F= -.93881575E+03 E0= -.93881575E+03  d E =-.938816E+03  mag=    33.0000
  36 F= -.93883628E+03 E0= -.93883628E+03  d E =-.938836E+03  mag=    33.0000
  37 F= -.93878315E+03 E0= -.93878315E+03  d E =-.938783E+03  mag=    33.0000
  38 F= -.93883512E+03 E0= -.93883512E+03  d E =-.938835E+03  mag=    33.0000
  39 F= -.93884090E+03 E0= -.93884090E+03  d E =-.938841E+03  mag=    33.0000
  40 F= -.93871567E+03 E0= -.93871567E+03  d E =-.938716E+03  mag=    33.0000
  41 F= -.93881778E+03 E0= -.93881778E+03  d E =-.938818E+03  mag=    33.0000
  42 F= -.93883623E+03 E0= -.93883623E+03  d E =-.938836E+03  mag=    33.0000
  43 F= -.93884085E+03 E0= -.93884085E+03  d E =-.938841E+03  mag=    33.0000
   1 F= -.93884204E+03 E0= -.93884204E+03  d E =-.751871E-57  mag=    33.0000

       N       E                     dE             d eps       ncg     rms          rms(c)
DAV:   1    -0.938842026431E+03   -0.93884E+03   -0.11658E-04  1080   0.570E-02    0.202E-02
DAV:   2    -0.938842034864E+03   -0.84328E-05   -0.84494E-05  1064   0.232E-02    0.189E-02
DAV:   3    -0.938842037820E+03   -0.29562E-05   -0.31981E-05  1056   0.141E-02
   1 F= -.93884204E+03 E0= -.93884204E+03  d E =-.751871E-57  mag=    33.0000

  free  energy   TOTEN  =      -938.84203782 eV
  energy  without entropy=     -938.84203782  energy(sigma->0) =     -938.84203782
```

It has 2 electrons more than the nominal charges would give. It started from an earlier relaxed structure of charge +1, whose atoms had ended in other places. In 45 steps F fell by 0.42 eV, E0 ended at −938.8420 eV, and the largest force ended at 0.105 eV/Å. The cell's moment is 33.00 μB, against 32.00 without the defect. The relaxation and the second sampling of k took 317 min of wall time on 16 CPU cores.

Its atoms are Cl 1 to 72, Mn 73 to 80, Ni 81 to 88, Cu 89 to 97 and Zn 98 to 109. These are the relaxed atoms nearest to the defect, and any others that moved far, with the moments that VASP found in their spheres.

| Atom | From the defect (Å) | Offset x, y, z (Å) | Moved (Å) | Moment (μB) |
|---|---|---|---|---|
| Cu97 (the defect's) | 0.00 | 0.00 0.00 0.00 |  | −0.09 |
| Cl34 | 2.19 | −1.09 1.56 1.08 | 0.27 | −0.08 |
| Cl7 | 2.21 | −1.13 −1.72 −0.80 | 0.31 | −0.01 |
| Cl27 | 2.21 | 2.20 −0.14 0.21 | 0.07 | −0.14 |
| Cl14 | 2.72 | 0.11 1.37 −2.35 | 0.06 | 0.02 |
| Cu90 | 2.92 | −0.32 −1.44 2.52 | 1.25 | −0.09 |
| Cl30 | 3.66 | 0.72 0.15 3.59 | 0.24 | −0.08 |
| Cl29 | 3.76 | 0.81 −3.19 1.82 | 0.31 | −0.01 |
| Cu91 | 3.76 | 2.91 0.65 2.30 | 0.04 | −0.62 |
| Cu92 | 3.79 | −0.17 2.20 3.08 | 0.10 | −0.59 |
| Cu89 | 3.79 | 2.93 −2.32 0.64 | 0.05 | −0.62 |
| Zn103 | 3.80 | −0.16 −3.79 −0.24 | 0.06 | 0.00 |
| Cl26 | 3.92 | −2.52 −1.48 2.60 | 0.05 | −0.15 |
| Cl31 | 3.94 | 2.11 2.77 1.84 | 0.03 | −0.13 |

VASP's levels round the last filled one were these, in eV.

```
 spin component 1
 k-point     1 :       0.2300   -0.2300    0.5000
  band No.  band energies     occupation
    477       1.5648      1.00000
    478       1.8341      1.00000
    479       2.0132      1.00000
    480       2.0395      1.00000
    481       2.0901      1.00000
    482       2.1157      1.00000
    483       2.8863      0.00000
    484       2.9054      0.00000
    485       2.9889      0.00000
    486       3.0713      0.00000
    487       3.1024      0.00000
    488       3.1382      0.00000
 spin component 2
 k-point     1 :       0.2300   -0.2300    0.5000
  band No.  band energies     occupation
    444       1.4166      1.00000
    445       1.7317      1.00000
    446       1.8617      1.00000
    447       1.9166      1.00000
    448       1.9387      1.00000
    449       2.0045      1.00000
    450       4.3448      0.00000
    451       4.3545      0.00000
    452       4.3636      0.00000
    453       4.3655      0.00000
    454       4.3817      0.00000
    455       4.4030      0.00000
```

The mean potential at the atoms differs from the perfect cell's so that −0.092 eV is added to each, and the perfect cell's highest filled level, 1.504 eV, is taken away. The shares are from VASP's projections on the atoms.

| Spin | Band | Level (eV) | Filling | Atoms spanned | Largest shares |
|---|---|---|---|---|---|
| up | 478 | 0.24 | 1.00 | 3.1 | Cu97 46%, Cu90 34%, Cl14 3% |
| up | 479 | 0.42 | 1.00 | 3.4 | Cu97 50%, Cu90 20%, Cl7 7% |
| up | 480 | 0.44 | 1.00 | 3.4 | Cu97 51%, Cu90 16%, Cl34 8% |
| up | 481 | 0.49 | 1.00 | 3.5 | Cu90 49%, Cu97 18%, Cl30 7% |
| up | 482 | 0.52 | 1.00 | 2.9 | Cu90 56%, Cu97 15%, Cl30 6% |
| up | 483 | 1.29 | 0.00 | 2.7 | Cu89 59%, Cl62 7%, Cl27 7% |
| down | 445 | 0.14 | 1.00 | 2.7 | Cu97 48%, Cu90 36%, Cl14 3% |
| down | 446 | 0.27 | 1.00 | 3.8 | Cu97 43%, Cu90 26%, Cl7 6% |
| down | 447 | 0.32 | 1.00 | 3.6 | Cu97 47%, Cu90 23%, Cl34 7% |
| down | 448 | 0.34 | 1.00 | 4 | Cu90 42%, Cu97 24%, Cl30 6% |
| down | 449 | 0.41 | 1.00 | 3.3 | Cu90 51%, Cu97 18%, Cl30 8% |
| down | 450 | 2.75 | 0.00 | 1.9 | Ni82 70%, Ni81 17%, Cl9 3% |

E_defect − E_perfect = −938.8420 − (−929.3027) = −9.539 eV.

With the second sampling of k the same atoms gave this.

```
   1 F= -.93882819E+03 E0= -.93882819E+03  d E =-.310086E-17  mag=    33.0000
```

There the difference is −938.8282 − (−929.2889) = −9.539 eV. The error bar is √(0.000² + 0.006²), which is rounded to 0.01 eV.

Against the pure elements, with E_F = 0, E_f = −9.539 − (−9.420) = −0.12 ± 0.01 eV. It becomes −0.12 − (−2.20) = 2.08 eV when Cl-rich and −0.12 − (−0.23) = 0.11 eV when Cl-poor.

Another start ended at nearly the same energy, in 140 min of wall time on 16 CPU cores.

```
1 F= -.93882422E+03 E0= -.93882422E+03  d E =-.468198E-53  mag=    32.9981
```

##### Charge 0, another start, from void 1

VASP printed this energy after each step of the relaxation, in eV, and then these last iterations.

```
   1 F= -.93788263E+03 E0= -.93787663E+03  d E =-.120042E-01  mag=    33.0000
   1 F= -.93831950E+03 E0= -.93831219E+03  d E =-.938320E+03  mag=    33.0000
   2 F= -.93783989E+03 E0= -.93783378E+03  d E =-.937840E+03  mag=    33.0000
   3 F= -.93830469E+03 E0= -.93829843E+03  d E =-.938305E+03  mag=    33.0000
   4 F= -.93720762E+03 E0= -.93720096E+03  d E =-.937208E+03  mag=    33.0000
   5 F= -.93643287E+03 E0= -.93642665E+03  d E =-.936433E+03  mag=    33.0000
   6 F= -.93779974E+03 E0= -.93779492E+03  d E =-.937800E+03  mag=    33.0000
   7 F= -.93784413E+03 E0= -.93783913E+03  d E =-.937844E+03  mag=    33.0000
   8 F= -.93710566E+03 E0= -.93709906E+03  d E =-.937106E+03  mag=    33.0000
   9 F= -.93789065E+03 E0= -.93788512E+03  d E =-.937891E+03  mag=    33.0000
  10 F= -.93792791E+03 E0= -.93792248E+03  d E =-.937928E+03  mag=    33.0000
  11 F= -.93776401E+03 E0= -.93775795E+03  d E =-.937764E+03  mag=    33.0000
  12 F= -.93804448E+03 E0= -.93803863E+03  d E =-.938044E+03  mag=    33.0000
   1 F= -.93805150E+03 E0= -.93804611E+03  d E =-.107876E-01  mag=    33.0000
   1 F= -.93832333E+03 E0= -.93831639E+03  d E =-.138810E-01  mag=    33.0000

       N       E                     dE             d eps       ncg     rms          rms(c)
DAV:   1    -0.938327040042E+03   -0.93833E+03   -0.34491E-02  1240   0.451E-01    0.258E+00
DAV:   2    -0.938323322023E+03    0.37180E-02   -0.65292E-03  1144   0.393E-01    0.138E+00
DAV:   3    -0.938323331507E+03   -0.94834E-05   -0.60528E-03  1120   0.185E-01
   1 F= -.93832333E+03 E0= -.93831639E+03  d E =-.138810E-01  mag=    33.0000

  free  energy   TOTEN  =      -938.32333151 eV
  energy  without entropy=     -938.30945052  energy(sigma->0) =     -938.31639101
```

It started from PET-OMat's structure, with the bonds round one or two ions bent to hold the extra charge, slightly shaken. In 15 steps F fell by 0.44 eV, E0 ended at −938.3164 eV, and the largest force ended at 0.407 eV/Å. The cell's moment is 33.00 μB, against 32.00 without the defect. The relaxation and the second sampling of k took 417 min of wall time on 16 CPU cores.

Its atoms are Cl 1 to 72, Mn 73 to 80, Ni 81 to 88, Cu 89 to 97 and Zn 98 to 109. These are the relaxed atoms nearest to the defect, and any others that moved far, with the moments that VASP found in their spheres.

| Atom | From the defect (Å) | Offset x, y, z (Å) | Moved (Å) | Moment (μB) |
|---|---|---|---|---|
| Cu97 (the defect's) | 0.00 | 0.00 0.00 0.00 |  | −0.06 |
| Cl30 | 2.42 | 2.00 0.71 −1.15 | 0.05 | −0.11 |
| Cl26 | 2.42 | −1.10 −0.79 −2.00 | 0.06 | −0.10 |
| Cl71 | 2.48 | −1.10 2.20 −0.32 | 0.08 | −0.08 |
| Cl57 | 2.56 | 0.88 −2.34 0.58 | 0.08 | 0.02 |
| Cl64 | 2.63 | −2.10 −0.80 1.38 | 0.04 | 0.04 |
| Cl25 | 2.65 | 0.97 0.83 2.32 | 0.04 | 0.08 |
| Cu95 | 3.43 | −1.94 1.46 −2.43 | 0.07 | −0.44 |
| Cu90 | 3.53 | 1.29 −0.06 −3.28 | 0.11 | −0.59 |
| Cu92 | 3.64 | 1.32 2.95 −1.67 | 0.17 | −0.46 |
| Mn77 | 3.67 | 2.01 −1.48 2.68 | 0.09 | 4.58 |
| Mn78 | 3.76 | −1.13 0.13 3.59 | 0.09 | 4.58 |
| Zn108 | 3.78 | −1.17 −3.11 1.80 | 0.09 | 0.00 |
| Cl29 | 4.10 | 2.07 −2.17 −2.78 | 0.02 | −0.07 |

VASP's levels round the last filled one were these, in eV.

```
 spin component 1
 k-point     1 :       0.2300   -0.2300    0.5000
  band No.  band energies     occupation
    477       1.4677      1.00000
    478       1.4764      1.00000
    479       1.5713      1.00000
    480       1.9659      1.00000
    481       2.1263      1.00000
    482       3.0957      0.54710
    483       3.1031      0.34125
    484       3.1170      0.08280
    485       3.1242      0.02885
    486       3.1877      0.00000
    487       3.2013      0.00000
    488       3.2331      0.00000
 spin component 2
 k-point     1 :       0.2300   -0.2300    0.5000
  band No.  band energies     occupation
    444       1.2998      1.00000
    445       1.3405      1.00000
    446       1.3888      1.00000
    447       1.4799      1.00000
    448       1.9246      1.00000
    449       1.9969      1.00000
    450       4.1247      0.00000
    451       4.2147      0.00000
    452       4.2561      0.00000
    453       4.2618      0.00000
    454       4.4223      0.00000
    455       4.4247      0.00000
```

The mean potential at the atoms differs from the perfect cell's so that −0.101 eV is added to each, and the perfect cell's highest filled level, 1.504 eV, is taken away. The shares are from VASP's projections on the atoms.

| Spin | Band | Level (eV) | Filling | Atoms spanned | Largest shares |
|---|---|---|---|---|---|
| up | 480 | 0.36 | 1.00 | 1.8 | Cu97 75%, Cu93 4%, Cl71 4% |
| up | 481 | 0.52 | 1.00 | 2.1 | Cu97 68%, Cl30 7%, Cu93 5% |
| up | 482 | 1.49 | 0.55 | 6.1 | Cu95 29%, Cu92 25%, Cu93 8% |
| up | 483 | 1.50 | 0.34 | 6.3 | Cu95 30%, Cu92 23%, Cu89 10% |
| down | 448 | 0.32 | 1.00 | 2.2 | Cu97 66%, Cl26 10%, Cu93 5% |
| down | 449 | 0.39 | 1.00 | 1.8 | Cu97 73%, Cl30 7%, Cl71 6% |
| down | 450 | 2.52 | 0.00 | 1.3 | Ni82 86%, Cl12 4%, Cl25 3% |

The orbital that holds the electron, or part of it, spans 6.3 atoms and lies near the conduction band's edge, so the electron has gone to the band. Another start for this charge left no carrier in a band, and that one counts as the defect's own state. Its cell's energy is 0.53 eV lower than this.

##### Charge −1

VASP printed this energy after each step of the relaxation, in eV, and then these last iterations.

```
   1 F= -.93419638E+03 E0= -.93418978E+03  d E =-.132098E-01  mag=    34.0000
   1 F= -.93539386E+03 E0= -.93538660E+03  d E =-.935394E+03  mag=    34.0000
   2 F= -.93551030E+03 E0= -.93550334E+03  d E =-.935510E+03  mag=    34.0000
   3 F= -.93557427E+03 E0= -.93556738E+03  d E =-.935574E+03  mag=    34.0000
   4 F= -.93521362E+03 E0= -.93520676E+03  d E =-.935214E+03  mag=    34.0000
   5 F= -.93558184E+03 E0= -.93557494E+03  d E =-.935582E+03  mag=    34.0000
   6 F= -.93562601E+03 E0= -.93561913E+03  d E =-.935626E+03  mag=    34.0000
   7 F= -.93530188E+03 E0= -.93529512E+03  d E =-.935302E+03  mag=    34.0000
   8 F= -.93565777E+03 E0= -.93565098E+03  d E =-.935658E+03  mag=    34.0000
   9 F= -.93566389E+03 E0= -.93565723E+03  d E =-.935664E+03  mag=    34.0000
  10 F= -.93525813E+03 E0= -.93525179E+03  d E =-.935258E+03  mag=    34.0000
  11 F= -.93558407E+03 E0= -.93557776E+03  d E =-.935584E+03  mag=    34.0000
  12 F= -.93565758E+03 E0= -.93565079E+03  d E =-.935658E+03  mag=    34.0000
  13 F= -.93556856E+03 E0= -.93556166E+03  d E =-.935569E+03  mag=    34.0000
  14 F= -.93570452E+03 E0= -.93569776E+03  d E =-.935705E+03  mag=    34.0000
  15 F= -.93563674E+03 E0= -.93562979E+03  d E =-.935637E+03  mag=    34.0000
  16 F= -.93512418E+03 E0= -.93511808E+03  d E =-.935124E+03  mag=    34.0000
   1 F= -.93569719E+03 E0= -.93569020E+03  d E =-.139797E-01  mag=    34.0000
   1 F= -.93568692E+03 E0= -.93568006E+03  d E =-.137063E-01  mag=    35.9995
   1 F= -.93578140E+03 E0= -.93577451E+03  d E =-.935781E+03  mag=    36.0000
   2 F= -.93580770E+03 E0= -.93580088E+03  d E =-.935808E+03  mag=    36.0000
   3 F= -.93581660E+03 E0= -.93580964E+03  d E =-.935817E+03  mag=    36.0000
   4 F= -.93580608E+03 E0= -.93579917E+03  d E =-.935806E+03  mag=    36.0000
   5 F= -.93581950E+03 E0= -.93581255E+03  d E =-.935820E+03  mag=    36.0000
   6 F= -.93582234E+03 E0= -.93581550E+03  d E =-.935822E+03  mag=    36.0000
   7 F= -.93582682E+03 E0= -.93581992E+03  d E =-.935827E+03  mag=    36.0000
   8 F= -.93582722E+03 E0= -.93582046E+03  d E =-.935827E+03  mag=    36.0000
   9 F= -.93582953E+03 E0= -.93582263E+03  d E =-.935830E+03  mag=    36.0000
  10 F= -.93583085E+03 E0= -.93582396E+03  d E =-.935831E+03  mag=    36.0000
  11 F= -.93583002E+03 E0= -.93582315E+03  d E =-.935830E+03  mag=    36.0000
  12 F= -.93583145E+03 E0= -.93582459E+03  d E =-.935831E+03  mag=    36.0000
  13 F= -.93583143E+03 E0= -.93582457E+03  d E =-.935831E+03  mag=    36.0000
  14 F= -.93583195E+03 E0= -.93582508E+03  d E =-.935832E+03  mag=    36.0000
   1 F= -.93583205E+03 E0= -.93582518E+03  d E =-.137376E-01  mag=    36.0000

       N       E                     dE             d eps       ncg     rms          rms(c)
...
DAV:  10    -0.935821655097E+03    0.70975E-03   -0.20286E-03  1312   0.359E-01    0.149E+00
DAV:  11    -0.935829057663E+03   -0.74026E-02   -0.46148E-02  2984   0.839E-01    0.261E+00
DAV:  12    -0.935827371425E+03    0.16862E-02   -0.56900E-02  2576   0.488E-01    0.149E+00
DAV:  13    -0.935830868807E+03   -0.34974E-02   -0.16489E-02  2136   0.404E-01    0.833E-01
DAV:  14    -0.935831835290E+03   -0.96648E-03   -0.36465E-03  1664   0.158E-01    0.277E-01
DAV:  15    -0.935832052697E+03   -0.21741E-03   -0.36438E-04  1200   0.138E-01
   1 F= -.93583205E+03 E0= -.93582518E+03  d E =-.137376E-01  mag=    36.0000

  free  energy   TOTEN  =      -935.83205270 eV
  energy  without entropy=     -935.81831514  energy(sigma->0) =     -935.82518392
```

It started from PET-MAD's structure, with the bonds round one or two ions bent to hold the extra charge, slightly shaken. In 34 steps F fell by 1.64 eV, E0 ended at −935.8252 eV, and the largest force ended at 0.018 eV/Å. The cell's moment is 36.00 μB, against 32.00 without the defect. The last 16 of those steps, a run of their own, and the second sampling of k took 99 min of wall time on 16 CPU cores.

Its atoms are Cl 1 to 72, Mn 73 to 80, Ni 81 to 88, Cu 89 to 97 and Zn 98 to 109. These are the relaxed atoms nearest to the defect, and any others that moved far, with the moments that VASP found in their spheres.

| Atom | From the defect (Å) | Offset x, y, z (Å) | Moved (Å) | Moment (μB) |
|---|---|---|---|---|
| Cu97 (the defect's) | 0.00 | 0.00 0.00 0.00 |  | −0.08 |
| Cl34 | 2.19 | −1.08 1.68 0.90 | 0.27 | −0.08 |
| Cl27 | 2.20 | 2.20 0.00 0.04 | 0.06 | −0.12 |
| Cl7 | 2.20 | −1.12 −1.61 −0.99 | 0.31 | −0.01 |
| Cu90 | 2.77 | −0.30 −1.35 2.40 | 1.33 | −0.08 |
| Cl14 | 2.97 | 0.12 1.49 −2.56 | 0.05 | 0.02 |
| Cl30 | 3.51 | 0.75 0.28 3.41 | 0.26 | −0.08 |
| Cl29 | 3.59 | 0.82 −3.09 1.64 | 0.32 | −0.01 |
| Zn103 | 3.70 | −0.15 −3.68 −0.42 | 0.05 | 0.00 |
| Cu91 | 3.70 | 2.94 0.80 2.10 | 0.05 | −0.60 |
| Cu89 | 3.72 | 2.93 −2.23 0.49 | 0.09 | −0.42 |
| Cu92 | 3.72 | −0.16 2.32 2.90 | 0.10 | −0.56 |
| Cl26 | 3.76 | −2.50 −1.36 2.45 | 0.03 | −0.12 |
| Cu95 | 3.93 | −3.26 0.82 2.03 | 0.07 | −0.60 |

On the way, 1 of the magnetic ions' moments turned over, so this energy also has that change of spin order in it.

These pairs are much closer than any of their kind in the perfect crystal: Cu–Cu at 2.77 Å.

VASP's levels round the last filled one were these, in eV.

```
 spin component 1
 k-point     1 :       0.2300   -0.2300    0.5000
  band No.  band energies     occupation
    479       2.0090      1.00000
    480       2.1779      1.00000
    481       2.2525      1.00000
    482       2.2776      1.00000
    483       2.2869      1.00000
    484       3.1378      0.49554
    485       3.1414      0.39494
    486       3.1550      0.10952
    487       3.2042      0.00000
    488       3.3040      0.00000
    489       3.3197      0.00000
    490       4.3764      0.00000
 spin component 2
 k-point     1 :       0.2300   -0.2300    0.5000
  band No.  band energies     occupation
    443       1.6004      1.00000
    444       1.9240      1.00000
    445       2.0579      1.00000
    446       2.1156      1.00000
    447       2.1788      1.00000
    448       2.2077      1.00000
    449       3.3104      0.00000
    450       4.1993      0.00000
    451       4.2035      0.00000
    452       4.2157      0.00000
    453       4.2182      0.00000
    454       4.3584      0.00000
```

The mean potential at the atoms differs from the perfect cell's so that −0.134 eV is added to each, and the perfect cell's highest filled level, 1.504 eV, is taken away. The shares are from VASP's projections on the atoms.

| Spin | Band | Level (eV) | Filling | Atoms spanned | Largest shares |
|---|---|---|---|---|---|
| up | 479 | 0.37 | 1.00 | 2.7 | Cu97 43%, Cu90 42% |
| up | 480 | 0.54 | 1.00 | 4 | Cu90 36%, Cu97 34%, Cu92 6% |
| up | 481 | 0.61 | 1.00 | 4.3 | Cu97 40%, Cu90 24%, Cl34 5% |
| up | 482 | 0.64 | 1.00 | 4.5 | Cu90 40%, Cu97 22%, Cu89 5% |
| up | 483 | 0.65 | 1.00 | 4.2 | Cu97 35%, Cu90 33%, Cl34 4% |
| up | 484 | 1.50 | 0.50 | 5.6 | Cu93 33%, Cu89 24%, Cu96 9% |
| up | 485 | 1.50 | 0.39 | 5.3 | Cu89 38%, Cu96 15%, Cu93 10% |
| down | 444 | 0.29 | 1.00 | 2.6 | Cu97 44%, Cu90 43% |
| down | 445 | 0.42 | 1.00 | 4.2 | Cu90 37%, Cu97 30%, Cl29 4% |
| down | 446 | 0.48 | 1.00 | 4.5 | Cu97 35%, Cu90 30%, Cl7 5% |
| down | 447 | 0.54 | 1.00 | 4.2 | Cu97 41%, Cu90 24%, Cl27 5% |
| down | 448 | 0.57 | 1.00 | 4.1 | Cu90 42%, Cu97 24%, Cl30 6% |
| down | 449 | 1.67 | 0.00 | 1.9 | Cu94 70%, Cl70 7%, Cl66 7% |

The orbital that holds the electron, or part of it, spans 5.3 atoms and lies near the conduction band's edge, so the electron has gone to the band. From this start the defect doesn't localise that carrier, so this isn't counted as a charge state of its own. The carrier is taken as free, which leaves out any weaker binding.

##### Its transition levels

Its lowest states cross where E_F = (−0.12 − (−0.86))/1 = 0.74 eV, from +1 to 0.

#### The Cu-on-Mn antisite, on site Mn1

##### Charge +1

VASP printed this energy after each step of the relaxation, in eV, and then these last iterations.

```
   1 F= -.92310227E+03 E0= -.92309959E+03  d E =-.536821E-02  mag=    27.0000
   1 F= -.92342764E+03 E0= -.92342528E+03  d E =-.923428E+03  mag=    27.0000
   2 F= -.92343498E+03 E0= -.92343253E+03  d E =-.923435E+03  mag=    27.0000
   3 F= -.92344537E+03 E0= -.92344283E+03  d E =-.923445E+03  mag=    27.0000
   4 F= -.92309618E+03 E0= -.92309386E+03  d E =-.923096E+03  mag=    27.0000
   5 F= -.92345629E+03 E0= -.92345399E+03  d E =-.923456E+03  mag=    27.0000
   6 F= -.92348224E+03 E0= -.92348001E+03  d E =-.923482E+03  mag=    27.0000
   7 F= -.92337572E+03 E0= -.92337351E+03  d E =-.923376E+03  mag=    27.0000
   8 F= -.92351091E+03 E0= -.92350863E+03  d E =-.923511E+03  mag=    27.0000
   9 F= -.92350049E+03 E0= -.92349810E+03  d E =-.923500E+03  mag=    27.0000
  10 F= -.92293636E+03 E0= -.92293245E+03  d E =-.922936E+03  mag=    27.0000
  11 F= -.92346967E+03 E0= -.92346694E+03  d E =-.923470E+03  mag=    27.0000
  12 F= -.92350084E+03 E0= -.92349845E+03  d E =-.923501E+03  mag=    27.0000
  13 F= -.92350720E+03 E0= -.92350492E+03  d E =-.923507E+03  mag=    27.0000
  14 F= -.92345581E+03 E0= -.92345362E+03  d E =-.923456E+03  mag=    27.0000
  15 F= -.92350894E+03 E0= -.92350676E+03  d E =-.923509E+03  mag=    27.0000
   1 F= -.92351047E+03 E0= -.92350819E+03  d E =-.455719E-02  mag=    27.0000

       N       E                     dE             d eps       ncg     rms          rms(c)
DAV:   1    -0.923510458754E+03   -0.92351E+03   -0.25592E-04  1076   0.238E-01    0.308E-01
DAV:   2    -0.923510487025E+03   -0.28271E-04   -0.59782E-04  1028   0.393E-02    0.329E-01
DAV:   3    -0.923510466447E+03    0.20578E-04   -0.10474E-04  1020   0.287E-02
   1 F= -.92351047E+03 E0= -.92350819E+03  d E =-.455719E-02  mag=    27.0000

  free  energy   TOTEN  =      -923.51046645 eV
  energy  without entropy=     -923.50590926  energy(sigma->0) =     -923.50818785
```

It started from the perfect crystal's positions, with the bonds round one or two ions bent to hold the extra charge, slightly shaken. In 17 steps F fell by 0.41 eV, E0 ended at −923.5082 eV, and the largest force ended at 0.169 eV/Å. The cell's moment is 27.00 μB, against 32.00 without the defect. The relaxation and the second sampling of k took 179 min of wall time on 16 CPU cores.

Its atoms are Cl 1 to 72, Mn 73 to 79, Ni 80 to 87, Cu 88 to 96 and Zn 97 to 108. These are the relaxed atoms nearest to the defect, and any others that moved far, with the moments that VASP found in their spheres.

| Atom | From the defect (Å) | Offset x, y, z (Å) | Moved (Å) | Moment (μB) |
|---|---|---|---|---|
| Cu88 (the defect's) | 0.00 | 0.00 0.00 0.00 | 0.04 | 0.67 |
| Cl64 | 2.32 | 1.91 0.61 −1.17 | 0.24 | 0.10 |
| Cl6 | 2.32 | −1.92 −0.63 1.16 | 0.19 | 0.09 |
| Cl21 | 2.40 | −1.01 −0.86 −2.01 | 0.10 | 0.06 |
| Cl47 | 2.45 | 0.94 0.97 2.04 | 0.11 | 0.11 |
| Cl2 | 2.52 | 1.07 −2.26 0.36 | 0.05 | 0.01 |
| Cl61 | 2.60 | −1.00 2.38 −0.32 | 0.06 | 0.04 |
| Mn73 | 3.51 | −3.01 1.60 0.81 | 0.10 | 4.48 |
| Zn100 | 3.51 | 0.03 −3.08 −1.67 | 0.06 | 0.00 |
| Mn77 | 3.56 | 3.07 1.56 0.87 | 0.09 | 4.56 |
| Zn101 | 3.56 | −3.07 −1.56 −0.92 | 0.06 | 0.00 |
| Zn107 | 3.57 | 3.07 −1.61 −0.83 | 0.09 | 0.00 |
| Ni85 | 3.58 | 0.03 3.16 1.69 | 0.05 | 1.69 |
| Cl23 | 4.32 | −2.11 −3.73 −0.52 | 0.06 | −0.05 |

These pairs are much closer than any of their kind in the perfect crystal: Cu–Mn at 3.51 Å.

VASP's levels round the last filled one were these, in eV.

```
 spin component 1
 k-point     1 :       0.2300   -0.2300    0.5000
  band No.  band energies     occupation
    467       1.2175      1.00000
    468       1.2436      1.00000
    469       1.2815      1.00000
    470       1.2912      1.00000
    471       1.3167      0.99752
    472       1.3370      0.91503
    473       1.3756      0.08745
    474       2.9719      0.00000
    475       2.9855      0.00000
    476       2.9926      0.00000
    477       3.0024      0.00000
    478       3.1173      0.00000
 spin component 2
 k-point     1 :       0.2300   -0.2300    0.5000
  band No.  band energies     occupation
    440       0.9910      1.00000
    441       1.0030      1.00000
    442       1.0117      1.00000
    443       1.0493      1.00000
    444       1.0913      1.00000
    445       1.1153      1.00000
    446       2.4470      0.00000
    447       4.0741      0.00000
    448       4.0826      0.00000
    449       4.1549      0.00000
    450       4.1652      0.00000
    451       4.3337      0.00000
```

The mean potential at the atoms differs from the perfect cell's so that +0.056 eV is added to each, and the perfect cell's highest filled level, 1.504 eV, is taken away. The shares are from VASP's projections on the atoms.

| Spin | Band | Level (eV) | Filling | Atoms spanned | Largest shares |
|---|---|---|---|---|---|
| up | 472 | −0.11 | 0.92 | 16.3 | Mn73 16%, Mn78 9%, Mn76 9% |
| up | 473 | −0.07 | 0.09 | 23 | Mn73 10%, Mn76 9%, Mn75 8% |
| down | 445 | −0.33 | 1.00 | 22.4 | Cl31 9%, Cl35 9%, Cl27 7% |
| down | 446 | 1.00 | 0.00 | 1.9 | Cu88 72%, Cl64 8%, Cl6 7% |

The orbital that holds the hole, or part of it, spans 23 atoms and lies near the valence band's edge, so the hole has gone to the band. From this start the defect doesn't localise that carrier, so this isn't counted as a charge state of its own. The carrier is taken as free, which leaves out any weaker binding.

##### Charge 0

VASP printed this energy after each step of the relaxation, in eV, and then these last iterations.

```
   1 F= -.92076001E+03 E0= -.92076001E+03  d E =-.107571E-12  mag=    28.0000
   1 F= -.92195775E+03 E0= -.92195775E+03  d E =-.921958E+03  mag=    28.0000
   2 F= -.92199488E+03 E0= -.92199488E+03  d E =-.921995E+03  mag=    28.0000
   3 F= -.92210831E+03 E0= -.92210831E+03  d E =-.922108E+03  mag=    28.0000
   4 F= -.92211657E+03 E0= -.92211657E+03  d E =-.922117E+03  mag=    28.0000
   5 F= -.92209745E+03 E0= -.92209745E+03  d E =-.922097E+03  mag=    28.0000
   6 F= -.92211829E+03 E0= -.92211829E+03  d E =-.922118E+03  mag=    28.0000
   7 F= -.92177605E+03 E0= -.92177605E+03  d E =-.921776E+03  mag=    28.0000
   8 F= -.92211965E+03 E0= -.92211965E+03  d E =-.922120E+03  mag=    28.0000
   9 F= -.92212926E+03 E0= -.92212926E+03  d E =-.922129E+03  mag=    28.0000
  10 F= -.92177199E+03 E0= -.92177199E+03  d E =-.921772E+03  mag=    28.0000
  11 F= -.92212565E+03 E0= -.92212565E+03  d E =-.922126E+03  mag=    28.0000
  12 F= -.92212739E+03 E0= -.92212739E+03  d E =-.922127E+03  mag=    28.0000
  13 F= -.92187617E+03 E0= -.92187617E+03  d E =-.921876E+03  mag=    28.0000
  14 F= -.92209827E+03 E0= -.92209827E+03  d E =-.922098E+03  mag=    28.0000
  15 F= -.92212795E+03 E0= -.92212795E+03  d E =-.922128E+03  mag=    28.0000
  16 F= -.92212975E+03 E0= -.92212975E+03  d E =-.922130E+03  mag=    28.0000
   1 F= -.92213143E+03 E0= -.92213143E+03  d E =-.101222E-17  mag=    28.0000

       N       E                     dE             d eps       ncg     rms          rms(c)
DAV:   1    -0.922131424522E+03   -0.92213E+03   -0.65669E-05  1024   0.324E-02    0.141E-02
DAV:   2    -0.922131429050E+03   -0.45280E-05   -0.43839E-05  1024   0.196E-02    0.141E-02
DAV:   3    -0.922131430403E+03   -0.13529E-05   -0.12951E-05  1000   0.857E-03
   1 F= -.92213143E+03 E0= -.92213143E+03  d E =-.101222E-17  mag=    28.0000

  free  energy   TOTEN  =      -922.13143040 eV
  energy  without entropy=     -922.13143040  energy(sigma->0) =     -922.13143040
```

At this charge every ion could keep its nominal one. It started from PET-MAD's structure, slightly shaken. In 18 steps F fell by 1.37 eV, E0 ended at −922.1314 eV, and the largest force ended at 0.067 eV/Å. The cell's moment is 28.00 μB, against 32.00 without the defect. The relaxation and the second sampling of k took 318 min of wall time on 16 CPU cores.

Its atoms are Cl 1 to 72, Mn 73 to 79, Ni 80 to 87, Cu 88 to 96 and Zn 97 to 108. These are the relaxed atoms nearest to the defect, and any others that moved far, with the moments that VASP found in their spheres.

| Atom | From the defect (Å) | Offset x, y, z (Å) | Moved (Å) | Moment (μB) |
|---|---|---|---|---|
| Cu88 (the defect's) | 0.00 | 0.00 0.00 0.00 | 0.02 | 0.65 |
| Cl21 | 2.34 | −1.01 −0.85 −1.94 | 0.19 | 0.07 |
| Cl2 | 2.35 | 0.97 −2.11 0.35 | 0.20 | 0.07 |
| Cl61 | 2.35 | −0.95 2.13 −0.32 | 0.17 | 0.14 |
| Cl47 | 2.35 | 0.93 0.86 1.98 | 0.18 | 0.14 |
| Cl64 | 2.61 | 2.17 0.63 −1.29 | 0.09 | 0.02 |
| Cl6 | 2.65 | −2.19 −0.78 1.27 | 0.10 | 0.02 |
| Zn100 | 3.51 | −0.02 −3.08 −1.67 | 0.07 | 0.00 |
| Ni85 | 3.51 | 0.01 3.07 1.70 | 0.07 | 1.69 |
| Mn77 | 3.57 | 3.11 1.55 0.82 | 0.07 | 4.58 |
| Zn107 | 3.58 | 3.11 −1.53 −0.90 | 0.09 | 0.00 |
| Mn73 | 3.59 | −3.14 1.48 0.91 | 0.08 | 4.58 |
| Zn101 | 3.60 | −3.14 −1.60 −0.76 | 0.10 | 0.00 |
| Cl44 | 4.29 | −1.97 2.42 2.94 | 0.04 | 0.09 |

VASP's levels round the last filled one were these, in eV.

```
 spin component 1
 k-point     1 :       0.2300   -0.2300    0.5000
  band No.  band energies     occupation
    468       1.4018      1.00000
    469       1.4098      1.00000
    470       1.4334      1.00000
    471       1.4610      1.00000
    472       1.4929      1.00000
    473       1.5152      1.00000
    474       2.8580      0.00000
    475       2.8699      0.00000
    476       2.8767      0.00000
    477       2.8917      0.00000
    478       2.9996      0.00000
    479       3.0052      0.00000
 spin component 2
 k-point     1 :       0.2300   -0.2300    0.5000
  band No.  band energies     occupation
    440       0.8992      1.00000
    441       0.9122      1.00000
    442       0.9312      1.00000
    443       0.9572      1.00000
    444       0.9868      1.00000
    445       1.0196      1.00000
    446       2.5931      0.00000
    447       4.2397      0.00000
    448       4.2474      0.00000
    449       4.2705      0.00000
    450       4.2854      0.00000
    451       4.3008      0.00000
```

The mean potential at the atoms differs from the perfect cell's so that +0.024 eV is added to each, and the perfect cell's highest filled level, 1.504 eV, is taken away. The shares are from VASP's projections on the atoms.

| Spin | Band | Level (eV) | Filling | Atoms spanned | Largest shares |
|---|---|---|---|---|---|
| up | 473 | 0.03 | 1.00 | 8.5 | Mn73 29%, Cl6 10%, Mn78 9% |
| up | 474 | 1.38 | 0.00 | 4 | Cu92 44%, Cu89 20%, Cl34 5% |
| down | 445 | −0.46 | 1.00 | 24.9 | Cl67 9%, Cl71 9%, Ni86 7% |
| down | 446 | 1.11 | 0.00 | 1.9 | Cu88 72%, Cl2 7%, Cl21 7% |

E_defect − E_perfect = −922.1314 − (−929.3027) = 7.171 eV.

With the second sampling of k the same atoms gave this.

```
   1 F= -.92211788E+03 E0= -.92211788E+03  d E =-.116572E-14  mag=    28.0000
```

There the difference is −922.1179 − (−929.2889) = 7.171 eV. The error bar is √(0.000² + 0.003²), which is rounded to 0.01 eV.

Against the pure elements, with E_F = 0, E_f = 7.171 + (−13.122) − (−9.420) = 3.47 ± 0.01 eV. It becomes 3.47 + (−5.53) − (−2.20) = 0.14 eV when Cl-rich and 3.47 + (−3.56) − (−0.23) = 0.14 eV when Cl-poor.

Another start, from Mn3, ended at nearly the same energy, in 148 min of wall time on 16 CPU cores.

```
1 F= -.92212310E+03 E0= -.92212310E+03  d E =-.934716E-12  mag=    28.0000
```

##### Charge −1

VASP printed this energy after each step of the relaxation, in eV, and then these last iterations.

```
   1 F= -.91890136E+03 E0= -.91889671E+03  d E =-.930645E-02  mag=    27.4238
   1 F= -.91930278E+03 E0= -.91929670E+03  d E =-.919303E+03  mag=    27.6338
   2 F= -.91928766E+03 E0= -.91928078E+03  d E =-.919288E+03  mag=    27.7792
   3 F= -.91800516E+03 E0= -.91799716E+03  d E =-.918005E+03  mag=    28.1314
   4 F= -.91872864E+03 E0= -.91872266E+03  d E =-.918729E+03  mag=    27.7068
   5 F= -.91927242E+03 E0= -.91926661E+03  d E =-.919272E+03  mag=    27.6067
   6 F= -.91868904E+03 E0= -.91868236E+03  d E =-.918689E+03  mag=    28.0031
   7 F= -.91892625E+03 E0= -.91892221E+03  d E =-.918926E+03  mag=    27.3925
   8 F= -.91913378E+03 E0= -.91912912E+03  d E =-.919134E+03  mag=    27.4590
   9 F= -.91886599E+03 E0= -.91886146E+03  d E =-.918866E+03  mag=    27.4707
  10 F= -.91904868E+03 E0= -.91904205E+03  d E =-.919049E+03  mag=    27.7446
  11 F= -.91894249E+03 E0= -.91893621E+03  d E =-.918942E+03  mag=    27.9596
  12 F= -.91916495E+03 E0= -.91915905E+03  d E =-.919165E+03  mag=    27.6457
   1 F= -.91923010E+03 E0= -.91922507E+03  d E =-.100571E-01  mag=    27.5863
   1 F= -.91931392E+03 E0= -.91930797E+03  d E =-.919314E+03  mag=    27.6229
   2 F= -.91848757E+03 E0= -.91848025E+03  d E =-.918488E+03  mag=    27.9456
   3 F= -.91864075E+03 E0= -.91863370E+03  d E =-.918641E+03  mag=    27.8686
   4 F= -.91915197E+03 E0= -.91914697E+03  d E =-.919152E+03  mag=    27.5901
   5 F= -.91910977E+03 E0= -.91910479E+03  d E =-.919110E+03  mag=    27.4712
   6 F= -.91910616E+03 E0= -.91909903E+03  d E =-.919106E+03  mag=    27.8523
   7 F= -.91909715E+03 E0= -.91909004E+03  d E =-.919097E+03  mag=    27.8820
   8 F= -.91900961E+03 E0= -.91900229E+03  d E =-.919010E+03  mag=    27.9086
   9 F= -.91911135E+03 E0= -.91910416E+03  d E =-.919111E+03  mag=    27.8774
   1 F= -.91922977E+03 E0= -.91922266E+03  d E =-.142256E-01  mag=    27.7982
   1 F= -.91930804E+03 E0= -.91930799E+03  d E =-.919308E+03  mag=    26.9999
   2 F= -.91932995E+03 E0= -.91932610E+03  d E =-.919330E+03  mag=    27.0004
   3 F= -.91935080E+03 E0= -.91934703E+03  d E =-.919351E+03  mag=    26.9992
   4 F= -.91935839E+03 E0= -.91935397E+03  d E =-.919358E+03  mag=    26.9990
   5 F= -.91935245E+03 E0= -.91934699E+03  d E =-.919352E+03  mag=    27.0000
   6 F= -.91935836E+03 E0= -.91935348E+03  d E =-.919358E+03  mag=    27.0000
   7 F= -.91936404E+03 E0= -.91935903E+03  d E =-.919364E+03  mag=    27.0001
   8 F= -.91936472E+03 E0= -.91935955E+03  d E =-.919365E+03  mag=    27.0000
   9 F= -.91934633E+03 E0= -.91934196E+03  d E =-.919346E+03  mag=    27.0000
  10 F= -.91936276E+03 E0= -.91935712E+03  d E =-.919363E+03  mag=    27.0000
  11 F= -.91935790E+03 E0= -.91935267E+03  d E =-.919358E+03  mag=    27.0000
  12 F= -.91935718E+03 E0= -.91935207E+03  d E =-.919357E+03  mag=    27.0000
   1 F= -.91924272E+03 E0= -.91923532E+03  d E =-.148055E-01  mag=    27.8835
   1 F= -.91934198E+03 E0= -.91933481E+03  d E =-.143382E-01  mag=    27.8258
   1 F= -.91935866E+03 E0= -.91935230E+03  d E =-.127299E-01  mag=    27.7817

       N       E                     dE             d eps       ncg     rms          rms(c)
DAV:   1    -0.919361201314E+03   -0.91936E+03   -0.39320E-02  1560   0.295E-01    0.157E+00
DAV:   2    -0.919359678965E+03    0.15223E-02   -0.23808E-03  1185   0.277E-01    0.131E+00
DAV:   3    -0.919358664528E+03    0.10144E-02   -0.15310E-03  1170   0.177E-01
   1 F= -.91935866E+03 E0= -.91935230E+03  d E =-.127299E-01  mag=    27.7817

  free  energy   TOTEN  =      -919.35866453 eV
  energy  without entropy=     -919.34593461  energy(sigma->0) =     -919.35229957
```

It started from the perfect crystal's positions, with the bonds round one or two ions bent to hold the extra charge, slightly shaken. In 39 steps F fell by 0.46 eV, E0 ended at −919.3523 eV, and the largest force ended at 0.045 eV/Å. The cell's moment is 27.75 μB, against 32.00 without the defect. The last 16 of those steps, a run of their own, and the second sampling of k took 124 min of wall time on 60 CPU cores.

Its atoms are Cl 1 to 72, Mn 73 to 79, Ni 80 to 87, Cu 88 to 96 and Zn 97 to 108. These are the relaxed atoms nearest to the defect, and any others that moved far, with the moments that VASP found in their spheres.

| Atom | From the defect (Å) | Offset x, y, z (Å) | Moved (Å) | Moment (μB) |
|---|---|---|---|---|
| Cu88 (the defect's) | 0.00 | 0.00 0.00 0.00 | 0.04 | 0.28 |
| Cl2 | 2.44 | 1.00 −2.21 0.27 | 0.08 | 0.02 |
| Cl61 | 2.45 | −0.95 2.24 −0.31 | 0.09 | 0.09 |
| Cl64 | 2.47 | 2.03 0.62 −1.26 | 0.08 | 0.04 |
| Cl6 | 2.47 | −2.07 −0.73 1.13 | 0.06 | 0.04 |
| Cl47 | 2.55 | 1.01 0.98 2.13 | 0.06 | 0.07 |
| Cl21 | 2.59 | −1.09 −0.94 −2.15 | 0.04 | 0.00 |
| Mn77 | 3.51 | 3.05 1.52 0.84 | 0.08 | 4.58 |
| Zn100 | 3.52 | −0.04 −3.05 −1.75 | 0.08 | 0.00 |
| Mn73 | 3.52 | −3.06 1.52 0.82 | 0.08 | 4.58 |
| Zn107 | 3.52 | 3.03 −1.55 −0.93 | 0.09 | 0.00 |
| Ni85 | 3.53 | 0.01 3.08 1.71 | 0.06 | 1.69 |
| Zn101 | 3.56 | −3.06 −1.55 −0.94 | 0.09 | 0.00 |
| Cl44 | 4.30 | −1.99 2.45 2.93 | 0.02 | 0.09 |

These pairs are much closer than any of their kind in the perfect crystal: Cu–Mn at 3.51 Å and Cu–Mn at 3.52 Å.

VASP's levels round the last filled one were these, in eV.

```
 spin component 1
 k-point     1 :       0.2300   -0.2300    0.5000
  band No.  band energies     occupation
    468       1.4408      1.00000
    469       1.4666      1.00000
    470       1.5046      1.00000
    471       1.5254      1.00000
    472       1.5514      1.00000
    473       1.7574      1.00000
    474       2.8643      0.26422
    475       2.8733      0.10301
    476       2.8922      0.00459
    477       2.9014      0.00057
    478       2.9903      0.00000
    479       2.9947      0.00000
 spin component 2
 k-point     1 :       0.2300   -0.2300    0.5000
  band No.  band energies     occupation
    441       0.9530      1.00000
    442       0.9662      1.00000
    443       1.0429      1.00000
    444       1.0628      1.00000
    445       1.9509      1.00000
    446       2.8508      0.62761
    447       4.1793      0.00000
    448       4.1810      0.00000
    449       4.2369      0.00000
    450       4.2426      0.00000
    451       4.2658      0.00000
    452       4.2754      0.00000
```

The mean potential at the atoms differs from the perfect cell's so that +0.006 eV is added to each, and the perfect cell's highest filled level, 1.504 eV, is taken away. The shares are from VASP's projections on the atoms.

| Spin | Band | Level (eV) | Filling | Atoms spanned | Largest shares |
|---|---|---|---|---|---|
| up | 473 | 0.26 | 1.00 | 2.6 | Cu88 59%, Cl47 13%, Cl21 12% |
| up | 474 | 1.37 | 0.26 | 4.2 | Cu93 43%, Cu92 22%, Cl26 5% |
| down | 445 | 0.45 | 1.00 | 2.1 | Cu88 67%, Cl21 11%, Cl47 11% |
| down | 446 | 1.35 | 0.63 | 1.6 | Cu88 79%, Cl2 6%, Cl61 5% |
| down | 447 | 2.68 | 0.00 | 1.4 | Ni84 83%, Cl37 4%, Cl41 4% |

The orbital that holds the electron, or part of it, spans 4.2 atoms and lies near the conduction band's edge, so the electron has gone to the band. From this start the defect doesn't localise that carrier, so this isn't counted as a charge state of its own. The carrier is taken as free, which leaves out any weaker binding.

##### Its transition levels

Only charge 0 counts as a state of its own, so no level is found.

#### The Cu-on-Zn antisite, on site Zn5

##### Charge +1

VASP printed this energy after each step of the relaxation, in eV, and then these last iterations.

```
   1 F= -.92968060E+03 E0= -.92967632E+03  d E =-.857332E-02  mag=    32.0000
   1 F= -.92990750E+03 E0= -.92990310E+03  d E =-.929907E+03  mag=    32.0000
   2 F= -.92992945E+03 E0= -.92992504E+03  d E =-.929929E+03  mag=    32.0000
   3 F= -.92977182E+03 E0= -.92976713E+03  d E =-.929772E+03  mag=    32.0000
   4 F= -.92995143E+03 E0= -.92994677E+03  d E =-.929951E+03  mag=    32.0000
   5 F= -.92997626E+03 E0= -.92997149E+03  d E =-.929976E+03  mag=    32.0000
   6 F= -.92972340E+03 E0= -.92971867E+03  d E =-.929723E+03  mag=    32.0000
   7 F= -.92996924E+03 E0= -.92996457E+03  d E =-.929969E+03  mag=    32.0000
   8 F= -.92992407E+03 E0= -.92991985E+03  d E =-.929924E+03  mag=    32.0000
   9 F= -.92921255E+03 E0= -.92921116E+03  d E =-.929213E+03  mag=    32.0000
  10 F= -.92990186E+03 E0= -.92989825E+03  d E =-.929902E+03  mag=    32.0000
  11 F= -.92992935E+03 E0= -.92992546E+03  d E =-.929929E+03  mag=    32.0000
  12 F= -.92994497E+03 E0= -.92994126E+03  d E =-.929945E+03  mag=    32.0000
   1 F= -.92994600E+03 E0= -.92994220E+03  d E =-.759523E-02  mag=    32.0000
   1 F= -.92997794E+03 E0= -.92997287E+03  d E =-.101554E-01  mag=    32.0000

       N       E                     dE             d eps       ncg     rms          rms(c)
DAV:   1    -0.929980063288E+03   -0.92998E+03   -0.28266E-02  1288   0.179E-01    0.217E+00
DAV:   2    -0.929978770992E+03    0.12923E-02   -0.18564E-03  1120   0.118E-01    0.194E+00
DAV:   3    -0.929977943587E+03    0.82740E-03   -0.20128E-03  1072   0.691E-02
   1 F= -.92997794E+03 E0= -.92997287E+03  d E =-.101554E-01  mag=    32.0000

  free  energy   TOTEN  =      -929.97794359 eV
  energy  without entropy=     -929.96778824  energy(sigma->0) =     -929.97286591
```

It started from the perfect crystal's positions, with the bonds round one or two ions bent to hold the extra charge, slightly shaken. In 15 steps F fell by 0.30 eV, E0 ended at −929.9729 eV, and the largest force ended at 0.330 eV/Å. The cell's moment is 32.00 μB, against 32.00 without the defect. The relaxation and the second sampling of k took 156 min of wall time on 16 CPU cores.

Its atoms are Cl 1 to 72, Mn 73 to 80, Ni 81 to 88, Cu 89 to 97 and Zn 98 to 108. These are the relaxed atoms nearest to the defect, and any others that moved far, with the moments that VASP found in their spheres.

| Atom | From the defect (Å) | Offset x, y, z (Å) | Moved (Å) | Moment (μB) |
|---|---|---|---|---|
| Cu93 (the defect's) | 0.00 | 0.00 0.00 0.00 | 0.03 | 0.66 |
| Cl23 | 2.30 | 0.94 −2.07 0.34 | 0.17 | 0.04 |
| Cl28 | 2.31 | −0.97 2.07 −0.36 | 0.13 | 0.12 |
| Cl55 | 2.38 | −1.04 −0.87 −1.95 | 0.12 | 0.03 |
| Cl6 | 2.41 | 0.97 0.83 2.04 | 0.04 | 0.11 |
| Cl21 | 2.57 | 2.15 0.69 −1.22 | 0.13 | −0.01 |
| Cl38 | 2.65 | −2.23 −0.63 1.29 | 0.21 | −0.02 |
| Ni84 | 3.45 | −0.04 −3.03 −1.66 | 0.06 | −1.68 |
| Zn101 | 3.57 | 3.11 −1.51 −0.88 | 0.04 | 0.00 |
| Mn74 | 3.58 | 0.00 3.13 1.74 | 0.02 | 4.57 |
| Zn106 | 3.60 | −3.15 −1.54 −0.82 | 0.06 | 0.01 |
| Mn77 | 3.61 | −3.13 1.54 0.91 | 0.07 | 4.41 |
| Mn73 | 3.61 | 3.14 1.57 0.86 | 0.03 | 4.46 |
| Cl22 | 4.24 | 2.02 −2.42 −2.83 | 0.07 | −0.09 |

VASP's levels round the last filled one were these, in eV.

```
 spin component 1
 k-point     1 :       0.2300   -0.2300    0.5000
  band No.  band energies     occupation
    470       1.3248      1.00000
    471       1.3389      1.00000
    472       1.3638      1.00000
    473       1.3977      1.00000
    474       1.4022      1.00000
    475       1.4812      0.67690
    476       1.4942      0.32310
    477       2.9586      0.00000
    478       3.0063      0.00000
    479       3.0339      0.00000
    480       3.0391      0.00000
    481       3.1419      0.00000
 spin component 2
 k-point     1 :       0.2300   -0.2300    0.5000
  band No.  band energies     occupation
    438       1.0120      1.00000
    439       1.0207      1.00000
    440       1.0331      1.00000
    441       1.0554      1.00000
    442       1.0974      1.00000
    443       1.1257      1.00000
    444       2.5308      0.00000
    445       4.1342      0.00000
    446       4.1396      0.00000
    447       4.1993      0.00000
    448       4.2336      0.00000
    449       4.3876      0.00000
```

The mean potential at the atoms differs from the perfect cell's so that +0.017 eV is added to each, and the perfect cell's highest filled level, 1.504 eV, is taken away. The shares are from VASP's projections on the atoms.

| Spin | Band | Level (eV) | Filling | Atoms spanned | Largest shares |
|---|---|---|---|---|---|
| up | 475 | −0.01 | 0.68 | 15.8 | Mn77 15%, Mn73 12%, Mn80 8% |
| up | 476 | 0.01 | 0.32 | 16.3 | Mn77 14%, Mn73 12%, Mn80 10% |
| down | 443 | −0.36 | 1.00 | 33.6 | Cl31 5%, Cl27 5%, Cl62 5% |
| down | 444 | 1.04 | 0.00 | 1.9 | Cu93 71%, Cl23 7%, Cl28 7% |

The orbital that holds the hole, or part of it, spans 15.8 atoms and lies near the valence band's edge, so the hole has gone to the band. From this start the defect doesn't localise that carrier, so this isn't counted as a charge state of its own. The carrier is taken as free, which leaves out any weaker binding.

##### Charge 0, from Zn6

VASP printed this energy after each step of the relaxation, in eV, and then these last iterations.

```
   1 F= -.92858461E+03 E0= -.92858461E+03  d E =-.887589E-47  mag=    33.0000
   1 F= -.92861006E+03 E0= -.92861006E+03  d E =-.928610E+03  mag=    33.0000
   2 F= -.92861554E+03 E0= -.92861554E+03  d E =-.928616E+03  mag=    33.0000
   3 F= -.92861640E+03 E0= -.92861640E+03  d E =-.928616E+03  mag=    33.0000
   4 F= -.92861144E+03 E0= -.92861144E+03  d E =-.928611E+03  mag=    33.0000
   5 F= -.92861785E+03 E0= -.92861785E+03  d E =-.928618E+03  mag=    33.0000
   6 F= -.92861367E+03 E0= -.92861367E+03  d E =-.928614E+03  mag=    33.0000
   7 F= -.92862031E+03 E0= -.92862031E+03  d E =-.928620E+03  mag=    33.0000
   8 F= -.92862086E+03 E0= -.92862086E+03  d E =-.928621E+03  mag=    33.0000
   9 F= -.92861224E+03 E0= -.92861224E+03  d E =-.928612E+03  mag=    33.0000
  10 F= -.92862049E+03 E0= -.92862049E+03  d E =-.928620E+03  mag=    33.0000
  11 F= -.92861867E+03 E0= -.92861867E+03  d E =-.928619E+03  mag=    33.0000
  12 F= -.92862132E+03 E0= -.92862132E+03  d E =-.928621E+03  mag=    33.0000
   1 F= -.92862195E+03 E0= -.92862195E+03  d E =-.125375E-21  mag=    33.0000

       N       E                     dE             d eps       ncg     rms          rms(c)
...
DAV:  10    -0.928623601149E+03    0.12643E-02   -0.67185E-03  2600   0.213E-01    0.508E-01
DAV:  11    -0.928623346980E+03    0.25417E-03   -0.30107E-03  2312   0.123E-01    0.374E-01
DAV:  12    -0.928622995535E+03    0.35144E-03   -0.24576E-04  1072   0.872E-02    0.320E-01
DAV:  13    -0.928621901355E+03    0.10942E-02   -0.11829E-03  1648   0.340E-01    0.181E-01
DAV:  14    -0.928621809030E+03    0.92325E-04   -0.47337E-03  2720   0.177E-01    0.116E-01
DAV:  15    -0.928621954351E+03   -0.14532E-03   -0.15141E-03  1800   0.951E-02
   1 F= -.92862195E+03 E0= -.92862195E+03  d E =-.125375E-21  mag=    33.0000

  free  energy   TOTEN  =      -928.62195435 eV
  energy  without entropy=     -928.62195435  energy(sigma->0) =     -928.62195435
```

At this charge every ion could keep its nominal one. It started from PET-OMat's structure, slightly shaken. In 14 steps F fell by 0.04 eV, E0 ended at −928.6219 eV, and the largest force ended at 0.036 eV/Å. The cell's moment is 33.00 μB, against 32.00 without the defect. The relaxation and the second sampling of k took 120 min of wall time on 16 CPU cores.

Its atoms are Cl 1 to 72, Mn 73 to 80, Ni 81 to 88, Cu 89 to 97 and Zn 98 to 108. These are the relaxed atoms nearest to the defect, and any others that moved far, with the moments that VASP found in their spheres.

| Atom | From the defect (Å) | Offset x, y, z (Å) | Moved (Å) | Moment (μB) |
|---|---|---|---|---|
| Cu93 (the defect's) | 0.00 | 0.00 0.00 0.00 | 0.04 | 0.64 |
| Cl29 | 2.30 | 0.82 0.81 1.99 | 0.11 | 0.01 |
| Cl7 | 2.31 | −0.83 2.12 −0.37 | 0.09 | 0.01 |
| Cl39 | 2.32 | −0.97 −0.84 −1.94 | 0.08 | 0.11 |
| Cl56 | 2.34 | 0.98 −2.09 0.34 | 0.10 | 0.11 |
| Cl60 | 2.69 | −2.28 −0.64 1.28 | 0.12 | −0.08 |
| Cl10 | 2.69 | 2.28 0.74 −1.22 | 0.15 | −0.08 |
| Cu90 | 3.35 | −0.02 2.93 1.63 | 0.04 | −0.63 |
| Ni85 | 3.44 | 0.01 −3.02 −1.65 | 0.03 | 1.68 |
| Zn98 | 3.57 | 3.13 −1.46 −0.88 | 0.11 | 0.00 |
| Zn103 | 3.57 | −3.14 −1.54 −0.76 | 0.06 | 0.00 |
| Cu89 | 3.58 | 3.15 1.53 0.76 | 0.10 | −0.63 |
| Cu94 | 3.60 | −3.17 1.45 0.89 | 0.07 | −0.63 |
| Cl41 | 4.22 | −2.02 −3.67 −0.47 | 0.02 | 0.04 |

VASP's levels round the last filled one were these, in eV.

```
 spin component 1
 k-point     1 :       0.2300   -0.2300    0.5000
  band No.  band energies     occupation
    471       1.4356      1.00000
    472       1.4421      1.00000
    473       1.4911      1.00000
    474       1.4970      1.00000
    475       1.5028      1.00000
    476       1.5288      1.00000
    477       2.8687      0.00000
    478       2.9023      0.00000
    479       2.9717      0.00000
    480       2.9871      0.00000
    481       2.9977      0.00000
    482       3.0420      0.00000
 spin component 2
 k-point     1 :       0.2300   -0.2300    0.5000
  band No.  band energies     occupation
    438       0.9312      1.00000
    439       0.9457      1.00000
    440       0.9623      1.00000
    441       0.9881      1.00000
    442       1.0559      1.00000
    443       1.0836      1.00000
    444       2.8802      0.00000
    445       4.3057      0.00000
    446       4.3182      0.00000
    447       4.3329      0.00000
    448       4.3406      0.00000
    449       4.3478      0.00000
```

The mean potential at the atoms differs from the perfect cell's so that −0.017 eV is added to each, and the perfect cell's highest filled level, 1.504 eV, is taken away. The shares are from VASP's projections on the atoms.

| Spin | Band | Level (eV) | Filling | Atoms spanned | Largest shares |
|---|---|---|---|---|---|
| up | 476 | 0.01 | 1.00 | 18.8 | Mn75 11%, Mn78 11%, Mn74 8% |
| up | 477 | 1.35 | 0.00 | 2 | Cu92 68%, Cl34 8%, Cl30 8% |
| down | 443 | −0.44 | 1.00 | 30.2 | Cl71 6%, Cl67 6%, Cl26 6% |
| down | 444 | 1.36 | 0.00 | 2 | Cu93 70%, Cl29 8%, Cl7 8% |

E_defect − E_perfect = −928.6219 − (−929.3027) = 0.681 eV.

With the second sampling of k the same atoms gave this.

```
   1 F= -.92860932E+03 E0= -.92860932E+03  d E =-.108606E-40  mag=    33.0000
```

There the difference is −928.6093 − (−929.2889) = 0.680 eV. The error bar is √(0.001² + 0.001²), which is rounded to 0.01 eV.

Against the pure elements, with E_F = 0, E_f = 0.681 + (−8.558) − (−9.420) = 1.54 ± 0.01 eV. It becomes 1.54 + (−3.79) − (−2.20) = −0.04 eV when Cl-rich and 1.54 + (−1.82) − (−0.23) = −0.04 eV when Cl-poor.

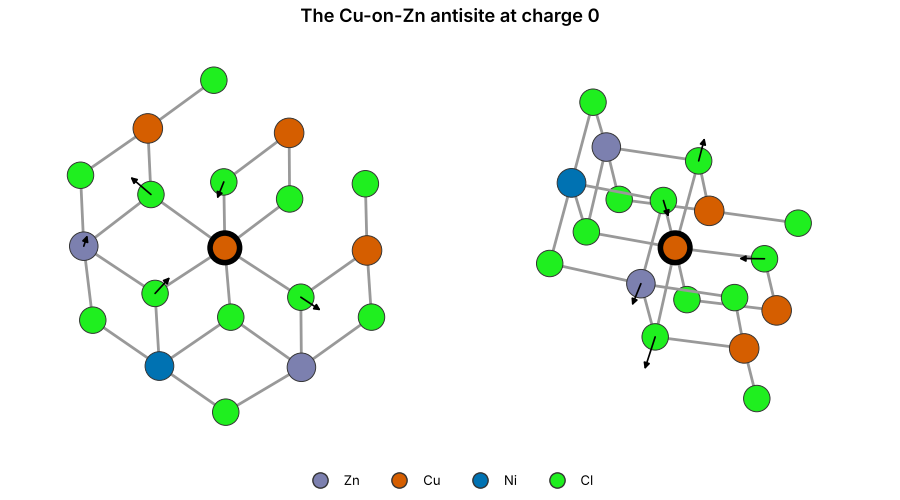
The relaxed atoms within 4.4 Å of the Cu-on-Zn antisite at charge 0, in two views. The defect's own atom has a thick black ring. An arrow starts at an atom's new place and shows the move that brought it there, 6 times enlarged, where that is over 0.1 Å.

##### Charge 0, another start

VASP printed this energy after each step of the relaxation, in eV, and then these last iterations.

```
   1 F= -.92817711E+03 E0= -.92817711E+03  d E =-.299547E-21  mag=    33.0000
   1 F= -.92838722E+03 E0= -.92838722E+03  d E =-.928387E+03  mag=    33.0000
   2 F= -.92844220E+03 E0= -.92844220E+03  d E =-.928442E+03  mag=    33.0000
   3 F= -.92845857E+03 E0= -.92845857E+03  d E =-.928459E+03  mag=    33.0000
   4 F= -.92846382E+03 E0= -.92846382E+03  d E =-.928464E+03  mag=    33.0000
   5 F= -.92846588E+03 E0= -.92846588E+03  d E =-.928466E+03  mag=    33.0000
   6 F= -.92846425E+03 E0= -.92846425E+03  d E =-.928464E+03  mag=    33.0000
   7 F= -.92846809E+03 E0= -.92846809E+03  d E =-.928468E+03  mag=    33.0000
   8 F= -.92846584E+03 E0= -.92846584E+03  d E =-.928466E+03  mag=    33.0000
   9 F= -.92847013E+03 E0= -.92847013E+03  d E =-.928470E+03  mag=    33.0000
  10 F= -.92846923E+03 E0= -.92846923E+03  d E =-.928469E+03  mag=    33.0000
  11 F= -.92847060E+03 E0= -.92847060E+03  d E =-.928471E+03  mag=    33.0000
  12 F= -.92846972E+03 E0= -.92846972E+03  d E =-.928470E+03  mag=    33.0000
   1 F= -.92847599E+03 E0= -.92847599E+03  d E =-.501551E-27  mag=    33.0000

       N       E                     dE             d eps       ncg     rms          rms(c)
DAV:   1    -0.928475946254E+03   -0.92848E+03   -0.11400E-03  1096   0.808E-02    0.537E-02
DAV:   2    -0.928475983467E+03   -0.37214E-04   -0.37824E-04  1112   0.567E-02    0.533E-02
DAV:   3    -0.928475993253E+03   -0.97855E-05   -0.10623E-04  1120   0.248E-02
   1 F= -.92847599E+03 E0= -.92847599E+03  d E =-.501551E-27  mag=    33.0000

  free  energy   TOTEN  =      -928.47599325 eV
  energy  without entropy=     -928.47599325  energy(sigma->0) =     -928.47599325
```

At this charge every ion could keep its nominal one. It started from PET-MAD's structure, slightly shaken. In 14 steps F fell by 0.30 eV, E0 ended at −928.4760 eV, and the largest force ended at 0.060 eV/Å. The cell's moment is 33.00 μB, against 32.00 without the defect. The relaxation and the second sampling of k took 93 min of wall time on 16 CPU cores.

Its atoms are Cl 1 to 72, Mn 73 to 80, Ni 81 to 88, Cu 89 to 97 and Zn 98 to 108. These are the relaxed atoms nearest to the defect, and any others that moved far, with the moments that VASP found in their spheres.

| Atom | From the defect (Å) | Offset x, y, z (Å) | Moved (Å) | Moment (μB) |
|---|---|---|---|---|
| Cu93 (the defect's) | 0.00 | 0.00 0.00 0.00 | 0.01 | 0.66 |
| Cl23 | 2.32 | 0.96 −2.08 0.33 | 0.13 | 0.03 |
| Cl28 | 2.33 | −0.95 2.10 −0.37 | 0.12 | 0.11 |
| Cl55 | 2.37 | −1.01 −0.85 −1.97 | 0.08 | 0.02 |
| Cl6 | 2.38 | 1.00 0.84 1.99 | 0.09 | 0.11 |
| Cl21 | 2.60 | 2.15 0.69 −1.27 | 0.12 | 0.02 |
| Cl38 | 2.61 | −2.17 −0.70 1.26 | 0.14 | 0.03 |
| Ni84 | 3.44 | −0.01 −3.01 −1.67 | 0.04 | −1.68 |
| Zn101 | 3.56 | 3.13 −1.45 −0.88 | 0.08 | 0.00 |
| Zn106 | 3.57 | −3.14 −1.51 −0.77 | 0.09 | 0.00 |
| Mn77 | 3.60 | −3.12 1.57 0.91 | 0.05 | 4.58 |
| Mn74 | 3.60 | 0.03 3.17 1.72 | 0.03 | 4.58 |
| Mn73 | 3.61 | 3.13 1.61 0.81 | 0.06 | 4.58 |
| Cl22 | 4.25 | 2.04 −2.41 −2.85 | 0.03 | −0.09 |

VASP's levels round the last filled one were these, in eV.

```
 spin component 1
 k-point     1 :       0.2300   -0.2300    0.5000
  band No.  band energies     occupation
    471       1.4390      1.00000
    472       1.4463      1.00000
    473       1.4804      1.00000
    474       1.5115      1.00000
    475       1.5456      1.00000
    476       1.5614      1.00000
    477       2.8813      0.00000
    478       2.9131      0.00000
    479       2.9233      0.00000
    480       2.9324      0.00000
    481       3.0361      0.00000
    482       3.0442      0.00000
 spin component 2
 k-point     1 :       0.2300   -0.2300    0.5000
  band No.  band energies     occupation
    438       0.9385      1.00000
    439       0.9461      1.00000
    440       0.9807      1.00000
    441       0.9938      1.00000
    442       1.0482      1.00000
    443       1.0752      1.00000
    444       2.6188      0.00000
    445       4.3015      0.00000
    446       4.3041      0.00000
    447       4.3246      0.00000
    448       4.3270      0.00000
    449       4.3325      0.00000
```

The mean potential at the atoms differs from the perfect cell's so that −0.018 eV is added to each, and the perfect cell's highest filled level, 1.504 eV, is taken away. The shares are from VASP's projections on the atoms.

| Spin | Band | Level (eV) | Filling | Atoms spanned | Largest shares |
|---|---|---|---|---|---|
| up | 476 | 0.04 | 1.00 | 11.4 | Mn77 24%, Cl38 9%, Cl25 7% |
| up | 477 | 1.36 | 0.00 | 2.3 | Cu92 65%, Cl34 8%, Cl30 8% |
| down | 443 | −0.45 | 1.00 | 36.6 | Cl31 6%, Cl35 5%, Cl71 5% |
| down | 444 | 1.10 | 0.00 | 1.9 | Cu93 72%, Cl23 7%, Cl28 7% |

E_defect − E_perfect = −928.4760 − (−929.3027) = 0.827 eV.

With the second sampling of k the same atoms gave this.

```
   1 F= -.92846643E+03 E0= -.92846643E+03  d E =-.710830E-18  mag=    32.9995
```

There the difference is −928.4664 − (−929.2889) = 0.822 eV. The error bar is √(0.004² + 0.003²), which is rounded to 0.01 eV.

Against the pure elements, with E_F = 0, E_f = 0.827 + (−8.558) − (−9.420) = 1.69 ± 0.01 eV. It becomes 1.69 + (−3.79) − (−2.20) = 0.10 eV when Cl-rich and 1.69 + (−1.82) − (−0.23) = 0.10 eV when Cl-poor. The first start shown for this charge has a formation energy lower by 0.146 eV, and that one counts.

##### Charge −1

VASP printed this energy after each step of the relaxation, in eV, and then these last iterations.

```
   1 F= -.92542648E+03 E0= -.92542108E+03  d E =-.108102E-01  mag=    32.5733
   1 F= -.92525925E+03 E0= -.92525332E+03  d E =-.925259E+03  mag=    32.6887
   2 F= -.92546970E+03 E0= -.92546435E+03  d E =-.925470E+03  mag=    32.5307
   3 F= -.92547805E+03 E0= -.92547307E+03  d E =-.925478E+03  mag=    32.4779
   4 F= -.92548616E+03 E0= -.92548045E+03  d E =-.925486E+03  mag=    32.5972
   5 F= -.92516153E+03 E0= -.92515474E+03  d E =-.925162E+03  mag=    32.7973
   6 F= -.92457104E+03 E0= -.92456365E+03  d E =-.924571E+03  mag=    32.9862
   7 F= -.92392332E+03 E0= -.92391590E+03  d E =-.923923E+03  mag=    33.0153
   1 F= -.92464789E+03 E0= -.92464060E+03  d E =-.145653E-01  mag=    32.9353
   1 F= -.92458521E+03 E0= -.92457783E+03  d E =-.147436E-01  mag=    32.9988
   1 F= -.92537910E+03 E0= -.92537241E+03  d E =-.925379E+03  mag=    21.9998
   2 F= -.92559507E+03 E0= -.92559162E+03  d E =-.925595E+03  mag=    22.0002
   3 F= -.92564379E+03 E0= -.92563844E+03  d E =-.925644E+03  mag=    22.0002
   1 F= -.92563803E+03 E0= -.92563081E+03  d E =-.144363E-01  mag=    32.8345
   1 F= -.92564780E+03 E0= -.92564223E+03  d E =-.111327E-01  mag=    32.8575
   1 F= -.92564861E+03 E0= -.92564178E+03  d E =-.136481E-01  mag=    32.8551
   1 F= -.92565617E+03 E0= -.92564895E+03  d E =-.144400E-01  mag=    32.8313

       N       E                     dE             d eps       ncg     rms          rms(c)
...
DAV:  20    -0.925654319050E+03    0.86851E-03   -0.37180E-03  2320   0.537E-01    0.426E-01
DAV:  21    -0.925656523009E+03   -0.22040E-02   -0.26276E-03  2328   0.347E-01    0.311E-01
DAV:  22    -0.925656637347E+03   -0.11434E-03   -0.29551E-03  1728   0.318E-01    0.533E-01
DAV:  23    -0.925656523039E+03    0.11431E-03   -0.22622E-03  2024   0.214E-01    0.758E-01
DAV:  24    -0.925656019292E+03    0.50375E-03   -0.21247E-03  1504   0.308E-01    0.544E-01
DAV:  25    -0.925656171983E+03   -0.15269E-03   -0.10820E-03  1288   0.291E-01
   1 F= -.92565617E+03 E0= -.92564895E+03  d E =-.144400E-01  mag=    32.8313

  free  energy   TOTEN  =      -925.65617198 eV
  energy  without entropy=     -925.64173200  energy(sigma->0) =     -925.64895199
```

It started from the perfect crystal's positions, with the bonds round one or two ions bent to hold the extra charge, slightly shaken. In 17 steps F fell by 0.23 eV, E0 ended at −925.6490 eV, and the largest force ended at 0.044 eV/Å. The cell's moment is 32.87 μB, against 32.00 without the defect. The last 8 of those steps, a run of their own, and the second sampling of k took 378 min of wall time on 16 CPU cores.

Its atoms are Cl 1 to 72, Mn 73 to 80, Ni 81 to 88, Cu 89 to 97 and Zn 98 to 108. These are the relaxed atoms nearest to the defect, and any others that moved far, with the moments that VASP found in their spheres.

| Atom | From the defect (Å) | Offset x, y, z (Å) | Moved (Å) | Moment (μB) |
|---|---|---|---|---|
| Cu93 (the defect's) | 0.00 | 0.00 0.00 0.00 | 0.03 | 0.32 |
| Cl23 | 2.41 | 1.01 −2.17 0.29 | 0.05 | −0.02 |
| Cl28 | 2.43 | −1.00 2.17 −0.38 | 0.03 | 0.07 |
| Cl6 | 2.46 | 1.03 0.87 2.06 | 0.03 | 0.07 |
| Cl55 | 2.46 | −1.06 −0.92 −2.03 | 0.05 | −0.03 |
| Cl21 | 2.59 | 2.14 0.68 −1.29 | 0.12 | 0.02 |
| Cl38 | 2.60 | −2.17 −0.72 1.24 | 0.13 | 0.03 |
| Ni84 | 3.46 | −0.02 −3.02 −1.68 | 0.04 | −1.67 |
| Zn101 | 3.53 | 3.08 −1.48 −0.88 | 0.07 | 0.00 |
| Zn106 | 3.54 | −3.09 −1.52 −0.82 | 0.07 | 0.00 |
| Mn74 | 3.54 | 0.01 3.10 1.70 | 0.05 | 4.58 |
| Mn77 | 3.57 | −3.10 1.54 0.86 | 0.04 | 4.58 |
| Mn73 | 3.57 | 3.09 1.59 0.80 | 0.04 | 4.58 |
| Cl22 | 4.29 | 2.05 −2.43 −2.89 | 0.01 | −0.09 |

VASP's levels round the last filled one were these, in eV.

```
 spin component 1
 k-point     1 :       0.2300   -0.2300    0.5000
  band No.  band energies     occupation
    471       1.4943      1.00000
    472       1.5061      1.00000
    473       1.5510      1.00000
    474       1.5637      1.00000
    475       1.5906      1.00000
    476       1.7400      1.00000
    477       2.9301      0.27018
    478       2.9377      0.12582
    479       2.9478      0.03122
    480       2.9562      0.00707
    481       3.0401      0.00000
    482       3.0434      0.00000
 spin component 2
 k-point     1 :       0.2300   -0.2300    0.5000
  band No.  band energies     occupation
    439       1.0105      1.00000
    440       1.0256      1.00000
    441       1.1084      1.00000
    442       1.1309      1.00000
    443       1.9151      1.00000
    444       2.9191      0.56570
    445       4.2197      0.00000
    446       4.2227      0.00000
    447       4.2641      0.00000
    448       4.2676      0.00000
    449       4.2750      0.00000
    450       4.2801      0.00000
```

The mean potential at the atoms differs from the perfect cell's so that −0.036 eV is added to each, and the perfect cell's highest filled level, 1.504 eV, is taken away. The shares are from VASP's projections on the atoms.

| Spin | Band | Level (eV) | Filling | Atoms spanned | Largest shares |
|---|---|---|---|---|---|
| up | 476 | 0.20 | 1.00 | 3 | Cu93 55%, Cl21 12%, Cl38 12% |
| up | 477 | 1.39 | 0.27 | 6.4 | Cu94 32%, Cu89 14%, Cu97 13% |
| down | 443 | 0.38 | 1.00 | 2.2 | Cu93 66%, Cl21 11%, Cl38 11% |
| down | 444 | 1.38 | 0.57 | 1.6 | Cu93 78%, Cl23 6%, Cl28 6% |
| down | 445 | 2.68 | 0.00 | 1.6 | Ni81 77%, Ni82 8%, Cl5 4% |

The orbital that holds the electron, or part of it, spans 6.4 atoms and lies near the conduction band's edge, so the electron has gone to the band. From this start the defect doesn't localise that carrier, so this isn't counted as a charge state of its own. The carrier is taken as free, which leaves out any weaker binding.

##### Its transition levels

Only charge 0 counts as a state of its own, so no level is found.

#### The Cu-on-Ni antisite, on site Ni1

##### Charge +1

VASP printed this energy after each step of the relaxation, in eV, and then these last iterations.

```
   1 F= -.92798924E+03 E0= -.92798527E+03  d E =-.793177E-02  mag=    29.9785
   1 F= -.92822899E+03 E0= -.92822466E+03  d E =-.928229E+03  mag=    30.0000
   2 F= -.92830094E+03 E0= -.92829641E+03  d E =-.928301E+03  mag=    30.0000
   3 F= -.92832044E+03 E0= -.92831578E+03  d E =-.928320E+03  mag=    30.0000
   4 F= -.92832814E+03 E0= -.92832355E+03  d E =-.928328E+03  mag=    30.0000
   5 F= -.92833064E+03 E0= -.92832609E+03  d E =-.928331E+03  mag=    30.0000
   6 F= -.92833250E+03 E0= -.92832802E+03  d E =-.928333E+03  mag=    30.0000
   7 F= -.92833206E+03 E0= -.92832761E+03  d E =-.928332E+03  mag=    30.0000
   8 F= -.92833403E+03 E0= -.92832955E+03  d E =-.928334E+03  mag=    30.0000
   9 F= -.92833450E+03 E0= -.92833003E+03  d E =-.928334E+03  mag=    30.0000
  10 F= -.92833506E+03 E0= -.92833060E+03  d E =-.928335E+03  mag=    30.0000
  11 F= -.92833514E+03 E0= -.92833067E+03  d E =-.928335E+03  mag=    30.0000
  12 F= -.92833501E+03 E0= -.92833053E+03  d E =-.928335E+03  mag=    30.0000
   1 F= -.92833505E+03 E0= -.92833053E+03  d E =-.902863E-02  mag=    30.0000

       N       E                     dE             d eps       ncg     rms          rms(c)
...
DAV:   6    -0.928335541146E+03    0.57022E-03   -0.10137E-01  2560   0.733E-01    0.102E+00
DAV:   7    -0.928337343557E+03   -0.18024E-02   -0.16351E-02  2248   0.324E-01    0.819E-01
DAV:   8    -0.928336289855E+03    0.10537E-02   -0.27493E-03  2072   0.253E-01    0.559E-01
DAV:   9    -0.928335139352E+03    0.11505E-02   -0.57512E-03  2672   0.293E-01    0.280E-01
DAV:  10    -0.928335165101E+03   -0.25749E-04   -0.28393E-03  2120   0.150E-01    0.206E-01
DAV:  11    -0.928335048666E+03    0.11644E-03   -0.64686E-04  1256   0.102E-01
   1 F= -.92833505E+03 E0= -.92833053E+03  d E =-.902863E-02  mag=    30.0000

  free  energy   TOTEN  =      -928.33504867 eV
  energy  without entropy=     -928.32602004  energy(sigma->0) =     -928.33053435
```

It started from the perfect crystal's positions, with the bonds round one or two ions bent to hold the extra charge, slightly shaken. In 14 steps F fell by 0.35 eV, E0 ended at −928.3305 eV, and the largest force ended at 0.080 eV/Å. The cell's moment is 30.00 μB, against 32.00 without the defect. The relaxation and the second sampling of k took 76 min of wall time on 16 CPU cores.

Its atoms are Cl 1 to 72, Mn 73 to 80, Ni 81 to 87, Cu 88 to 96 and Zn 97 to 108. These are the relaxed atoms nearest to the defect, and any others that moved far, with the moments that VASP found in their spheres.

| Atom | From the defect (Å) | Offset x, y, z (Å) | Moved (Å) | Moment (μB) |
|---|---|---|---|---|
| Cu88 (the defect's) | 0.00 | 0.00 0.00 0.00 | 0.02 | 0.65 |
| Cl20 | 2.32 | 0.98 0.82 1.94 | 0.10 | 0.07 |
| Cl3 | 2.33 | −0.99 2.08 −0.34 | 0.08 | 0.08 |
| Cl4 | 2.34 | −1.01 −0.83 −1.94 | 0.05 | 0.07 |
| Cl18 | 2.35 | 1.02 −2.09 0.32 | 0.05 | 0.07 |
| Cl5 | 2.65 | −2.21 −0.69 1.28 | 0.20 | −0.01 |
| Cl1 | 2.65 | 2.21 0.70 −1.28 | 0.22 | −0.01 |
| Zn98 | 3.47 | −0.03 −3.05 −1.65 | 0.04 | 0.00 |
| Zn108 | 3.49 | −0.03 3.05 1.70 | 0.01 | 0.00 |
| Zn105 | 3.57 | 3.14 −1.45 −0.88 | 0.09 | 0.00 |
| Zn103 | 3.57 | 3.13 1.54 0.76 | 0.10 | 0.00 |
| Zn99 | 3.58 | −3.15 −1.53 −0.72 | 0.11 | 0.00 |
| Zn97 | 3.60 | −3.17 1.45 0.89 | 0.08 | 0.00 |
| Cl14 | 4.29 | −2.08 −3.72 −0.46 | 0.05 | 0.01 |

VASP's levels round the last filled one were these, in eV.

```
 spin component 1
 k-point     1 :       0.2300   -0.2300    0.5000
  band No.  band energies     occupation
    470       1.2823      1.00000
    471       1.2892      1.00000
    472       1.3044      1.00000
    473       1.3252      1.00000
    474       1.3445      1.00000
    475       1.3982      0.74788
    476       1.4171      0.25212
    477       2.9704      0.00000
    478       2.9868      0.00000
    479       3.0004      0.00000
    480       3.0117      0.00000
    481       3.0983      0.00000
 spin component 2
 k-point     1 :       0.2300   -0.2300    0.5000
  band No.  band energies     occupation
    440       0.9928      1.00000
    441       1.0023      1.00000
    442       1.0147      1.00000
    443       1.0406      1.00000
    444       1.0855      1.00000
    445       1.1095      1.00000
    446       2.7267      0.00000
    447       4.1206      0.00000
    448       4.1394      0.00000
    449       4.1407      0.00000
    450       4.1601      0.00000
    451       4.3693      0.00000
```

The mean potential at the atoms differs from the perfect cell's so that +0.044 eV is added to each, and the perfect cell's highest filled level, 1.504 eV, is taken away. The shares are from VASP's projections on the atoms.

| Spin | Band | Level (eV) | Filling | Atoms spanned | Largest shares |
|---|---|---|---|---|---|
| up | 475 | −0.06 | 0.75 | 17.4 | Mn80 13%, Mn76 10%, Mn77 9% |
| up | 476 | −0.04 | 0.25 | 21.4 | Mn76 11%, Mn80 10%, Mn73 8% |
| down | 445 | −0.35 | 1.00 | 33.5 | Cl31 6%, Cl35 5%, Cl62 5% |
| down | 446 | 1.27 | 0.00 | 1.9 | Cu88 71%, Cl3 7%, Cl20 7% |

The orbital that holds the hole, or part of it, spans 17.4 atoms and lies near the valence band's edge, so the hole has gone to the band. From this start the defect doesn't localise that carrier, so this isn't counted as a charge state of its own. The carrier is taken as free, which leaves out any weaker binding.

##### Charge 0, from Ni2

VASP printed this energy after each step of the relaxation, in eV, and then these last iterations.

```
   1 F= -.92656263E+03 E0= -.92656263E+03  d E =-.269480E-18  mag=    31.0000
   1 F= -.92675691E+03 E0= -.92675691E+03  d E =-.926757E+03  mag=    31.0000
   2 F= -.92678599E+03 E0= -.92678599E+03  d E =-.926786E+03  mag=    31.0000
   3 F= -.92679595E+03 E0= -.92679595E+03  d E =-.926796E+03  mag=    31.0000
   4 F= -.92679645E+03 E0= -.92679645E+03  d E =-.926796E+03  mag=    31.0000
   5 F= -.92679850E+03 E0= -.92679850E+03  d E =-.926799E+03  mag=    31.0000
   6 F= -.92679387E+03 E0= -.92679387E+03  d E =-.926794E+03  mag=    31.0000
   7 F= -.92680045E+03 E0= -.92680045E+03  d E =-.926800E+03  mag=    31.0000
   8 F= -.92680039E+03 E0= -.92680039E+03  d E =-.926800E+03  mag=    31.0000
   9 F= -.92680076E+03 E0= -.92680076E+03  d E =-.926801E+03  mag=    31.0000
  10 F= -.92680111E+03 E0= -.92680111E+03  d E =-.926801E+03  mag=    31.0000
  11 F= -.92680091E+03 E0= -.92680091E+03  d E =-.926801E+03  mag=    31.0000
  12 F= -.92680125E+03 E0= -.92680125E+03  d E =-.926801E+03  mag=    31.0000
   1 F= -.92680202E+03 E0= -.92680202E+03  d E =-.121271E-12  mag=    31.0000

       N       E                     dE             d eps       ncg     rms          rms(c)
...
DAV:   6    -0.926803906188E+03   -0.54273E-03   -0.63870E-03  2328   0.174E-01    0.611E-01
DAV:   7    -0.926803274925E+03    0.63126E-03   -0.28428E-04  1184   0.184E-01    0.569E-01
DAV:   8    -0.926802510883E+03    0.76404E-03   -0.89401E-03  3152   0.667E-01    0.504E-01
DAV:   9    -0.926802587630E+03   -0.76747E-04   -0.38072E-03  2736   0.235E-01    0.458E-01
DAV:  10    -0.926802118412E+03    0.46922E-03   -0.17489E-03  1976   0.195E-01    0.333E-01
DAV:  11    -0.926802022363E+03    0.96050E-04   -0.48440E-04  1120   0.660E-02
   1 F= -.92680202E+03 E0= -.92680202E+03  d E =-.121271E-12  mag=    31.0000

  free  energy   TOTEN  =      -926.80202236 eV
  energy  without entropy=     -926.80202236  energy(sigma->0) =     -926.80202236
```

At this charge every ion could keep its nominal one. It started from PET-OMat's structure, slightly shaken. In 14 steps F fell by 0.24 eV, E0 ended at −926.8020 eV, and the largest force ended at 0.064 eV/Å. The cell's moment is 31.00 μB, against 32.00 without the defect. The relaxation and the second sampling of k took 149 min of wall time on 16 CPU cores.

Its atoms are Cl 1 to 72, Mn 73 to 80, Ni 81 to 87, Cu 88 to 96 and Zn 97 to 108. These are the relaxed atoms nearest to the defect, and any others that moved far, with the moments that VASP found in their spheres.

| Atom | From the defect (Å) | Offset x, y, z (Å) | Moved (Å) | Moment (μB) |
|---|---|---|---|---|
| Cu88 (the defect's) | 0.00 | 0.00 0.00 0.00 | 0.01 | 0.68 |
| Cl9 | 2.31 | 1.91 0.63 −1.15 | 0.10 | 0.12 |
| Cl8 | 2.32 | −1.90 −0.65 1.16 | 0.11 | 0.12 |
| Cl16 | 2.46 | −0.99 2.21 −0.38 | 0.05 | 0.09 |
| Cl11 | 2.46 | 0.98 −2.22 0.39 | 0.05 | 0.08 |
| Cl25 | 2.53 | −1.05 −0.88 −2.13 | 0.11 | 0.06 |
| Cl12 | 2.53 | 1.05 0.87 2.13 | 0.11 | 0.06 |
| Mn74 | 3.58 | 3.08 −1.62 −0.82 | 0.07 | 4.58 |
| Mn76 | 3.58 | 0.04 3.13 1.75 | 0.02 | 4.58 |
| Mn79 | 3.59 | −3.10 1.59 0.83 | 0.05 | 4.58 |
| Mn77 | 3.59 | −0.03 −3.14 −1.74 | 0.02 | 4.58 |
| Mn78 | 3.60 | −3.11 −1.57 −0.91 | 0.06 | 4.58 |
| Mn75 | 3.61 | 3.13 1.55 0.92 | 0.07 | 4.58 |
| Cl53 | 4.41 | −2.09 2.50 2.97 | 0.01 | 0.04 |

VASP's levels round the last filled one were these, in eV.

```
 spin component 1
 k-point     1 :       0.2300   -0.2300    0.5000
  band No.  band energies     occupation
    471       1.3801      1.00000
    472       1.4189      1.00000
    473       1.4455      1.00000
    474       1.4607      1.00000
    475       1.4938      1.00000
    476       1.5113      1.00000
    477       2.8967      0.00000
    478       2.9051      0.00000
    479       2.9148      0.00000
    480       2.9230      0.00000
    481       3.0360      0.00000
    482       3.0424      0.00000
 spin component 2
 k-point     1 :       0.2300   -0.2300    0.5000
  band No.  band energies     occupation
    440       0.9307      1.00000
    441       0.9439      1.00000
    442       0.9565      1.00000
    443       0.9976      1.00000
    444       1.0378      1.00000
    445       1.0629      1.00000
    446       2.5099      0.00000
    447       4.2703      0.00000
    448       4.2902      0.00000
    449       4.2994      0.00000
    450       4.3056      0.00000
    451       4.3559      0.00000
```

The mean potential at the atoms differs from the perfect cell's so that +0.007 eV is added to each, and the perfect cell's highest filled level, 1.504 eV, is taken away. The shares are from VASP's projections on the atoms.

| Spin | Band | Level (eV) | Filling | Atoms spanned | Largest shares |
|---|---|---|---|---|---|
| up | 476 | 0.01 | 1.00 | 15.2 | Mn76 14%, Mn77 13%, Mn78 7% |
| up | 477 | 1.40 | 0.00 | 5.7 | Cu92 36%, Cu89 15%, Cu93 9% |
| down | 445 | −0.43 | 1.00 | 28.3 | Cl71 8%, Cl67 8%, Ni86 7% |
| down | 446 | 1.01 | 0.00 | 1.8 | Cu88 74%, Cl8 7%, Cl9 7% |

E_defect − E_perfect = −926.8020 − (−929.3027) = 2.501 eV.

With the second sampling of k the same atoms gave this.

```
   1 F= -.92678811E+03 E0= -.92678811E+03  d E =-.982446E-21  mag=    31.0001
```

There the difference is −926.7881 − (−929.2889) = 2.501 eV. The error bar is √(0.000² + 0.006²), which is rounded to 0.01 eV.

Against the pure elements, with E_F = 0, E_f = 2.501 − (−9.420) + (−10.284) = 1.64 ± 0.01 eV. It becomes 1.64 − (−2.20) + (−3.68) = 0.16 eV when Cl-rich and 1.64 − (−0.23) + (−1.71) = 0.16 eV when Cl-poor.

##### Charge 0, another start

VASP printed this energy after each step of the relaxation, in eV, and then these last iterations.

```
   1 F= -.92529372E+03 E0= -.92529372E+03  d E =-.470700E-19  mag=    31.0000
   1 F= -.92438703E+03 E0= -.92438703E+03  d E =-.924387E+03  mag=    31.0000
   2 F= -.92459524E+03 E0= -.92459524E+03  d E =-.924595E+03  mag=    31.0000
   3 F= -.92486000E+03 E0= -.92486000E+03  d E =-.924860E+03  mag=    31.0000
   4 F= -.92495480E+03 E0= -.92495480E+03  d E =-.924955E+03  mag=    31.0000
   5 F= -.92505827E+03 E0= -.92505827E+03  d E =-.925058E+03  mag=    31.0000
   6 F= -.92507983E+03 E0= -.92507983E+03  d E =-.925080E+03  mag=    31.0000
   7 F= -.92512229E+03 E0= -.92512229E+03  d E =-.925122E+03  mag=    31.0000
   8 F= -.92515293E+03 E0= -.92515293E+03  d E =-.925153E+03  mag=    31.0000
   9 F= -.92519624E+03 E0= -.92519624E+03  d E =-.925196E+03  mag=    31.0000
  10 F= -.92520284E+03 E0= -.92520284E+03  d E =-.925203E+03  mag=    31.0000
  11 F= -.92522160E+03 E0= -.92522160E+03  d E =-.925222E+03  mag=    31.0000
  12 F= -.92527840E+03 E0= -.92527840E+03  d E =-.925278E+03  mag=    31.0000
   1 F= -.92523508E+03 E0= -.92523508E+03  d E =-.708729E-13  mag=    31.0000
   1 F= -.92529384E+03 E0= -.92529384E+03  d E =-.524265E-14  mag=    31.0000

       N       E                     dE             d eps       ncg     rms          rms(c)
DAV:   1    -0.925293778134E+03   -0.92529E+03   -0.36197E-03  1192   0.201E-01    0.116E-01
DAV:   2    -0.925293815716E+03   -0.37582E-04   -0.62860E-04  1112   0.796E-02    0.105E-01
DAV:   3    -0.925293835164E+03   -0.19447E-04   -0.25425E-04  1096   0.350E-02
   1 F= -.92529384E+03 E0= -.92529384E+03  d E =-.524265E-14  mag=    31.0000

  free  energy   TOTEN  =      -925.29383516 eV
  energy  without entropy=     -925.29383516  energy(sigma->0) =     -925.29383516
```

At this charge every ion could keep its nominal one. It started from PET-MAD's structure, slightly shaken. In 15 steps F fell by 0.00 eV, E0 ended at −925.2938 eV, and the largest force ended at 3.121 eV/Å. The cell's moment is 31.00 μB, against 32.00 without the defect. The relaxation and the second sampling of k took 201 min of wall time on 16 CPU cores.

Its atoms are Cl 1 to 72, Mn 73 to 80, Ni 81 to 87, Cu 88 to 96 and Zn 97 to 108. These are the relaxed atoms nearest to the defect, and any others that moved far, with the moments that VASP found in their spheres.

| Atom | From the defect (Å) | Offset x, y, z (Å) | Moved (Å) | Moment (μB) |
|---|---|---|---|---|
| Cu88 (the defect's) | 0.00 | 0.00 0.00 0.00 | 0.11 | 0.60 |
| Cl1 | 1.99 | 1.69 0.45 −0.96 | 0.42 | 0.06 |
| Cl5 | 2.10 | −1.78 −0.66 0.90 | 0.40 | 0.05 |
| Cl20 | 2.66 | 1.04 0.95 2.26 | 0.36 | 0.06 |
| Cl3 | 2.70 | −1.12 2.42 −0.39 | 0.40 | 0.05 |
| Cl4 | 2.86 | −1.16 −1.14 −2.35 | 0.38 | 0.04 |
| Cl18 | 2.89 | 1.07 −2.66 0.32 | 0.42 | 0.04 |
| Zn108 | 3.33 | −0.05 2.92 1.59 | 0.07 | 0.00 |
| Zn103 | 3.46 | 3.01 1.38 1.03 | 0.22 | 0.00 |
| Zn105 | 3.47 | 2.91 −1.76 −0.70 | 0.27 | 0.00 |
| Zn97 | 3.51 | −3.07 1.56 0.64 | 0.25 | 0.00 |
| Zn99 | 3.55 | −2.99 −1.55 −1.12 | 0.31 | 0.00 |
| Zn98 | 3.55 | −0.04 −3.11 −1.72 | 0.04 | 0.00 |
| Cl46 | 4.31 | 2.21 3.66 0.53 | 0.09 | −0.07 |

VASP's levels round the last filled one were these, in eV.

```
 spin component 1
 k-point     1 :       0.2300   -0.2300    0.5000
  band No.  band energies     occupation
    471       1.4901      1.00000
    472       1.5138      1.00000
    473       1.5286      1.00000
    474       1.5486      1.00000
    475       1.5524      1.00000
    476       1.5930      1.00000
    477       2.9344      0.00000
    478       2.9569      0.00000
    479       2.9699      0.00000
    480       2.9805      0.00000
    481       3.0622      0.00000
    482       3.1055      0.00000
 spin component 2
 k-point     1 :       0.2300   -0.2300    0.5000
  band No.  band energies     occupation
    440       0.9611      1.00000
    441       0.9665      1.00000
    442       0.9856      1.00000
    443       1.0412      1.00000
    444       1.0727      1.00000
    445       1.2166      1.00000
    446       1.8519      0.00000
    447       4.2855      0.00000
    448       4.3410      0.00000
    449       4.3465      0.00000
    450       4.3495      0.00000
    451       4.3648      0.00000
```

The mean potential at the atoms differs from the perfect cell's so that +0.005 eV is added to each, and the perfect cell's highest filled level, 1.504 eV, is taken away. The shares are from VASP's projections on the atoms.

| Spin | Band | Level (eV) | Filling | Atoms spanned | Largest shares |
|---|---|---|---|---|---|
| up | 476 | 0.09 | 1.00 | 6.5 | Mn75 35%, Cl13 10%, Cl44 8% |
| up | 477 | 1.43 | 0.00 | 2.4 | Cu92 63%, Cl34 8%, Cl30 7% |
| down | 445 | −0.28 | 1.00 | 7.8 | Cu94 20%, Cl65 16%, Cl43 15% |
| down | 446 | 0.35 | 0.00 | 2.1 | Cu88 67%, Cl20 6%, Cl1 6% |

E_defect − E_perfect = −925.2938 − (−929.3027) = 4.009 eV.

With the second sampling of k the same atoms gave this.

```
   1 F= -.92528058E+03 E0= -.92528058E+03  d E =-.182622E-14  mag=    31.0000
```

There the difference is −925.2806 − (−929.2889) = 4.008 eV. The error bar is √(0.001² + 0.006²), which is rounded to 0.01 eV.

Against the pure elements, with E_F = 0, E_f = 4.009 − (−9.420) + (−10.284) = 3.14 ± 0.01 eV. It becomes 3.14 − (−2.20) + (−3.68) = 1.67 eV when Cl-rich and 3.14 − (−0.23) + (−1.71) = 1.67 eV when Cl-poor. The first start shown for this charge has a formation energy lower by 1.508 eV, and that one counts.

#### The Ni vacancy, on site Ni2

##### Charge +1

VASP printed this energy after each step of the relaxation, in eV, and then these last iterations.

```
   1 F= -.91566482E+03 E0= -.91566099E+03  d E =-.766762E-02  mag=    26.9840
   1 F= -.91631688E+03 E0= -.91631291E+03  d E =-.916317E+03  mag=    27.0000
   2 F= -.91639396E+03 E0= -.91638924E+03  d E =-.916394E+03  mag=    27.0000
   3 F= -.91642852E+03 E0= -.91642574E+03  d E =-.916429E+03  mag=    27.0000
   4 F= -.91645332E+03 E0= -.91645173E+03  d E =-.916453E+03  mag=    27.0000
   5 F= -.91647228E+03 E0= -.91647191E+03  d E =-.916472E+03  mag=    27.0000
   6 F= -.91650443E+03 E0= -.91650442E+03  d E =-.916504E+03  mag=    27.0000
   7 F= -.91647098E+03 E0= -.91647098E+03  d E =-.916471E+03  mag=    27.0000
   8 F= -.91657426E+03 E0= -.91657426E+03  d E =-.916574E+03  mag=    27.0000
   9 F= -.91661865E+03 E0= -.91661865E+03  d E =-.916619E+03  mag=    27.0000
  10 F= -.91664643E+03 E0= -.91664643E+03  d E =-.916646E+03  mag=    27.0000
  11 F= -.91665726E+03 E0= -.91665726E+03  d E =-.916657E+03  mag=    27.0000
  12 F= -.91665975E+03 E0= -.91665975E+03  d E =-.916660E+03  mag=    27.0000
  13 F= -.91666696E+03 E0= -.91666696E+03  d E =-.916667E+03  mag=    27.0000
  14 F= -.91666019E+03 E0= -.91666019E+03  d E =-.916660E+03  mag=    27.0000
  15 F= -.91666485E+03 E0= -.91666485E+03  d E =-.916665E+03  mag=    27.0000
  16 F= -.91666090E+03 E0= -.91666090E+03  d E =-.916661E+03  mag=    27.0000
  17 F= -.91666889E+03 E0= -.91666889E+03  d E =-.916669E+03  mag=    27.0000
  18 F= -.91666890E+03 E0= -.91666890E+03  d E =-.916669E+03  mag=    27.0000
  19 F= -.91666595E+03 E0= -.91666595E+03  d E =-.916666E+03  mag=    27.0000
  20 F= -.91666596E+03 E0= -.91666596E+03  d E =-.916666E+03  mag=    27.0000
   1 F= -.91666609E+03 E0= -.91666609E+03  d E =-.118037E-16  mag=    27.0000

       N       E                     dE             d eps       ncg     rms          rms(c)
DAV:   1    -0.916666026481E+03   -0.91667E+03   -0.24278E-04  1140   0.189E-01    0.420E-02
DAV:   2    -0.916666073763E+03   -0.47282E-04   -0.57066E-04  1188   0.798E-02    0.335E-02
DAV:   3    -0.916666083132E+03   -0.93681E-05   -0.17862E-04  1004   0.449E-02    0.289E-02
DAV:   4    -0.916666087300E+03   -0.41687E-05   -0.73621E-05  1004   0.230E-02
   1 F= -.91666609E+03 E0= -.91666609E+03  d E =-.118037E-16  mag=    27.0000

  free  energy   TOTEN  =      -916.66608730 eV
  energy  without entropy=     -916.66608730  energy(sigma->0) =     -916.66608730
```

It has 3 holes more than the nominal charges would give. It started from the perfect crystal's positions, with the bonds round one or two ions bent to hold the extra charge, slightly shaken. In 22 steps F fell by 1.00 eV, E0 ended at −916.6661 eV, and the largest force ended at 0.115 eV/Å. The cell's moment is 27.00 μB, against 32.00 without the defect. The relaxation and the second sampling of k took 89 min of wall time on 16 CPU cores.

Its atoms are Cl 1 to 72, Mn 73 to 80, Ni 81 to 87, Cu 88 to 95 and Zn 96 to 107. These are the relaxed atoms nearest to the defect, and any others that moved far, with the moments that VASP found in their spheres.

| Atom | From the defect (Å) | Offset x, y, z (Å) | Moved (Å) | Moment (μB) |
|---|---|---|---|---|
| Cl16 | 2.52 | −1.20 2.19 −0.32 | 0.23 | −0.04 |
| Cl9 | 2.55 | 2.17 0.78 −1.10 | 0.24 | −0.04 |
| Cl8 | 2.56 | −2.17 −0.52 1.25 | 0.24 | −0.04 |
| Cl11 | 2.56 | 0.93 −2.37 0.23 | 0.26 | −0.04 |
| Cl12 | 2.57 | 1.24 0.92 2.05 | 0.25 | −0.04 |
| Cl25 | 2.57 | −0.95 −1.09 −2.12 | 0.28 | −0.04 |
| Mn76 | 3.51 | 0.02 3.08 1.69 | 0.09 | 4.58 |
| Mn74 | 3.53 | 3.06 −1.56 −0.84 | 0.06 | 4.58 |
| Mn79 | 3.53 | −3.07 1.53 0.84 | 0.06 | 4.00 |
| Mn78 | 3.55 | −3.07 −1.56 −0.87 | 0.04 | 4.58 |
| Mn75 | 3.56 | 3.09 1.55 0.84 | 0.06 | 4.00 |
| Mn77 | 3.58 | 0.00 −3.14 −1.72 | 0.03 | 3.98 |
| Cl53 | 4.43 | −2.09 2.49 3.01 | 0.05 | 0.06 |
| Cl28 | 4.44 | 2.12 −2.49 −3.01 | 0.04 | 0.07 |

VASP's levels round the last filled one were these, in eV.

```
 spin component 1
 k-point     1 :       0.2300   -0.2300    0.5000
  band No.  band energies     occupation
    463       1.2043      1.00000
    464       1.2120      1.00000
    465       1.2408      1.00000
    466       1.2685      1.00000
    467       1.3227      1.00000
    468       1.3438      1.00000
    469       1.8099      0.00000
    470       1.8311      0.00000
    471       1.9699      0.00000
    472       2.8910      0.00000
    473       2.9017      0.00000
    474       2.9160      0.00000
 spin component 2
 k-point     1 :       0.2300   -0.2300    0.5000
  band No.  band energies     occupation
    436       0.9072      1.00000
    437       0.9112      1.00000
    438       0.9239      1.00000
    439       0.9546      1.00000
    440       0.9951      1.00000
    441       1.0226      1.00000
    442       3.9755      0.00000
    443       4.0449      0.00000
    444       4.2304      0.00000
    445       4.2356      0.00000
    446       4.2702      0.00000
    447       4.2766      0.00000
```

The mean potential at the atoms differs from the perfect cell's so that +0.169 eV is added to each, and the perfect cell's highest filled level, 1.504 eV, is taken away. The shares are from VASP's projections on the atoms.

| Spin | Band | Level (eV) | Filling | Atoms spanned | Largest shares |
|---|---|---|---|---|---|
| up | 468 | 0.01 | 1.00 | 5.8 | Mn73 36%, Cl64 12%, Cl6 12% |
| up | 469 | 0.47 | 0.00 | 6.3 | Mn75 31%, Mn79 18%, Cl9 9% |
| up | 470 | 0.50 | 0.00 | 6.5 | Mn79 31%, Mn75 17%, Cl8 9% |
| up | 471 | 0.63 | 0.00 | 3.4 | Mn77 49%, Cl25 13%, Cl11 13% |
| down | 441 | −0.31 | 1.00 | 23.7 | Cl35 9%, Cl31 8%, Cl62 7% |
| down | 442 | 2.64 | 0.00 | 1.5 | Ni85 82%, Cl61 3%, Mn75 3% |

VASP's potentials at the atoms were these, in eV.

```
       1 -96.2710       2 -96.2313       3 -96.1717       4 -96.2883       5 -96.2465
       6 -96.1458       7 -95.9402       8 -96.3666       9 -96.3494      10 -96.2223
      11 -96.2451      12 -96.3018      13 -96.2683      14 -96.2152      15 -96.2189
      16 -96.3038      17 -96.7753      18 -96.3188      19 -96.2201      20 -96.1457
      21 -96.2394      22 -96.2210      23 -96.2331      24 -96.2304      25 -96.2374
      26 -96.1011      27 -96.0864      28 -96.1851      29 -95.9215      30 -96.1028
      31 -95.9251      32 -96.3406      33 -96.3488      34 -96.0944      35 -95.9250
      36 -96.2366      37 -96.2515      38 -96.6712      39 -96.1631      40 -96.3049
      41 -96.2741      42 -96.1851      43 -95.9297      44 -96.2490      45 -96.2532
      46 -96.1999      47 -96.1879      48 -96.8213      49 -96.7783      50 -96.3649
      51 -96.3432      52 -96.8200      53 -96.2996      54 -96.2963      55 -96.3263
      56 -96.1598      57 -96.6697      58 -96.2866      59 -96.3243      60 -96.2440
      61 -96.1915      62 -96.1120      63 -96.0938      64 -96.1405      65 -95.9321
      66 -96.1026      67 -95.9397      68 -96.3665      69 -96.3272      70 -96.1109
      71 -95.9306      72 -96.3103      73 -77.0123      74 -77.1549      75 -78.9810
      76 -77.1966      77 -78.9386      78 -77.1449      79 -79.0000      80 -77.4035
      81 -95.2463      82 -95.0482      83 -95.2135      84 -95.2489      85 -95.4584
      86 -95.0896      87 -95.2038      88 -74.5693      89 -74.4662      90 -74.4368
      91 -74.5739      92 -74.5772      93 -74.4851      94 -74.4514      95 -74.5812
      96 -41.6754      97 -41.8979      98 -41.7691      99 -41.7473     100 -41.8256
     101 -41.5670     102 -41.6728     103 -41.9016     104 -41.8238     105 -41.8636
     106 -41.8206     107 -41.5581
```

The point-charge model gives +0.217 eV for the images. Beyond 6.23 Å the 57 far atoms' potentials differ from the model's by +0.143 V, with a scatter of 0.077 V. So E_corr = 0.217 − (+1)(0.143) = +0.074 eV.

E_defect − E_perfect = −916.6661 − (−929.3027) = 12.637 eV.

With the second sampling of k the same atoms gave this.

```
   1 F= -.91665261E+03 E0= -.91665261E+03  d E =-.103470E-21  mag=    26.9994
```

There the difference is −916.6526 − (−929.2889) = 12.636 eV. The error bar is √(0.000² + 0.077² + 0.009²), which is rounded to 0.08 eV.

Against the pure elements, with E_F = 0, E_f = 12.637 + (0.074) + (−10.284) + (+1)(1.508) = 3.93 ± 0.08 eV. It becomes 3.93 + (−3.68) = 0.26 eV when Cl-rich and 3.93 + (−1.71) = 2.23 eV when Cl-poor.

##### Charge 0

VASP printed this energy after each step of the relaxation, in eV, and then these last iterations.

```
   1 F= -.91441310E+03 E0= -.91440812E+03  d E =-.997003E-02  mag=    27.9921
   1 F= -.91471573E+03 E0= -.91471022E+03  d E =-.914716E+03  mag=    28.0000
   2 F= -.91477956E+03 E0= -.91477432E+03  d E =-.914780E+03  mag=    28.0000
   3 F= -.91480647E+03 E0= -.91480223E+03  d E =-.914806E+03  mag=    28.0000
   4 F= -.91484210E+03 E0= -.91484185E+03  d E =-.914842E+03  mag=    28.0000
   5 F= -.91472207E+03 E0= -.91472207E+03  d E =-.914722E+03  mag=    28.0000
   6 F= -.91486967E+03 E0= -.91486967E+03  d E =-.914870E+03  mag=    28.0000
   7 F= -.91487475E+03 E0= -.91487475E+03  d E =-.914875E+03  mag=    28.0000
   8 F= -.91487790E+03 E0= -.91487790E+03  d E =-.914878E+03  mag=    28.0000
   9 F= -.91487587E+03 E0= -.91487587E+03  d E =-.914876E+03  mag=    28.0000
  10 F= -.91487852E+03 E0= -.91487852E+03  d E =-.914879E+03  mag=    28.0000
  11 F= -.91487760E+03 E0= -.91487760E+03  d E =-.914878E+03  mag=    28.0000
  12 F= -.91487921E+03 E0= -.91487921E+03  d E =-.914879E+03  mag=    28.0000
   1 F= -.91488010E+03 E0= -.91488010E+03  d E =-.416644E-16  mag=    28.0000

       N       E                     dE             d eps       ncg     rms          rms(c)
DAV:   1    -0.914933008289E+03   -0.91493E+03   -0.20216E+00  2576   0.561E+00    0.306E+00
DAV:   2    -0.914930727750E+03    0.22805E-02   -0.33581E-01  2012   0.136E+00    0.182E+00
DAV:   3    -0.914892245497E+03    0.38482E-01   -0.45726E-02  2816   0.711E-01    0.944E-01
DAV:   4    -0.914878336923E+03    0.13909E-01   -0.62166E-02  2576   0.631E-01    0.415E-01
DAV:   5    -0.914880161966E+03   -0.18250E-02   -0.23858E-02  2312   0.288E-01    0.455E-01
DAV:   6    -0.914880100393E+03    0.61573E-04   -0.11360E-03  1640   0.108E-01
   1 F= -.91488010E+03 E0= -.91488010E+03  d E =-.416644E-16  mag=    28.0000

  free  energy   TOTEN  =      -914.88010039 eV
  energy  without entropy=     -914.88010039  energy(sigma->0) =     -914.88010039
```

It has 2 holes more than the nominal charges would give. It started from PET-MAD's structure, with the bonds round one or two ions bent to hold the extra charge, slightly shaken. In 14 steps F fell by 0.47 eV, E0 ended at −914.8801 eV, and the largest force ended at 0.045 eV/Å. The cell's moment is 28.00 μB, against 32.00 without the defect. The relaxation and the second sampling of k took 83 min of wall time on 16 CPU cores.

Its atoms are Cl 1 to 72, Mn 73 to 80, Ni 81 to 87, Cu 88 to 95 and Zn 96 to 107. These are the relaxed atoms nearest to the defect, and any others that moved far, with the moments that VASP found in their spheres.

| Atom | From the defect (Å) | Offset x, y, z (Å) | Moved (Å) | Moment (μB) |
|---|---|---|---|---|
| Cl16 | 2.56 | −1.21 2.24 −0.30 | 0.25 | −0.04 |
| Cl8 | 2.57 | −2.19 −0.50 1.25 | 0.27 | −0.04 |
| Cl11 | 2.57 | 1.23 −2.24 0.30 | 0.26 | −0.04 |
| Cl9 | 2.57 | 2.20 0.49 −1.24 | 0.28 | −0.04 |
| Cl25 | 2.58 | −1.08 −0.89 −2.17 | 0.16 | 0.06 |
| Cl12 | 2.60 | 1.09 0.89 2.18 | 0.18 | 0.06 |
| Mn77 | 3.49 | −0.04 −3.03 −1.74 | 0.11 | 4.58 |
| Mn76 | 3.49 | 0.04 3.02 1.76 | 0.14 | 4.58 |
| Mn78 | 3.52 | −3.05 −1.49 −0.92 | 0.11 | 4.58 |
| Mn75 | 3.52 | 3.06 1.49 0.92 | 0.13 | 4.58 |
| Mn79 | 3.54 | −3.07 1.56 0.84 | 0.04 | 3.99 |
| Mn74 | 3.56 | 3.08 −1.57 −0.85 | 0.03 | 3.99 |
| Cl13 | 4.40 | 2.13 3.82 0.52 | 0.06 | 0.04 |
| Cl42 | 4.41 | −2.13 −3.83 −0.51 | 0.05 | 0.04 |

VASP's levels round the last filled one were these, in eV.

```
 spin component 1
 k-point     1 :       0.2300   -0.2300    0.5000
  band No.  band energies     occupation
    464       1.3165      1.00000
    465       1.3449      1.00000
    466       1.5136      1.00000
    467       1.5672      1.00000
    468       1.6237      1.00000
    469       1.6608      1.00000
    470       1.8916      0.00000
    471       1.9821      0.00000
    472       2.7814      0.00000
    473       2.8034      0.00000
    474       2.8230      0.00000
    475       2.8302      0.00000
 spin component 2
 k-point     1 :       0.2300   -0.2300    0.5000
  band No.  band energies     occupation
    436       0.8275      1.00000
    437       0.8347      1.00000
    438       0.8681      1.00000
    439       0.9032      1.00000
    440       0.9365      1.00000
    441       0.9641      1.00000
    442       3.9726      0.00000
    443       4.1117      0.00000
    444       4.1926      0.00000
    445       4.1969      0.00000
    446       4.2427      0.00000
    447       4.2527      0.00000
```

The mean potential at the atoms differs from the perfect cell's so that +0.137 eV is added to each, and the perfect cell's highest filled level, 1.504 eV, is taken away. The shares are from VASP's projections on the atoms.

| Spin | Band | Level (eV) | Filling | Atoms spanned | Largest shares |
|---|---|---|---|---|---|
| up | 466 | 0.15 | 1.00 | 10.8 | Mn78 18%, Mn75 16%, Cl25 11% |
| up | 467 | 0.20 | 1.00 | 10 | Mn77 21%, Cl25 13%, Mn76 13% |
| up | 468 | 0.26 | 1.00 | 7.1 | Mn76 27%, Mn77 18%, Cl12 13% |
| up | 469 | 0.29 | 1.00 | 7.3 | Mn75 24%, Mn78 21%, Cl12 11% |
| up | 470 | 0.52 | 0.00 | 6.4 | Mn74 29%, Mn79 21%, Cl9 8% |
| up | 471 | 0.61 | 0.00 | 6.4 | Mn79 29%, Mn74 20%, Cl16 8% |
| down | 441 | −0.40 | 1.00 | 26.7 | Cl67 8%, Cl71 8%, Ni86 6% |
| down | 442 | 2.61 | 0.00 | 1.4 | Ni85 84%, Cl48 3%, Cl61 3% |

E_defect − E_perfect = −914.8801 − (−929.3027) = 14.423 eV.

With the second sampling of k the same atoms gave this.

```
   1 F= -.91486744E+03 E0= -.91486744E+03  d E =-.136969E-15  mag=    28.0002
```

There the difference is −914.8674 − (−929.2889) = 14.421 eV. The error bar is √(0.001² + 0.001²), which is rounded to 0.01 eV.

Against the pure elements, with E_F = 0, E_f = 14.423 + (−10.284) = 4.14 ± 0.01 eV. It becomes 4.14 + (−3.68) = 0.46 eV when Cl-rich and 4.14 + (−1.71) = 2.43 eV when Cl-poor.

##### Charge −1

VASP printed this energy after each step of the relaxation, in eV, and then these last iterations.

```
   1 F= -.91225246E+03 E0= -.91224997E+03  d E =-.496598E-02  mag=    31.0007
   1 F= -.91296656E+03 E0= -.91296456E+03  d E =-.912967E+03  mag=    31.0000
   2 F= -.91302158E+03 E0= -.91301978E+03  d E =-.913022E+03  mag=    31.0000
   3 F= -.91303415E+03 E0= -.91303307E+03  d E =-.913034E+03  mag=    31.0000
   4 F= -.91303380E+03 E0= -.91303357E+03  d E =-.913034E+03  mag=    31.0000
   5 F= -.91303748E+03 E0= -.91303743E+03  d E =-.913037E+03  mag=    31.0000
   6 F= -.91302717E+03 E0= -.91302711E+03  d E =-.913027E+03  mag=    31.0000
   7 F= -.91304085E+03 E0= -.91304074E+03  d E =-.913041E+03  mag=    31.0000
   8 F= -.91303728E+03 E0= -.91303726E+03  d E =-.913037E+03  mag=    31.0000
   9 F= -.91304366E+03 E0= -.91304363E+03  d E =-.913044E+03  mag=    31.0000
  10 F= -.91304406E+03 E0= -.91304402E+03  d E =-.913044E+03  mag=    31.0000
  11 F= -.91304202E+03 E0= -.91304200E+03  d E =-.913042E+03  mag=    31.0000
  12 F= -.91304409E+03 E0= -.91304408E+03  d E =-.913044E+03  mag=    31.0000
  13 F= -.91303861E+03 E0= -.91303860E+03  d E =-.913039E+03  mag=    31.0000
  14 F= -.91304484E+03 E0= -.91304483E+03  d E =-.913045E+03  mag=    31.0000
   1 F= -.91304512E+03 E0= -.91304510E+03  d E =-.367513E-04  mag=    31.0000

       N       E                     dE             d eps       ncg     rms          rms(c)
...
DAV:   6    -0.913047936839E+03   -0.15376E-02   -0.75934E-02  2624   0.590E-01    0.793E-01
DAV:   7    -0.913048186354E+03   -0.24952E-03   -0.81703E-03  2568   0.235E-01    0.618E-01
DAV:   8    -0.913047141409E+03    0.10449E-02   -0.92450E-04  1392   0.165E-01    0.519E-01
DAV:   9    -0.913045220528E+03    0.19209E-02   -0.65371E-03  2784   0.365E-01    0.404E-01
DAV:  10    -0.913045094919E+03    0.12561E-03   -0.33015E-03  2484   0.157E-01    0.206E-01
DAV:  11    -0.913045119882E+03   -0.24964E-04   -0.87640E-04  1448   0.952E-02
   1 F= -.91304512E+03 E0= -.91304510E+03  d E =-.367513E-04  mag=    31.0000

  free  energy   TOTEN  =      -913.04511988 eV
  energy  without entropy=     -913.04508313  energy(sigma->0) =     -913.04510151
```

It has 1 hole more than the nominal charges would give. It started from the perfect crystal's positions, with the bonds round one or two ions bent to hold the extra charge, slightly shaken. In 16 steps F fell by 0.79 eV, E0 ended at −913.0451 eV, and the largest force ended at 0.043 eV/Å. The cell's moment is 31.00 μB, against 32.00 without the defect. The relaxation and the second sampling of k took 94 min of wall time on 16 CPU cores.

Its atoms are Cl 1 to 72, Mn 73 to 80, Ni 81 to 87, Cu 88 to 95 and Zn 96 to 107. These are the relaxed atoms nearest to the defect, and any others that moved far, with the moments that VASP found in their spheres.

| Atom | From the defect (Å) | Offset x, y, z (Å) | Moved (Å) | Moment (μB) |
|---|---|---|---|---|
| Cl16 | 2.53 | −1.13 2.24 −0.33 | 0.17 | −0.01 |
| Cl8 | 2.55 | −2.14 −0.60 1.25 | 0.17 | −0.01 |
| Cl11 | 2.55 | 1.12 −2.27 0.34 | 0.17 | 0.00 |
| Cl9 | 2.55 | 2.14 0.63 −1.25 | 0.16 | 0.00 |
| Cl25 | 2.64 | −1.10 −0.92 −2.21 | 0.21 | 0.06 |
| Cl12 | 2.64 | 1.11 0.90 2.22 | 0.22 | 0.06 |
| Mn76 | 3.46 | 0.03 3.00 1.73 | 0.15 | 4.57 |
| Mn77 | 3.46 | −0.01 −3.02 −1.71 | 0.13 | 4.57 |
| Mn75 | 3.49 | 3.03 1.47 0.88 | 0.14 | 4.57 |
| Mn79 | 3.50 | −3.04 1.52 0.83 | 0.09 | 4.29 |
| Mn78 | 3.50 | −3.04 −1.50 −0.89 | 0.11 | 4.57 |
| Mn74 | 3.51 | 3.04 −1.53 −0.84 | 0.08 | 4.37 |
| Cl13 | 4.43 | 2.13 3.85 0.53 | 0.03 | 0.04 |
| Cl42 | 4.43 | −2.13 −3.85 −0.53 | 0.02 | 0.04 |

On the way, 1 of the magnetic ions' moments turned over, so this energy also has that change of spin order in it.

VASP's levels round the last filled one were these, in eV.

```
 spin component 1
 k-point     1 :       0.2300   -0.2300    0.5000
  band No.  band energies     occupation
    466       1.5255      1.00000
    467       1.6404      1.00000
    468       1.6955      1.00000
    469       1.7478      1.00000
    470       1.7736      1.00000
    471       1.7945      0.99964
    472       1.8903      0.00036
    473       2.6770      0.00000
    474       2.6925      0.00000
    475       2.6952      0.00000
    476       2.7135      0.00000
    477       2.7924      0.00000
 spin component 2
 k-point     1 :       0.2300   -0.2300    0.5000
  band No.  band energies     occupation
    435       0.7790      1.00000
    436       0.8028      1.00000
    437       0.8291      1.00000
    438       0.8590      1.00000
    439       0.8720      1.00000
    440       0.9703      1.00000
    441       2.8334      0.00000
    442       4.1008      0.00000
    443       4.1122      0.00000
    444       4.1653      0.00000
    445       4.1708      0.00000
    446       4.2143      0.00000
```

The mean potential at the atoms differs from the perfect cell's so that +0.107 eV is added to each, and the perfect cell's highest filled level, 1.504 eV, is taken away. The shares are from VASP's projections on the atoms.

| Spin | Band | Level (eV) | Filling | Atoms spanned | Largest shares |
|---|---|---|---|---|---|
| up | 466 | 0.13 | 1.00 | 14.9 | Mn75 15%, Mn78 11%, Mn77 11% |
| up | 467 | 0.24 | 1.00 | 7.1 | Mn76 31%, Cl12 15%, Mn77 10% |
| up | 468 | 0.30 | 1.00 | 9.2 | Mn75 20%, Mn78 19%, Cl12 10% |
| up | 469 | 0.35 | 1.00 | 7.2 | Mn77 30%, Cl25 14%, Cl11 9% |
| up | 470 | 0.38 | 1.00 | 9.5 | Mn74 23%, Mn79 15%, Cl11 9% |
| up | 471 | 0.40 | 1.00 | 8.3 | Mn75 23%, Mn78 20%, Cl12 10% |
| up | 472 | 0.49 | 0.00 | 7.3 | Mn79 26%, Mn74 19%, Cl16 9% |
| up | 473 | 1.28 | 0.00 | 4.5 | Cu95 36%, Cu92 29%, Cl70 4% |
| down | 440 | −0.43 | 1.00 | 6.6 | Cl25 35%, Cl12 12%, Cl71 7% |
| down | 441 | 1.44 | 0.00 | 2 | Cu89 69%, Cl30 7%, Cl34 7% |

VASP's potentials at the atoms were these, in eV.

```
       1 -96.4031       2 -96.2250       3 -96.3685       4 -96.3030       5 -96.3538
       6 -96.3029       7 -96.1580       8 -95.6982       9 -95.5148      10 -96.4270
      11 -95.5683      12 -95.1703      13 -96.0659      14 -96.1458      15 -96.1786
      16 -95.7120      17 -96.0849      18 -96.2919      19 -96.2585      20 -96.3509
      21 -96.2069      22 -96.3271      23 -96.2973      24 -96.4624      25 -95.1084
      26 -96.3276      27 -96.3107      28 -96.0445      29 -96.1541      30 -96.2978
      31 -96.1311      32 -96.4914      33 -96.5244      34 -96.3016      35 -96.1392
      36 -96.3241      37 -96.3941      38 -96.1475      39 -96.3411      40 -96.3413
      41 -96.3821      42 -96.0534      43 -96.1728      44 -96.0627      45 -96.0514
      46 -96.4314      47 -96.0679      48 -96.4048      49 -96.3899      50 -96.2526
      51 -96.2513      52 -96.0416      53 -96.0915      54 -96.2878      55 -96.2416
      56 -96.3452      57 -96.0904      58 -96.2843      59 -96.2481      60 -96.4459
      61 -96.3090      62 -96.3567      63 -96.3404      64 -96.0673      65 -96.1800
      66 -96.3537      67 -96.1430      68 -96.5227      69 -96.5179      70 -96.3479
      71 -96.1213      72 -96.3006      73 -77.0309      74 -77.5804      75 -76.7210
      76 -76.7937      77 -76.7324      78 -76.7437      79 -77.9137      80 -77.0750
      81 -95.3596      82 -95.2166      83 -95.2992      84 -95.3687      85 -95.2457
      86 -95.2042      87 -95.2950      88 -74.7780      89 -74.6868      90 -74.6494
      91 -74.7697      92 -74.7961      93 -74.7223      94 -74.6338      95 -74.7867
      96 -41.8852      97 -41.7977      98 -41.8303      99 -41.8185     100 -41.7913
     101 -41.8056     102 -41.8856     103 -41.8384     104 -41.8827     105 -41.7545
     106 -41.7608     107 -41.8174
```

The point-charge model gives +0.217 eV for the images. Beyond 6.23 Å the 54 far atoms' potentials differ from the model's by +0.093 V, with a scatter of 0.034 V. So E_corr = 0.217 − (−1)(0.093) = +0.309 eV.

E_defect − E_perfect = −913.0451 − (−929.3027) = 16.258 eV.

With the second sampling of k the same atoms gave this.

```
   1 F= -.91303281E+03 E0= -.91303279E+03  d E =-.457995E-04  mag=    31.0001
```

There the difference is −913.0328 − (−929.2889) = 16.256 eV. The error bar is √(0.002² + 0.034² + 0.006²), which is rounded to 0.04 eV.

Against the pure elements, with E_F = 0, E_f = 16.258 + (0.309) + (−10.284) + (−1)(1.508) = 4.77 ± 0.04 eV. It becomes 4.77 + (−3.68) = 1.10 eV when Cl-rich and 4.77 + (−1.71) = 3.07 eV when Cl-poor.

##### Charge −2

VASP printed this energy after each step of the relaxation, in eV, and then these last iterations.

```
   1 F= -.91005347E+03 E0= -.91005262E+03  d E =-.171308E-02  mag=    30.0000
   1 F= -.91101336E+03 E0= -.91101336E+03  d E =-.911013E+03  mag=    30.0000
   2 F= -.91110719E+03 E0= -.91110719E+03  d E =-.911107E+03  mag=    30.0000
   3 F= -.91112548E+03 E0= -.91112548E+03  d E =-.911125E+03  mag=    30.0000
   4 F= -.91112833E+03 E0= -.91112833E+03  d E =-.911128E+03  mag=    30.0000
   5 F= -.91112931E+03 E0= -.91112931E+03  d E =-.911129E+03  mag=    30.0000
   6 F= -.91112841E+03 E0= -.91112841E+03  d E =-.911128E+03  mag=    30.0000
   7 F= -.91113156E+03 E0= -.91113156E+03  d E =-.911132E+03  mag=    30.0000
   8 F= -.91113047E+03 E0= -.91113047E+03  d E =-.911130E+03  mag=    30.0000
   9 F= -.91113360E+03 E0= -.91113360E+03  d E =-.911134E+03  mag=    30.0000
  10 F= -.91113384E+03 E0= -.91113384E+03  d E =-.911134E+03  mag=    30.0000
  11 F= -.91113179E+03 E0= -.91113179E+03  d E =-.911132E+03  mag=    30.0000
  12 F= -.91113387E+03 E0= -.91113387E+03  d E =-.911134E+03  mag=    30.0000
   1 F= -.91113395E+03 E0= -.91113395E+03  d E =-.411514E-13  mag=    30.0000

       N       E                     dE             d eps       ncg     rms          rms(c)
DAV:   1    -0.911133926551E+03   -0.91113E+03   -0.98305E-05  1092   0.124E-01    0.248E-02
DAV:   2    -0.911133942011E+03   -0.15459E-04   -0.21516E-04  1012   0.460E-02    0.202E-02
DAV:   3    -0.911133947253E+03   -0.52428E-05   -0.75577E-05  1004   0.306E-02    0.173E-02
DAV:   4    -0.911133949650E+03   -0.23969E-05   -0.34524E-05  1004   0.136E-02
   1 F= -.91113395E+03 E0= -.91113395E+03  d E =-.411514E-13  mag=    30.0000

  free  energy   TOTEN  =      -911.13394965 eV
  energy  without entropy=     -911.13394965  energy(sigma->0) =     -911.13394965
```

At this charge every ion could keep its nominal one. It started from the perfect crystal's positions, slightly shaken. In 14 steps F fell by 1.08 eV, E0 ended at −911.1340 eV, and the largest force ended at 0.065 eV/Å. The cell's moment is 30.00 μB, against 32.00 without the defect. The relaxation and the second sampling of k took 80 min of wall time on 16 CPU cores.

Its atoms are Cl 1 to 72, Mn 73 to 80, Ni 81 to 87, Cu 88 to 95 and Zn 96 to 107. These are the relaxed atoms nearest to the defect, and any others that moved far, with the moments that VASP found in their spheres.

| Atom | From the defect (Å) | Offset x, y, z (Å) | Moved (Å) | Moment (μB) |
|---|---|---|---|---|
| Cl9 | 2.60 | 2.14 0.73 −1.30 | 0.18 | 0.06 |
| Cl16 | 2.60 | −1.08 2.34 −0.39 | 0.19 | 0.06 |
| Cl8 | 2.61 | −2.15 −0.72 1.29 | 0.19 | 0.06 |
| Cl11 | 2.61 | 1.07 −2.35 0.38 | 0.20 | 0.06 |
| Cl25 | 2.64 | −1.11 −0.92 −2.21 | 0.22 | 0.06 |
| Cl12 | 2.64 | 1.12 0.93 2.21 | 0.22 | 0.06 |
| Mn76 | 3.43 | 0.00 3.00 1.66 | 0.17 | 4.57 |
| Mn77 | 3.44 | −0.03 −3.01 −1.66 | 0.16 | 4.57 |
| Mn74 | 3.44 | 2.98 −1.49 −0.84 | 0.15 | 4.57 |
| Mn79 | 3.46 | −3.00 1.50 0.82 | 0.13 | 4.57 |
| Mn78 | 3.48 | −3.03 −1.49 −0.83 | 0.12 | 4.57 |
| Mn75 | 3.48 | 3.02 1.51 0.82 | 0.13 | 4.57 |
| Cl39 | 4.44 | −0.15 −2.01 3.96 | 0.02 | 0.04 |
| Cl53 | 4.46 | −2.11 2.52 3.02 | 0.05 | 0.04 |

VASP's levels round the last filled one were these, in eV.

```
 spin component 1
 k-point     1 :       0.2300   -0.2300    0.5000
  band No.  band energies     occupation
    466       1.8070      1.00000
    467       1.8493      1.00000
    468       1.8949      1.00000
    469       1.8996      1.00000
    470       1.9569      1.00000
    471       1.9847      1.00000
    472       2.5361      0.00000
    473       2.5469      0.00000
    474       2.5608      0.00000
    475       2.5830      0.00000
    476       2.6437      0.00000
    477       2.6969      0.00000
 spin component 2
 k-point     1 :       0.2300   -0.2300    0.5000
  band No.  band energies     occupation
    436       0.7596      1.00000
    437       0.8461      1.00000
    438       0.8666      1.00000
    439       0.9988      1.00000
    440       1.1125      1.00000
    441       1.1385      1.00000
    442       4.0507      0.00000
    443       4.0591      0.00000
    444       4.1171      0.00000
    445       4.1201      0.00000
    446       4.4359      0.00000
    447       4.4608      0.00000
```

The mean potential at the atoms differs from the perfect cell's so that +0.079 eV is added to each, and the perfect cell's highest filled level, 1.504 eV, is taken away. The shares are from VASP's projections on the atoms.

| Spin | Band | Level (eV) | Filling | Atoms spanned | Largest shares |
|---|---|---|---|---|---|
| up | 466 | 0.38 | 1.00 | 9.4 | Mn76 22%, Mn77 16%, Cl12 9% |
| up | 467 | 0.42 | 1.00 | 13.3 | Mn79 13%, Mn74 12%, Mn78 11% |
| up | 468 | 0.47 | 1.00 | 14 | Mn76 17%, Mn78 8%, Cl12 8% |
| up | 469 | 0.48 | 1.00 | 12.3 | Mn77 20%, Cl11 10%, Cl25 9% |
| up | 470 | 0.53 | 1.00 | 9.8 | Mn75 21%, Mn78 15%, Cl9 9% |
| up | 471 | 0.56 | 1.00 | 10.2 | Mn79 18%, Mn74 18%, Cl8 8% |
| up | 472 | 1.11 | 0.00 | 4.5 | Cu95 43%, Cu88 14%, Cu92 8% |
| up | 473 | 1.12 | 0.00 | 3.7 | Cu88 49%, Cu95 12%, Cl62 6% |
| up | 474 | 1.14 | 0.00 | 3.2 | Cu92 54%, Cu95 11%, Cl26 6% |
| up | 475 | 1.16 | 0.00 | 2.6 | Cu91 60%, Cl30 7%, Cl34 7% |
| up | 476 | 1.22 | 0.00 | 2.4 | Cu93 63%, Cl66 7%, Cl43 7% |
| up | 477 | 1.27 | 0.00 | 3.4 | Cu89 52%, Cu94 9%, Cu90 7% |
| down | 441 | −0.29 | 1.00 | 5.5 | Cl9 27%, Cl8 21%, Cl11 19% |
| down | 442 | 2.63 | 0.00 | 1.3 | Ni84 86%, Cl41 4%, Cl37 4% |

VASP's potentials at the atoms were these, in eV.

```
       1 -96.4657       2 -96.1969       3 -96.4676       4 -96.3050       5 -96.4239
       6 -95.9871       7 -96.2916       8 -95.0071       9 -94.9927      10 -96.5783
      11 -95.0296      12 -95.0532      13 -95.9799      14 -96.1028      15 -96.1274
      16 -95.0411      17 -96.0007      18 -96.3120      19 -96.2912      20 -96.4414
      21 -96.1727      22 -96.3862      23 -96.2944      24 -96.5927      25 -95.0472
      26 -96.4751      27 -96.4684      28 -95.9670      29 -96.2783      30 -96.4572
      31 -96.2842      32 -96.5842      33 -96.6414      34 -96.4759      35 -96.2674
      36 -96.3875      37 -96.4419      38 -96.0961      39 -96.4431      40 -96.3210
      41 -96.4308      42 -95.9877      43 -96.3212      44 -95.8772      45 -95.8963
      46 -96.5507      47 -95.9207      48 -95.9375      49 -96.0075      50 -96.1991
      51 -96.1982      52 -95.9094      53 -96.0089      54 -96.2933      55 -96.2701
      56 -96.4490      57 -96.0961      58 -96.3726      59 -96.2705      60 -96.5246
      61 -95.9179      62 -96.5036      63 -96.4958      64 -96.0012      65 -96.3232
      66 -96.5018      67 -96.2952      68 -96.6373      69 -96.6452      70 -96.5120
      71 -96.2669      72 -96.3655      73 -76.8795      74 -76.5404      75 -76.5332
      76 -76.6076      77 -76.5904      78 -76.5528      79 -76.5483      80 -76.8834
      81 -95.4104      82 -95.3299      83 -95.3661      84 -95.4134      85 -95.0463
      86 -95.3204      87 -95.3671      88 -74.9004      89 -74.7908      90 -74.7889
      91 -74.8711      92 -74.9173      93 -74.8638      94 -74.7724      95 -74.9155
      96 -41.9974      97 -41.7551      98 -41.8440      99 -41.8547     100 -41.7420
     101 -41.9366     102 -41.9893     103 -41.7650     104 -41.8978     105 -41.7960
     106 -41.7512     107 -41.9582
```

The point-charge model gives +0.867 eV for the images. Beyond 6.23 Å the 52 far atoms' potentials differ from the model's by +0.082 V, with a scatter of 0.084 V. So E_corr = 0.867 − (−2)(0.082) = +1.032 eV.

E_defect − E_perfect = −911.1340 − (−929.3027) = 18.169 eV.

With the second sampling of k the same atoms gave this.

```
   1 F= -.91111987E+03 E0= -.91111987E+03  d E =-.599250E-14  mag=    29.9996
```

There the difference is −911.1199 − (−929.2889) = 18.169 eV. The error bar is √(0.000² + 0.169² + 0.006²), which is rounded to 0.17 eV.

Against the pure elements, with E_F = 0, E_f = 18.169 + (1.032) + (−10.284) + (−2)(1.508) = 5.90 ± 0.17 eV. It becomes 5.90 + (−3.68) = 2.22 eV when Cl-rich and 5.90 + (−1.71) = 4.19 eV when Cl-poor.

##### Its transition levels

Its lowest states cross where E_F = (4.14 − (3.93))/1 = 0.20 eV, from +1 to 0, E_F = (4.77 − (4.14))/1 = 0.64 eV, from 0 to −1 and E_F = (5.90 − (4.77))/1 = 1.13 eV, from −1 to −2.

#### The Ni interstitial, from void 4

##### Charge +2

VASP printed this energy after each step of the relaxation, in eV, and then these last iterations.

```
   1 F= -.94176654E+03 E0= -.94176654E+03  d E =-.465583E-14  mag=    34.0000
   1 F= -.94432054E+03 E0= -.94432054E+03  d E =-.121934E-41  mag=    34.0000
   1 F= -.94554712E+03 E0= -.94554712E+03  d E =-.129749E-13  mag=    34.0000
   1 F= -.94574202E+03 E0= -.94574202E+03  d E =-.127396E-11  mag=    34.0000
   1 F= -.94583085E+03 E0= -.94583085E+03  d E =-.121449E-43  mag=    34.0000
   1 F= -.94585824E+03 E0= -.94585824E+03  d E =-.266457E-11  mag=    34.0000
   1 F= -.94587139E+03 E0= -.94587139E+03  d E =-.198919E-11  mag=    34.0000
   1 F= -.94587507E+03 E0= -.94587507E+03  d E =-.109442E-11  mag=    34.0000
   1 F= -.94588038E+03 E0= -.94588038E+03  d E =-.541348E-13  mag=    34.0000
   1 F= -.94588247E+03 E0= -.94588247E+03  d E =-.121213E-50  mag=    34.0000
   1 F= -.94585450E+03 E0= -.94585450E+03  d E =-.104500E-11  mag=    34.0000
   1 F= -.94588309E+03 E0= -.94588309E+03  d E =-.110164E-62  mag=    34.0000

       N       E                     dE             d eps       ncg     rms          rms(c)
...
DAV:  17    -0.945885866267E+03   -0.73782E-03   -0.38174E-02  2776   0.647E-01    0.461E-01
DAV:  18    -0.945885444469E+03    0.42180E-03   -0.46465E-03  2952   0.372E-01    0.324E-01
DAV:  19    -0.945884306316E+03    0.11382E-02   -0.15455E-03  2120   0.335E-01    0.320E-01
DAV:  20    -0.945883296581E+03    0.10097E-02   -0.29631E-03  2352   0.409E-01    0.252E-01
DAV:  21    -0.945883198734E+03    0.97847E-04   -0.38121E-03  2784   0.336E-01    0.204E-01
DAV:  22    -0.945883091028E+03    0.10771E-03   -0.93263E-04  1432   0.173E-01
   1 F= -.94588309E+03 E0= -.94588309E+03  d E =-.110164E-62  mag=    34.0000

  free  energy   TOTEN  =      -945.88309103 eV
  energy  without entropy=     -945.88309103  energy(sigma->0) =     -945.88309103
```

At this charge every ion could keep its nominal one. It started from PET-MAD's structure, slightly shaken. In 12 steps F fell by 4.12 eV, E0 ended at −945.8831 eV, and the largest force ended at 0.038 eV/Å. The cell's moment is 34.00 μB, against 32.00 without the defect. The relaxation and the second sampling of k took 201 min of wall time on 16 CPU cores.

Its atoms are Cl 1 to 72, Mn 73 to 80, Ni 81 to 89, Cu 90 to 97 and Zn 98 to 109. These are the relaxed atoms nearest to the defect, and any others that moved far, with the moments that VASP found in their spheres.

| Atom | From the defect (Å) | Offset x, y, z (Å) | Moved (Å) | Moment (μB) |
|---|---|---|---|---|
| Ni89 (the defect's) | 0.00 | 0.00 0.00 0.00 |  | −1.66 |
| Cl34 | 2.35 | 1.03 0.69 2.00 | 0.18 | −0.12 |
| Cl7 | 2.39 | 1.01 −2.12 0.45 | 0.13 | −0.11 |
| Cl53 | 2.40 | −0.98 −0.76 −2.05 | 0.05 | 0.00 |
| Cl63 | 2.40 | −1.96 −0.69 1.21 | 0.18 | −0.05 |
| Cl14 | 2.42 | 1.96 0.72 −1.22 | 0.24 | −0.02 |
| Cl54 | 2.45 | −0.95 2.22 −0.44 | 0.13 | −0.01 |
| Cu91 | 3.43 | 1.87 −1.41 2.50 | 0.07 | −0.64 |
| Cu96 | 3.63 | −1.31 0.04 3.38 | 0.07 | −0.63 |
| Zn105 | 3.65 | −2.06 1.51 −2.61 | 0.16 | 0.00 |
| Mn76 | 3.66 | 1.13 −0.14 −3.48 | 0.14 | 4.58 |
| Zn100 | 3.67 | 1.17 3.03 −1.71 | 0.12 | 0.00 |
| Cu94 | 3.69 | −1.31 −2.96 1.77 | 0.12 | 0.64 |
| Cl67 | 4.18 | −2.06 2.13 2.95 | 0.02 | −0.13 |

On the way, 6 of the magnetic ions' moments turned over, so this energy also has that change of spin order in it.

VASP's levels round the last filled one were these, in eV.

```
 spin component 1
 k-point     1 :       0.2300   -0.2300    0.5000
  band No.  band energies     occupation
    476       1.6893      1.00000
    477       1.7144      1.00000
    478       1.7352      1.00000
    479       1.7439      1.00000
    480       1.7557      1.00000
    481       1.7706      1.00000
    482       2.6342      0.00000
    483       2.7745      0.00000
    484       2.8197      0.00000
    485       2.8918      0.00000
    486       3.7549      0.00000
    487       3.8225      0.00000
 spin component 2
 k-point     1 :       0.2300   -0.2300    0.5000
  band No.  band energies     occupation
    442       0.9512      1.00000
    443       0.9712      1.00000
    444       1.0084      1.00000
    445       1.0550      1.00000
    446       1.1211      1.00000
    447       1.1461      1.00000
    448       2.6397      0.00000
    449       2.9532      0.00000
    450       3.0176      0.00000
    451       3.0765      0.00000
    452       4.0079      0.00000
    453       4.1636      0.00000
```

The mean potential at the atoms differs from the perfect cell's so that −0.054 eV is added to each, and the perfect cell's highest filled level, 1.504 eV, is taken away. The shares are from VASP's projections on the atoms.

| Spin | Band | Level (eV) | Filling | Atoms spanned | Largest shares |
|---|---|---|---|---|---|
| up | 476 | 0.13 | 1.00 | 6.3 | Mn73 35%, Cl64 12%, Cl6 12% |
| up | 477 | 0.16 | 1.00 | 6.3 | Mn77 36%, Cl28 9%, Cl42 9% |
| up | 478 | 0.18 | 1.00 | 12.1 | Mn78 21%, Mn74 11%, Cl25 8% |
| up | 479 | 0.19 | 1.00 | 7 | Mn77 33%, Cl11 9%, Cl57 8% |
| up | 480 | 0.20 | 1.00 | 8.1 | Mn73 30%, Cl47 9%, Cl21 8% |
| up | 481 | 0.21 | 1.00 | 15.7 | Mn74 16%, Mn73 10%, Mn78 7% |
| up | 482 | 1.08 | 0.00 | 2.9 | Cu93 55%, Cu91 17%, Cl30 6% |
| up | 483 | 1.22 | 0.00 | 3.2 | Cu91 53%, Cu93 14%, Cl30 8% |
| up | 484 | 1.26 | 0.00 | 2.1 | Cu96 67%, Cl67 8%, Cl71 7% |
| down | 447 | −0.41 | 1.00 | 13.7 | Cl35 19%, Ni83 10%, Cl22 7% |
| down | 448 | 1.08 | 0.00 | 2 | Cu94 70%, Cl26 8%, Cl46 7% |

VASP's potentials at the atoms were these, in eV.

```
       1 -96.2031       2 -95.7904       3 -96.1437       4 -96.3724       5 -96.2063
       6 -95.7287       7 -96.4813       8 -95.9166       9 -95.8309      10 -96.2402
      11 -95.7706      12 -95.9460      13 -96.1589      14 -96.4581      15 -96.2201
      16 -96.0393      17 -96.0618      18 -96.1901      19 -95.8258      20 -96.1293
      21 -95.7424      22 -95.8772      23 -95.8338      24 -96.2387      25 -95.8010
      26 -96.3278      27 -96.1065      28 -95.7511      29 -96.1716      30 -96.2597
      31 -96.0270      32 -95.8618      33 -96.3208      34 -96.5165      35 -95.7876
      36 -95.8456      37 -96.3445      38 -95.7854      39 -96.2720      40 -96.2964
      41 -96.2733      42 -95.7582      43 -95.9533      44 -95.8200      45 -95.8973
      46 -96.3432      47 -95.7702      48 -95.9940      49 -96.1673      50 -96.1415
      51 -96.1922      52 -95.8861      53 -96.6154      54 -96.6253      55 -95.8283
      56 -96.2814      57 -95.7736      58 -95.9089      59 -95.8197      60 -96.3121
      61 -95.7738      62 -96.1420      63 -96.6844      64 -95.7497      65 -96.1284
      66 -96.2279      67 -95.9858      68 -96.1228      69 -96.1142      70 -96.0979
      71 -96.2659      72 -95.8857      73 -76.5807      74 -76.5906      75 -76.7580
      76 -77.0024      77 -76.5917      78 -76.6198      79 -76.9656      80 -76.8930
      81 -95.1864      82 -94.9251      83 -94.8191      84 -94.8426      85 -95.3840
      86 -94.9281      87 -94.9344      88 -94.8674      89 -95.6270      90 -74.6129
      91 -74.7859      92 -74.4459      93 -74.7715      94 -74.8352      95 -74.5554
      96 -74.6667      97 -74.4956      98 -41.6785      99 -41.7923     100 -41.8265
     101 -41.3033     102 -41.2933     103 -41.8087     104 -41.6844     105 -41.8164
     106 -41.7022     107 -41.3122     108 -41.3046     109 -41.5887
```

The point-charge model gives +0.867 eV for the images. Beyond 6.23 Å the 49 far atoms' potentials differ from the model's by −0.074 V, with a scatter of 0.091 V. So E_corr = 0.867 − (+2)(−0.074) = +1.014 eV.

E_defect − E_perfect = −945.8831 − (−929.3027) = −16.580 eV.

With the second sampling of k the same atoms gave this.

```
   1 F= -.94586798E+03 E0= -.94586798E+03  d E =-.449044E-12  mag=    34.0001
```

There the difference is −945.8680 − (−929.2889) = −16.579 eV. The error bar is √(0.001² + 0.181² + 0.002²), which is rounded to 0.18 eV.

Against the pure elements, with E_F = 0, E_f = −16.580 + (1.014) − (−10.284) + (+2)(1.508) = −2.27 ± 0.18 eV. It becomes −2.27 − (−3.68) = 1.41 eV when Cl-rich and −2.27 − (−1.71) = −0.56 eV when Cl-poor.

##### Charge +1

VASP printed this energy after each step of the relaxation, in eV, and then these last iterations.

```
   1 F= -.93983192E+03 E0= -.93982671E+03  d E =-.104276E-01  mag=    35.0000
   1 F= -.94237573E+03 E0= -.94237049E+03  d E =-.942376E+03  mag=    35.0000
   2 F= -.94280543E+03 E0= -.94280015E+03  d E =-.942805E+03  mag=    35.0000
   3 F= -.94281070E+03 E0= -.94280542E+03  d E =-.942811E+03  mag=    35.0000
   4 F= -.94297241E+03 E0= -.94296695E+03  d E =-.942972E+03  mag=    35.0000
   5 F= -.94301163E+03 E0= -.94300618E+03  d E =-.943012E+03  mag=    35.0000
   6 F= -.94253069E+03 E0= -.94252521E+03  d E =-.942531E+03  mag=    35.0000
   7 F= -.94299436E+03 E0= -.94298890E+03  d E =-.942994E+03  mag=    35.0000
   8 F= -.94303990E+03 E0= -.94303450E+03  d E =-.943040E+03  mag=    35.0000
   9 F= -.94298400E+03 E0= -.94297860E+03  d E =-.942984E+03  mag=    35.0000
  10 F= -.94290209E+03 E0= -.94289666E+03  d E =-.942902E+03  mag=    35.0000
  11 F= -.94235795E+03 E0= -.94235250E+03  d E =-.942358E+03  mag=    35.0000
  12 F= -.94287117E+03 E0= -.94286571E+03  d E =-.942871E+03  mag=    35.0000
  13 F= -.94294498E+03 E0= -.94293950E+03  d E =-.942945E+03  mag=    35.0000
  14 F= -.94295073E+03 E0= -.94294522E+03  d E =-.942951E+03  mag=    35.0000
  15 F= -.94261154E+03 E0= -.94260605E+03  d E =-.942612E+03  mag=    35.0000
   1 F= -.94296019E+03 E0= -.94295489E+03  d E =-.105891E-01  mag=    35.0000
   1 F= -.94304255E+03 E0= -.94303719E+03  d E =-.107147E-01  mag=    35.0000

       N       E                     dE             d eps       ncg     rms          rms(c)
DAV:   1    -0.943044479203E+03   -0.94304E+03   -0.25286E-02  1192   0.230E-01    0.223E+00
DAV:   2    -0.943041968693E+03    0.25105E-02   -0.60294E-03  1120   0.222E-01    0.792E-01
DAV:   3    -0.943042551995E+03   -0.58330E-03   -0.40639E-03  1080   0.119E-01
   1 F= -.94304255E+03 E0= -.94303719E+03  d E =-.107147E-01  mag=    35.0000

  free  energy   TOTEN  =      -943.04255199 eV
  energy  without entropy=     -943.03183734  energy(sigma->0) =     -943.03719467
```

It started from PET-MAD's structure, with the bonds round one or two ions bent to hold the extra charge, slightly shaken. In 18 steps F fell by 3.21 eV, E0 ended at −943.0372 eV, and the largest force ended at 0.317 eV/Å. The cell's moment is 35.00 μB, against 32.00 without the defect. The relaxation and the second sampling of k took 389 min of wall time on 16 CPU cores.

Its atoms are Cl 1 to 72, Mn 73 to 80, Ni 81 to 89, Cu 90 to 97 and Zn 98 to 109. These are the relaxed atoms nearest to the defect, and any others that moved far, with the moments that VASP found in their spheres.

| Atom | From the defect (Å) | Offset x, y, z (Å) | Moved (Å) | Moment (μB) |
|---|---|---|---|---|
| Ni89 (the defect's) | 0.00 | 0.00 0.00 0.00 |  | 1.68 |
| Cl63 | 2.34 | −1.95 −0.59 1.16 | 0.24 | −0.04 |
| Cl34 | 2.34 | 1.06 0.78 1.94 | 0.18 | −0.01 |
| Cl7 | 2.36 | 1.01 −2.09 0.42 | 0.12 | −0.01 |
| Cl14 | 2.45 | 1.99 0.73 −1.24 | 0.23 | 0.05 |
| Cl53 | 2.46 | −1.03 −0.76 −2.10 | 0.06 | 0.06 |
| Cl54 | 2.47 | −0.94 2.23 −0.51 | 0.13 | 0.05 |
| Cu91 | 3.41 | 1.86 −1.41 2.49 | 0.03 | −0.50 |
| Cu96 | 3.54 | −1.26 0.11 3.30 | 0.08 | −0.61 |
| Mn76 | 3.61 | 1.10 −0.18 −3.43 | 0.07 | 4.58 |
| Zn100 | 3.67 | 1.15 3.01 −1.75 | 0.08 | 0.00 |
| Zn105 | 3.69 | −2.06 1.52 −2.66 | 0.15 | 0.00 |
| Cu94 | 3.71 | −1.32 −2.98 1.77 | 0.17 | −0.41 |
| Cl67 | 4.17 | −2.08 2.20 2.86 | 0.06 | −0.13 |

VASP's levels round the last filled one were these, in eV.

```
 spin component 1
 k-point     1 :       0.2300   -0.2300    0.5000
  band No.  band energies     occupation
    477       1.5688      1.00000
    478       1.5861      1.00000
    479       1.6097      1.00000
    480       1.6221      1.00000
    481       1.6390      1.00000
    482       2.9223      0.62617
    483       2.9314      0.37383
    484       2.9986      0.00000
    485       3.0718      0.00000
    486       3.0729      0.00000
    487       3.1278      0.00000
    488       3.1753      0.00000
 spin component 2
 k-point     1 :       0.2300   -0.2300    0.5000
  band No.  band energies     occupation
    442       1.1283      1.00000
    443       1.1962      1.00000
    444       1.2054      1.00000
    445       1.2544      1.00000
    446       1.3100      1.00000
    447       1.4599      1.00000
    448       3.6491      0.00000
    449       3.8592      0.00000
    450       4.1885      0.00000
    451       4.2301      0.00000
    452       4.2595      0.00000
    453       4.3031      0.00000
```

The mean potential at the atoms differs from the perfect cell's so that −0.100 eV is added to each, and the perfect cell's highest filled level, 1.504 eV, is taken away. The shares are from VASP's projections on the atoms.

| Spin | Band | Level (eV) | Filling | Atoms spanned | Largest shares |
|---|---|---|---|---|---|
| up | 482 | 1.32 | 0.63 | 5.4 | Cu93 29%, Cu91 23%, Cu94 20% |
| up | 483 | 1.33 | 0.37 | 3.4 | Cu94 52%, Cu93 12%, Cu91 9% |
| down | 447 | −0.14 | 1.00 | 6 | Cu94 33%, Cl26 15%, Cl46 10% |
| down | 448 | 2.04 | 0.00 | 2.2 | Ni89 60%, Ni85 30%, Cl7 3% |

The orbital that holds the electron, or part of it, spans 3.4 atoms and lies near the conduction band's edge, so the electron has gone to the band. From this start the defect doesn't localise that carrier, so this isn't counted as a charge state of its own. The carrier is taken as free, which leaves out any weaker binding.

##### Charge 0

VASP printed this energy after each step of the relaxation, in eV, and then these last iterations.

```
   1 F= -.93641990E+03 E0= -.93641388E+03  d E =-.120486E-01  mag=    35.8708
   1 F= -.93924831E+03 E0= -.93924369E+03  d E =-.924883E-02  mag=    36.0000
   1 F= -.93982953E+03 E0= -.93982535E+03  d E =-.835582E-02  mag=    36.0000
   1 F= -.93980814E+03 E0= -.93980363E+03  d E =-.900131E-02  mag=    38.0007
   1 F= -.93992784E+03 E0= -.93992260E+03  d E =-.939928E+03  mag=    38.0288
   1 F= -.94001593E+03 E0= -.94001224E+03  d E =-.738542E-02  mag=    36.0000
   1 F= -.94004652E+03 E0= -.94004216E+03  d E =-.870344E-02  mag=    36.0000
   1 F= -.94006158E+03 E0= -.94005721E+03  d E =-.873064E-02  mag=    36.0000
   1 F= -.94006935E+03 E0= -.94006538E+03  d E =-.793569E-02  mag=    36.0000
   1 F= -.94007278E+03 E0= -.94006979E+03  d E =-.598385E-02  mag=    36.0000
   1 F= -.94007362E+03 E0= -.94007007E+03  d E =-.709644E-02  mag=    36.0000
   1 F= -.94007619E+03 E0= -.94007245E+03  d E =-.747823E-02  mag=    36.0000
   1 F= -.94007849E+03 E0= -.94007512E+03  d E =-.675675E-02  mag=    36.0000
   1 F= -.94007788E+03 E0= -.94007575E+03  d E =-.427513E-02  mag=    36.0000

       N       E                     dE             d eps       ncg     rms          rms(c)
DAV:   1    -0.940081466255E+03   -0.94008E+03   -0.35877E-02  1605   0.256E-01    0.173E+00
DAV:   2    -0.940079426520E+03    0.20397E-02   -0.12039E-03  1170   0.233E-01    0.154E+00
DAV:   3    -0.940077884507E+03    0.15420E-02   -0.89647E-04  1170   0.186E-01
   1 F= -.94007788E+03 E0= -.94007575E+03  d E =-.427513E-02  mag=    36.0000

  free  energy   TOTEN  =      -940.07788451 eV
  energy  without entropy=     -940.07360938  energy(sigma->0) =     -940.07574694
```

It has 2 electrons more than the nominal charges would give. It started from PET-MAD's structure, with the bonds round one or two ions bent to hold the extra charge, slightly shaken. In 14 steps F fell by 3.66 eV, E0 ended at −940.0757 eV, and the largest force ended at 0.051 eV/Å. The cell's moment is 36.00 μB, against 32.00 without the defect. The last 11 of those steps, a run of their own, and the second sampling of k took 232 min of wall time on 60 CPU cores.

Its atoms are Cl 1 to 72, Mn 73 to 80, Ni 81 to 89, Cu 90 to 97 and Zn 98 to 109. These are the relaxed atoms nearest to the defect, and any others that moved far, with the moments that VASP found in their spheres.

| Atom | From the defect (Å) | Offset x, y, z (Å) | Moved (Å) | Moment (μB) |
|---|---|---|---|---|
| Ni89 (the defect's) | 0.00 | 0.00 0.00 0.00 |  | 1.68 |
| Cl34 | 2.28 | 1.00 0.81 1.88 | 0.21 | 0.03 |
| Cl63 | 2.33 | −1.97 −0.55 1.11 | 0.23 | −0.01 |
| Cl7 | 2.35 | 0.99 −2.10 0.36 | 0.11 | 0.01 |
| Cl53 | 2.48 | −0.99 −0.71 −2.16 | 0.05 | 0.06 |
| Cl14 | 2.50 | 1.99 0.77 −1.32 | 0.23 | 0.05 |
| Cl54 | 2.55 | −0.96 2.29 −0.58 | 0.14 | 0.05 |
| Cu91 | 3.43 | 1.83 −1.46 2.50 | 0.11 | −0.44 |
| Cu96 | 3.48 | −1.20 0.16 3.26 | 0.08 | −0.58 |
| Mn76 | 3.71 | 1.12 −0.08 −3.53 | 0.10 | 4.57 |
| Zn100 | 3.72 | 1.14 3.07 −1.78 | 0.07 | 0.00 |
| Zn105 | 3.73 | −2.06 1.56 −2.69 | 0.14 | 0.00 |
| Cu94 | 3.73 | −1.31 −3.02 1.76 | 0.24 | −0.15 |
| Cl26 | 4.12 | −0.40 −1.96 3.60 | 0.09 | −0.10 |

VASP's levels round the last filled one were these, in eV.

```
 spin component 1
 k-point     1 :       0.2300   -0.2300    0.5000
  band No.  band energies     occupation
    478       1.5725      1.00000
    479       1.8661      1.00000
    480       2.0996      1.00000
    481       2.2039      1.00000
    482       3.0619      1.00000
    483       3.1082      0.92188
    484       3.1491      0.07023
    485       3.1624      0.00789
    486       3.2111      0.00000
    487       3.3360      0.00000
    488       3.3690      0.00000
    489       3.3947      0.00000
 spin component 2
 k-point     1 :       0.2300   -0.2300    0.5000
  band No.  band energies     occupation
    442       1.5199      1.00000
    443       1.6329      1.00000
    444       1.8297      1.00000
    445       1.9853      1.00000
    446       2.0444      1.00000
    447       2.2406      1.00000
    448       3.7656      0.00000
    449       4.0652      0.00000
    450       4.1506      0.00000
    451       4.2393      0.00000
    452       4.2443      0.00000
    453       4.2593      0.00000
```

The mean potential at the atoms differs from the perfect cell's so that −0.143 eV is added to each, and the perfect cell's highest filled level, 1.504 eV, is taken away. The shares are from VASP's projections on the atoms.

| Spin | Band | Level (eV) | Filling | Atoms spanned | Largest shares |
|---|---|---|---|---|---|
| up | 479 | 0.22 | 1.00 | 4.7 | Cu91 38%, Cu94 17%, Cl26 17% |
| up | 480 | 0.45 | 1.00 | 2.2 | Cu93 66%, Cl32 8%, Cl31 8% |
| up | 481 | 0.56 | 1.00 | 1.8 | Cu94 74%, Cl65 9%, Cl7 4% |
| up | 483 | 1.46 | 0.92 | 2.1 | Cu94 68%, Cu96 7%, Cl26 6% |
| up | 484 | 1.50 | 0.07 | 3.1 | Cu97 55%, Cu90 10%, Cl70 7% |
| down | 444 | 0.18 | 1.00 | 2.6 | Cu93 60%, Cl32 14%, Cl31 4% |
| down | 445 | 0.34 | 1.00 | 3.4 | Cu93 51%, Cl30 12%, Cl71 9% |
| down | 446 | 0.40 | 1.00 | 2.1 | Cu94 68%, Cl65 9%, Cl7 5% |
| down | 447 | 0.59 | 1.00 | 2.5 | Cu94 61%, Cl26 12%, Cl46 8% |
| down | 448 | 2.12 | 0.00 | 2.4 | Ni89 50%, Ni85 41%, Cl39 3% |

E_defect − E_perfect = −940.0757 − (−929.3027) = −10.773 eV.

With the second sampling of k the same atoms gave this.

```
   1 F= -.94006396E+03 E0= -.94006016E+03  d E =-.760166E-02  mag=    36.0000
```

There the difference is −940.0602 − (−929.2889) = −10.771 eV. The error bar is √(0.002² + 0.002²), which is rounded to 0.01 eV.

Against the pure elements, with E_F = 0, E_f = −10.773 − (−10.284) = −0.49 ± 0.01 eV. It becomes −0.49 − (−3.68) = 3.19 eV when Cl-rich and −0.49 − (−1.71) = 1.22 eV when Cl-poor.

##### Its transition levels

Its lowest states cross where E_F = (−0.49 − (−2.27))/2 = 0.89 eV, from +2 to 0.

#### The Ni-on-Mn antisite, on site Mn4

##### Charge 0, from Mn3

VASP printed this energy after each step of the relaxation, in eV, and then these last iterations.

```
   1 F= -.92455908E+03 E0= -.92455908E+03  d E =-.435852E-11  mag=    29.0000
   1 F= -.92459465E+03 E0= -.92459465E+03  d E =-.924595E+03  mag=    29.0000
   2 F= -.92460215E+03 E0= -.92460215E+03  d E =-.924602E+03  mag=    29.0000
   3 F= -.92460398E+03 E0= -.92460398E+03  d E =-.924604E+03  mag=    29.0000
   4 F= -.92460363E+03 E0= -.92460363E+03  d E =-.924604E+03  mag=    29.0000
   5 F= -.92460429E+03 E0= -.92460429E+03  d E =-.924604E+03  mag=    29.0000
   6 F= -.92460291E+03 E0= -.92460291E+03  d E =-.924603E+03  mag=    29.0000
   7 F= -.92460487E+03 E0= -.92460487E+03  d E =-.924605E+03  mag=    29.0000
   8 F= -.92460402E+03 E0= -.92460402E+03  d E =-.924604E+03  mag=    29.0000
   9 F= -.92460525E+03 E0= -.92460525E+03  d E =-.924605E+03  mag=    29.0000
  10 F= -.92460529E+03 E0= -.92460529E+03  d E =-.924605E+03  mag=    29.0000
  11 F= -.92460463E+03 E0= -.92460463E+03  d E =-.924605E+03  mag=    29.0000
  12 F= -.92460519E+03 E0= -.92460519E+03  d E =-.924605E+03  mag=    29.0000
   1 F= -.92460368E+03 E0= -.92460368E+03  d E =-.352375E-24  mag=    29.0000

       N       E                     dE             d eps       ncg     rms          rms(c)
...
DAV:   8    -0.924604578979E+03    0.13255E-02   -0.18903E-02  3056   0.704E-01    0.582E-01
DAV:   9    -0.924604853391E+03   -0.27441E-03   -0.69191E-03  2056   0.176E-01    0.459E-01
DAV:  10    -0.924604461723E+03    0.39167E-03   -0.12528E-03  1840   0.121E-01    0.377E-01
DAV:  11    -0.924604234984E+03    0.22674E-03   -0.31702E-04  1088   0.641E-02    0.315E-01
DAV:  12    -0.924603622997E+03    0.61199E-03   -0.21718E-03  2152   0.196E-01    0.138E-01
DAV:  13    -0.924603676487E+03   -0.53490E-04   -0.18677E-03  2032   0.920E-02
   1 F= -.92460368E+03 E0= -.92460368E+03  d E =-.352375E-24  mag=    29.0000

  free  energy   TOTEN  =      -924.60367649 eV
  energy  without entropy=     -924.60367649  energy(sigma->0) =     -924.60367649
```

At this charge every ion could keep its nominal one. It started from PET-OMat's structure, slightly shaken. In 14 steps F fell by 0.04 eV, E0 ended at −924.6037 eV, and the largest force ended at 0.044 eV/Å. The cell's moment is 29.00 μB, against 32.00 without the defect. The relaxation and the second sampling of k took 68 min of wall time on 16 CPU cores.

Its atoms are Cl 1 to 72, Mn 73 to 79, Ni 80 to 88, Cu 89 to 96 and Zn 97 to 108. These are the relaxed atoms nearest to the defect, and any others that moved far, with the moments that VASP found in their spheres.

| Atom | From the defect (Å) | Offset x, y, z (Å) | Moved (Å) | Moment (μB) |
|---|---|---|---|---|
| Ni80 (the defect's) | 0.00 | 0.00 0.00 0.00 | 0.02 | 1.68 |
| Cl13 | 2.41 | −0.94 2.20 −0.34 | 0.13 | 0.07 |
| Cl44 | 2.41 | 1.07 −2.13 0.37 | 0.10 | 0.11 |
| Cl9 | 2.42 | −1.08 −0.83 −2.00 | 0.11 | 0.11 |
| Cl52 | 2.42 | 2.02 0.60 −1.20 | 0.11 | 0.11 |
| Cl17 | 2.43 | 0.95 0.88 2.05 | 0.12 | 0.07 |
| Cl12 | 2.43 | −2.01 −0.72 1.15 | 0.11 | 0.11 |
| Mn74 | 3.53 | −0.01 −3.10 −1.70 | 0.03 | 4.58 |
| Ni86 | 3.54 | 3.07 −1.54 −0.85 | 0.03 | 1.69 |
| Mn75 | 3.55 | −3.07 1.55 0.88 | 0.06 | 4.58 |
| Ni82 | 3.56 | −3.09 −1.54 −0.85 | 0.04 | 1.69 |
| Zn98 | 3.57 | 0.03 3.13 1.72 | 0.05 | 0.00 |
| Mn79 | 3.57 | 3.10 1.54 0.90 | 0.07 | 4.58 |
| Cl61 | 4.29 | 2.09 −2.37 −2.89 | 0.01 | 0.09 |

VASP's levels round the last filled one were these, in eV.

```
 spin component 1
 k-point     1 :       0.2300   -0.2300    0.5000
  band No.  band energies     occupation
    468       1.3526      1.00000
    469       1.4031      1.00000
    470       1.4125      1.00000
    471       1.4642      1.00000
    472       1.4750      1.00000
    473       1.4837      1.00000
    474       2.8723      0.00000
    475       2.8771      0.00000
    476       2.8951      0.00000
    477       2.9042      0.00000
    478       3.0120      0.00000
    479       3.0171      0.00000
 spin component 2
 k-point     1 :       0.2300   -0.2300    0.5000
  band No.  band energies     occupation
    439       0.9034      1.00000
    440       0.9090      1.00000
    441       0.9229      1.00000
    442       0.9510      1.00000
    443       1.0081      1.00000
    444       1.0291      1.00000
    445       4.2667      0.00000
    446       4.2739      0.00000
    447       4.2825      0.00000
    448       4.2892      0.00000
    449       4.3040      0.00000
    450       4.3070      0.00000
```

The mean potential at the atoms differs from the perfect cell's so that +0.015 eV is added to each, and the perfect cell's highest filled level, 1.504 eV, is taken away. The shares are from VASP's projections on the atoms.

| Spin | Band | Level (eV) | Filling | Atoms spanned | Largest shares |
|---|---|---|---|---|---|
| up | 473 | −0.01 | 1.00 | 17.2 | Mn74 12%, Mn78 12%, Mn75 10% |
| up | 474 | 1.38 | 0.00 | 6.1 | Cu92 27%, Cu96 27%, Cu93 10% |
| down | 444 | −0.46 | 1.00 | 32.4 | Cl31 6%, Cl35 6%, Cl27 5% |
| down | 445 | 2.78 | 0.00 | 4.3 | Ni80 37%, Ni81 21%, Ni85 21% |

E_defect − E_perfect = −924.6037 − (−929.3027) = 4.699 eV.

With the second sampling of k the same atoms gave this.

```
   1 F= -.92458978E+03 E0= -.92458978E+03  d E =-.274514E-14  mag=    28.9998
```

There the difference is −924.5898 − (−929.2889) = 4.699 eV. The error bar is √(0.000² + 0.003²), which is rounded to 0.01 eV.

Against the pure elements, with E_F = 0, E_f = 4.699 + (−13.122) − (−10.284) = 1.86 ± 0.01 eV. It becomes 1.86 + (−5.53) − (−3.68) = 0.00 eV when Cl-rich and 1.86 + (−3.56) − (−1.71) = 0.00 eV when Cl-poor.

##### Charge 0, another start

VASP printed this energy after each step of the relaxation, in eV, and then these last iterations.

```
   1 F= -.92363359E+03 E0= -.92363359E+03  d E =-.709197E-14  mag=    29.0000
   1 F= -.92427842E+03 E0= -.92427842E+03  d E =-.924278E+03  mag=    29.0000
   2 F= -.92451912E+03 E0= -.92451912E+03  d E =-.924519E+03  mag=    29.0000
   3 F= -.92453989E+03 E0= -.92453989E+03  d E =-.924540E+03  mag=    29.0000
   4 F= -.92454812E+03 E0= -.92454812E+03  d E =-.924548E+03  mag=    29.0000
   5 F= -.92454967E+03 E0= -.92454967E+03  d E =-.924550E+03  mag=    29.0000
   6 F= -.92455130E+03 E0= -.92455130E+03  d E =-.924551E+03  mag=    29.0000
   7 F= -.92455116E+03 E0= -.92455116E+03  d E =-.924551E+03  mag=    29.0000
   8 F= -.92455291E+03 E0= -.92455291E+03  d E =-.924553E+03  mag=    29.0000
   9 F= -.92455133E+03 E0= -.92455133E+03  d E =-.924551E+03  mag=    29.0000
  10 F= -.92455485E+03 E0= -.92455485E+03  d E =-.924555E+03  mag=    29.0000
  11 F= -.92455506E+03 E0= -.92455506E+03  d E =-.924555E+03  mag=    29.0000
  12 F= -.92455551E+03 E0= -.92455551E+03  d E =-.924556E+03  mag=    29.0000
   1 F= -.92455612E+03 E0= -.92455612E+03  d E =-.535020E-22  mag=    29.0000

       N       E                     dE             d eps       ncg     rms          rms(c)
...
DAV:   5    -0.924558985669E+03   -0.39026E-02   -0.79949E-02  2672   0.545E-01    0.666E-01
DAV:   6    -0.924559226151E+03   -0.24048E-03   -0.63981E-03  2416   0.195E-01    0.575E-01
DAV:   7    -0.924558327342E+03    0.89881E-03   -0.21074E-04  1160   0.201E-01    0.497E-01
DAV:   8    -0.924556604846E+03    0.17225E-02   -0.82206E-03  3240   0.650E-01    0.339E-01
DAV:   9    -0.924556309638E+03    0.29521E-03   -0.33093E-03  2472   0.168E-01    0.284E-01
DAV:  10    -0.924556119533E+03    0.19010E-03   -0.15094E-03  1944   0.127E-01
   1 F= -.92455612E+03 E0= -.92455612E+03  d E =-.535020E-22  mag=    29.0000

  free  energy   TOTEN  =      -924.55611953 eV
  energy  without entropy=     -924.55611953  energy(sigma->0) =     -924.55611953
```

At this charge every ion could keep its nominal one. It started from PET-MAD's structure, slightly shaken. In 14 steps F fell by 0.92 eV, E0 ended at −924.5561 eV, and the largest force ended at 0.077 eV/Å. The cell's moment is 29.00 μB, against 32.00 without the defect. The relaxation and the second sampling of k took 56 min of wall time on 16 CPU cores.

Its atoms are Cl 1 to 72, Mn 73 to 79, Ni 80 to 88, Cu 89 to 96 and Zn 97 to 108. These are the relaxed atoms nearest to the defect, and any others that moved far, with the moments that VASP found in their spheres.

| Atom | From the defect (Å) | Offset x, y, z (Å) | Moved (Å) | Moment (μB) |
|---|---|---|---|---|
| Ni80 (the defect's) | 0.00 | 0.00 0.00 0.00 | 0.01 | −1.68 |
| Cl15 | 2.41 | −1.00 2.16 −0.35 | 0.11 | −0.04 |
| Cl14 | 2.41 | 1.01 0.87 2.00 | 0.11 | −0.04 |
| Cl12 | 2.41 | 0.94 −2.20 0.31 | 0.11 | 0.03 |
| Cl16 | 2.43 | −0.98 −0.91 −2.03 | 0.12 | 0.03 |
| Cl13 | 2.43 | 2.00 0.71 −1.18 | 0.11 | −0.02 |
| Cl53 | 2.43 | −2.01 −0.61 1.22 | 0.11 | −0.02 |
| Zn99 | 3.51 | 0.01 3.08 1.68 | 0.05 | 0.00 |
| Ni82 | 3.54 | −0.02 −3.10 −1.72 | 0.05 | 1.69 |
| Mn75 | 3.56 | 3.07 −1.55 −0.89 | 0.04 | 4.58 |
| Zn104 | 3.56 | −3.08 1.56 0.86 | 0.03 | 0.00 |
| Zn98 | 3.56 | 3.09 1.56 0.85 | 0.04 | 0.00 |
| Mn78 | 3.59 | −3.12 −1.58 −0.83 | 0.06 | 4.58 |
| Cl9 | 4.31 | 1.95 −2.46 −2.96 | 0.02 | 0.09 |

On the way, 3 of the magnetic ions' moments turned over, so this energy also has that change of spin order in it.

VASP's levels round the last filled one were these, in eV.

```
 spin component 1
 k-point     1 :       0.2300   -0.2300    0.5000
  band No.  band energies     occupation
    468       1.3811      1.00000
    469       1.4023      1.00000
    470       1.4106      1.00000
    471       1.4563      1.00000
    472       1.4657      1.00000
    473       1.4858      1.00000
    474       2.8815      0.00000
    475       2.8946      0.00000
    476       2.9052      0.00000
    477       3.0181      0.00000
    478       3.0752      0.00000
    479       3.0802      0.00000
 spin component 2
 k-point     1 :       0.2300   -0.2300    0.5000
  band No.  band energies     occupation
    439       0.9201      1.00000
    440       0.9309      1.00000
    441       0.9645      1.00000
    442       1.0092      1.00000
    443       1.0276      1.00000
    444       1.0464      1.00000
    445       2.8660      0.00000
    446       3.0185      0.00000
    447       4.2705      0.00000
    448       4.2774      0.00000
    449       4.2821      0.00000
    450       4.2943      0.00000
```

The mean potential at the atoms differs from the perfect cell's so that +0.015 eV is added to each, and the perfect cell's highest filled level, 1.504 eV, is taken away. The shares are from VASP's projections on the atoms.

| Spin | Band | Level (eV) | Filling | Atoms spanned | Largest shares |
|---|---|---|---|---|---|
| up | 473 | 0.00 | 1.00 | 16.6 | Mn75 14%, Mn77 11%, Mn78 9% |
| up | 474 | 1.39 | 0.00 | 2.8 | Cu96 58%, Cu93 8%, Cl70 7% |
| down | 444 | −0.44 | 1.00 | 18 | Cu92 10%, Cl31 10%, Cl71 10% |
| down | 445 | 1.38 | 0.00 | 1.9 | Cu92 70%, Cl34 8%, Cl30 8% |

E_defect − E_perfect = −924.5561 − (−929.3027) = 4.747 eV.

With the second sampling of k the same atoms gave this.

```
   1 F= -.92454272E+03 E0= -.92454272E+03  d E =-.572964E-30  mag=    29.0001
```

There the difference is −924.5427 − (−929.2889) = 4.746 eV. The error bar is √(0.000² + 0.006²), which is rounded to 0.01 eV.

Against the pure elements, with E_F = 0, E_f = 4.747 + (−13.122) − (−10.284) = 1.91 ± 0.01 eV. It becomes 1.91 + (−5.53) − (−3.68) = 0.05 eV when Cl-rich and 1.91 + (−3.56) − (−1.71) = 0.05 eV when Cl-poor. The first start shown for this charge has a formation energy lower by 0.048 eV, and that one counts.

##### Charge −1

VASP printed this energy after each step of the relaxation, in eV, and then these last iterations.

```
   1 F= -.92063463E+03 E0= -.92062637E+03  d E =-.165125E-01  mag=    29.7797
   1 F= -.92158314E+03 E0= -.92157537E+03  d E =-.921583E+03  mag=    30.0000
   2 F= -.92152381E+03 E0= -.92151612E+03  d E =-.921524E+03  mag=    30.0000
   3 F= -.92157610E+03 E0= -.92156837E+03  d E =-.921576E+03  mag=    30.0000
   4 F= -.92137380E+03 E0= -.92136641E+03  d E =-.921374E+03  mag=    30.0000
   5 F= -.92079175E+03 E0= -.92078498E+03  d E =-.920792E+03  mag=    30.0000
   6 F= -.92123959E+03 E0= -.92123292E+03  d E =-.921240E+03  mag=    30.0000
   7 F= -.92028683E+03 E0= -.92028056E+03  d E =-.920287E+03  mag=    30.0000
   8 F= -.92124568E+03 E0= -.92123868E+03  d E =-.921246E+03  mag=    30.0000
   9 F= -.92138044E+03 E0= -.92137340E+03  d E =-.921380E+03  mag=    30.0000
  10 F= -.92097555E+03 E0= -.92096786E+03  d E =-.920976E+03  mag=    30.0000
  11 F= -.91933290E+03 E0= -.91932470E+03  d E =-.919333E+03  mag=    30.0000
   1 F= -.92101497E+03 E0= -.92100729E+03  d E =-.153620E-01  mag=    30.0000
   1 F= -.92153775E+03 E0= -.92153006E+03  d E =-.153924E-01  mag=    30.0000
   1 F= -.92160161E+03 E0= -.92159405E+03  d E =-.151214E-01  mag=    30.0000
   1 F= -.92162407E+03 E0= -.92161626E+03  d E =-.156141E-01  mag=    30.0000
   1 F= -.92163623E+03 E0= -.92162846E+03  d E =-.155468E-01  mag=    30.0000
   1 F= -.92163884E+03 E0= -.92163110E+03  d E =-.154948E-01  mag=    30.0000
   1 F= -.92164199E+03 E0= -.92163423E+03  d E =-.155247E-01  mag=    30.0000

       N       E                     dE             d eps       ncg     rms          rms(c)
...
DAV:  20    -0.921641875992E+03   -0.66996E-03   -0.53897E-03  2368   0.237E-01    0.410E-01
DAV:  21    -0.921642325777E+03   -0.44978E-03   -0.32022E-03  1392   0.225E-01    0.801E-01
DAV:  22    -0.921641634171E+03    0.69161E-03   -0.19537E-03  1144   0.146E-01    0.646E-01
DAV:  23    -0.921641575551E+03    0.58620E-04   -0.21902E-03  1168   0.197E-01    0.505E-01
DAV:  24    -0.921641812634E+03   -0.23708E-03   -0.15029E-03  1504   0.908E-02    0.323E-01
DAV:  25    -0.921641988186E+03   -0.17555E-03   -0.49760E-04  1112   0.735E-02
   1 F= -.92164199E+03 E0= -.92163423E+03  d E =-.155247E-01  mag=    30.0000

  free  energy   TOTEN  =      -921.64198819 eV
  energy  without entropy=     -921.62646352  energy(sigma->0) =     -921.63422585
```

It started from the perfect crystal's positions, with the bonds round one or two ions bent to hold the extra charge, slightly shaken. In 19 steps F fell by 1.01 eV, E0 ended at −921.6342 eV, and the largest force ended at 0.050 eV/Å. The cell's moment is 30.00 μB, against 32.00 without the defect. The last 7 of those steps, a run of their own, and the second sampling of k took 268 min of wall time on 16 CPU cores.

Its atoms are Cl 1 to 72, Mn 73 to 79, Ni 80 to 88, Cu 89 to 96 and Zn 97 to 108. These are the relaxed atoms nearest to the defect, and any others that moved far, with the moments that VASP found in their spheres.

| Atom | From the defect (Å) | Offset x, y, z (Å) | Moved (Å) | Moment (μB) |
|---|---|---|---|---|
| Ni80 (the defect's) | 0.00 | 0.00 0.00 0.00 | 0.00 | 1.68 |
| Cl15 | 2.40 | −1.00 2.15 −0.36 | 0.12 | 0.05 |
| Cl14 | 2.40 | 1.00 0.86 2.01 | 0.13 | 0.05 |
| Cl12 | 2.41 | 0.93 −2.21 0.31 | 0.11 | 0.11 |
| Cl53 | 2.43 | −2.02 −0.62 1.20 | 0.11 | 0.07 |
| Cl13 | 2.43 | 2.01 0.71 −1.16 | 0.11 | 0.07 |
| Cl16 | 2.43 | −0.96 −0.90 −2.05 | 0.11 | 0.11 |
| Zn99 | 3.51 | 0.01 3.07 1.69 | 0.05 | 0.00 |
| Ni82 | 3.54 | −0.03 −3.09 −1.72 | 0.05 | 1.68 |
| Mn75 | 3.55 | 3.08 −1.55 −0.87 | 0.04 | 4.58 |
| Zn104 | 3.56 | −3.07 1.56 0.86 | 0.03 | 0.00 |
| Zn98 | 3.58 | 3.09 1.56 0.90 | 0.06 | 0.00 |
| Mn78 | 3.58 | −3.11 −1.55 −0.88 | 0.04 | 4.58 |
| Cl9 | 4.30 | 1.96 −2.46 −2.94 | 0.02 | 0.09 |

VASP's levels round the last filled one were these, in eV.

```
 spin component 1
 k-point     1 :       0.2300   -0.2300    0.5000
  band No.  band energies     occupation
    469       1.3673      1.00000
    470       1.4039      1.00000
    471       1.4197      1.00000
    472       1.4604      1.00000
    473       1.4992      1.00000
    474       3.0719      0.48793
    475       3.0788      0.30215
    476       3.0859      0.15363
    477       3.0939      0.05629
    478       3.1854      0.00000
    479       3.1934      0.00000
    480       3.2424      0.00000
 spin component 2
 k-point     1 :       0.2300   -0.2300    0.5000
  band No.  band energies     occupation
    439       1.1736      1.00000
    440       1.1884      1.00000
    441       1.1969      1.00000
    442       1.2453      1.00000
    443       1.2720      1.00000
    444       1.2903      1.00000
    445       4.0978      0.00000
    446       4.1376      0.00000
    447       4.1624      0.00000
    448       4.1639      0.00000
    449       4.1761      0.00000
    450       4.2049      0.00000
```

The mean potential at the atoms differs from the perfect cell's so that −0.031 eV is added to each, and the perfect cell's highest filled level, 1.504 eV, is taken away. The shares are from VASP's projections on the atoms.

| Spin | Band | Level (eV) | Filling | Atoms spanned | Largest shares |
|---|---|---|---|---|---|
| up | 474 | 1.54 | 0.49 | 7.2 | Cu93 20%, Cu96 19%, Cu89 19% |
| up | 475 | 1.54 | 0.30 | 6.8 | Cu89 25%, Cu93 21%, Cu92 14% |
| down | 444 | −0.25 | 1.00 | 11.2 | Cu89 19%, Cl27 13%, Cl62 12% |
| down | 445 | 2.56 | 0.00 | 2.5 | Ni86 53%, Ni80 34% |

The orbital that holds the electron, or part of it, spans 6.8 atoms and lies near the conduction band's edge, so the electron has gone to the band. From this start the defect doesn't localise that carrier, so this isn't counted as a charge state of its own. The carrier is taken as free, which leaves out any weaker binding.

#### The Ni-on-Zn antisite, on site Zn3

##### Charge +1

VASP printed this energy after each step of the relaxation, in eV, and then these last iterations.

```
   1 F= -.93220310E+03 E0= -.93219844E+03  d E =-.932036E-02  mag=    33.0000
   1 F= -.93239841E+03 E0= -.93239399E+03  d E =-.932398E+03  mag=    33.0000
   2 F= -.93231061E+03 E0= -.93230657E+03  d E =-.932311E+03  mag=    33.0000
   3 F= -.93241474E+03 E0= -.93241073E+03  d E =-.932415E+03  mag=    33.0000
   4 F= -.93241151E+03 E0= -.93240768E+03  d E =-.932412E+03  mag=    33.0000
   5 F= -.93204463E+03 E0= -.93204084E+03  d E =-.932045E+03  mag=    33.0000
   6 F= -.93238086E+03 E0= -.93237707E+03  d E =-.932381E+03  mag=    33.0000
   7 F= -.93241755E+03 E0= -.93241368E+03  d E =-.932418E+03  mag=    33.0000
   8 F= -.93241270E+03 E0= -.93240883E+03  d E =-.932413E+03  mag=    33.0000
   9 F= -.93220044E+03 E0= -.93219615E+03  d E =-.932200E+03  mag=    33.0000
  10 F= -.93239901E+03 E0= -.93239485E+03  d E =-.932399E+03  mag=    33.0000
  11 F= -.93242279E+03 E0= -.93241850E+03  d E =-.932423E+03  mag=    33.0000
  12 F= -.93204519E+03 E0= -.93204036E+03  d E =-.932045E+03  mag=    33.0000
  13 F= -.93237831E+03 E0= -.93237412E+03  d E =-.932378E+03  mag=    33.0000
  14 F= -.93242966E+03 E0= -.93242548E+03  d E =-.932430E+03  mag=    33.0000
  15 F= -.93242253E+03 E0= -.93241829E+03  d E =-.932423E+03  mag=    33.0000
  16 F= -.93222514E+03 E0= -.93222063E+03  d E =-.932225E+03  mag=    33.0000
  17 F= -.93239991E+03 E0= -.93239573E+03  d E =-.932400E+03  mag=    33.0000
  18 F= -.93242872E+03 E0= -.93242453E+03  d E =-.932429E+03  mag=    33.0000
  19 F= -.93242596E+03 E0= -.93242177E+03  d E =-.932426E+03  mag=    33.0000
  20 F= -.93222293E+03 E0= -.93221854E+03  d E =-.932223E+03  mag=    33.0000
  21 F= -.93241347E+03 E0= -.93240931E+03  d E =-.932413E+03  mag=    33.0000
   1 F= -.93241475E+03 E0= -.93241063E+03  d E =-.823018E-02  mag=    33.0000

       N       E                     dE             d eps       ncg     rms          rms(c)
DAV:   1    -0.932414762961E+03   -0.93241E+03   -0.91917E-04  1088   0.250E-01    0.329E-01
DAV:   2    -0.932414772626E+03   -0.96656E-05   -0.47862E-04  1056   0.356E-02    0.328E-01
DAV:   3    -0.932414749108E+03    0.23518E-04   -0.10101E-04  1032   0.243E-02
   1 F= -.93241475E+03 E0= -.93241063E+03  d E =-.823018E-02  mag=    33.0000

  free  energy   TOTEN  =      -932.41474911 eV
  energy  without entropy=     -932.40651893  energy(sigma->0) =     -932.41063402
```

It started from the perfect crystal's positions, with the bonds round one or two ions bent to hold the extra charge, slightly shaken. In 23 steps F fell by 0.21 eV, E0 ended at −932.4106 eV, and the largest force ended at 0.208 eV/Å. The cell's moment is 33.00 μB, against 32.00 without the defect. The relaxation and the second sampling of k took 202 min of wall time on 16 CPU cores.

Its atoms are Cl 1 to 72, Mn 73 to 80, Ni 81 to 89, Cu 90 to 97 and Zn 98 to 108. These are the relaxed atoms nearest to the defect, and any others that moved far, with the moments that VASP found in their spheres.

| Atom | From the defect (Å) | Offset x, y, z (Å) | Moved (Å) | Moment (μB) |
|---|---|---|---|---|
| Ni85 (the defect's) | 0.00 | 0.00 0.00 0.00 | 0.02 | 1.68 |
| Cl5 | 2.39 | 1.04 0.84 1.99 | 0.07 | 0.09 |
| Cl37 | 2.40 | −1.05 2.12 −0.36 | 0.08 | 0.09 |
| Cl14 | 2.42 | 1.02 −2.16 0.38 | 0.02 | 0.05 |
| Cl54 | 2.43 | −2.04 −0.63 1.15 | 0.07 | 0.09 |
| Cl4 | 2.43 | 2.04 0.63 −1.15 | 0.06 | 0.09 |
| Cl15 | 2.44 | −1.01 −0.89 −2.03 | 0.10 | 0.03 |
| Zn98 | 3.45 | −0.02 3.02 1.68 | 0.02 | 0.00 |
| Mn76 | 3.50 | 0.00 −3.09 −1.65 | 0.08 | 4.44 |
| Ni81 | 3.54 | 3.09 1.50 0.85 | 0.03 | 1.68 |
| Ni86 | 3.55 | −3.11 1.51 0.82 | 0.04 | 1.68 |
| Zn99 | 3.57 | 3.11 −1.53 −0.84 | 0.04 | 0.00 |
| Zn104 | 3.59 | −3.14 −1.54 −0.82 | 0.05 | 0.00 |
| Cl3 | 4.24 | 2.10 3.65 0.50 | 0.03 | 0.04 |

VASP's levels round the last filled one were these, in eV.

```
 spin component 1
 k-point     1 :       0.2300   -0.2300    0.5000
  band No.  band energies     occupation
    470       1.3212      1.00000
    471       1.3258      1.00000
    472       1.3412      1.00000
    473       1.3712      1.00000
    474       1.3836      0.99996
    475       1.4280      0.78666
    476       1.4505      0.21338
    477       3.0144      0.00000
    478       3.0206      0.00000
    479       3.0306      0.00000
    480       3.0380      0.00000
    481       3.1574      0.00000
 spin component 2
 k-point     1 :       0.2300   -0.2300    0.5000
  band No.  band energies     occupation
    437       1.0262      1.00000
    438       1.0379      1.00000
    439       1.0445      1.00000
    440       1.0750      1.00000
    441       1.1163      1.00000
    442       1.1411      1.00000
    443       4.1490      0.00000
    444       4.1668      0.00000
    445       4.1808      0.00000
    446       4.1849      0.00000
    447       4.2951      0.00000
    448       4.3227      0.00000
```

The mean potential at the atoms differs from the perfect cell's so that +0.009 eV is added to each, and the perfect cell's highest filled level, 1.504 eV, is taken away. The shares are from VASP's projections on the atoms.

| Spin | Band | Level (eV) | Filling | Atoms spanned | Largest shares |
|---|---|---|---|---|---|
| up | 475 | −0.07 | 0.79 | 15.5 | Mn73 17%, Mn80 11%, Mn76 7% |
| up | 476 | −0.05 | 0.21 | 18.6 | Mn76 15%, Mn77 10%, Cl15 5% |
| down | 442 | −0.35 | 1.00 | 31.9 | Cl67 6%, Cl71 6%, Cl26 6% |
| down | 443 | 2.65 | 0.00 | 1.7 | Ni82 77%, Ni87 5%, Ni85 5% |

The orbital that holds the hole, or part of it, spans 15.5 atoms and lies near the valence band's edge, so the hole has gone to the band. From this start the defect doesn't localise that carrier, so this isn't counted as a charge state of its own. The carrier is taken as free, which leaves out any weaker binding.

##### Charge 0, from Zn1

VASP printed this energy after each step of the relaxation, in eV, and then these last iterations.

```
   1 F= -.93092485E+03 E0= -.93092485E+03  d E =-.506221E-12  mag=    34.0000
   1 F= -.93095873E+03 E0= -.93095873E+03  d E =-.930959E+03  mag=    34.0000
   2 F= -.93096415E+03 E0= -.93096415E+03  d E =-.930964E+03  mag=    34.0000
   3 F= -.93096688E+03 E0= -.93096688E+03  d E =-.930967E+03  mag=    34.0000
   1 F= -.93096865E+03 E0= -.93096865E+03  d E =-.236097E-21  mag=    34.0000
   1 F= -.93095955E+03 E0= -.93095955E+03  d E =-.268652E-22  mag=    34.0000
   1 F= -.93096962E+03 E0= -.93096962E+03  d E =-.914011E-24  mag=    34.0000

       N       E                     dE             d eps       ncg     rms          rms(c)
...
DAV:  15    -0.930971558641E+03   -0.27277E-02   -0.28443E-02  2192   0.421E-01    0.549E-01
DAV:  16    -0.930970742446E+03    0.81619E-03   -0.14974E-03  2056   0.299E-01    0.449E-01
DAV:  17    -0.930969449558E+03    0.12929E-02   -0.41744E-03  2728   0.525E-01    0.363E-01
DAV:  18    -0.930969464923E+03   -0.15365E-04   -0.38543E-03  2904   0.355E-01    0.328E-01
DAV:  19    -0.930969580016E+03   -0.11509E-03   -0.29779E-03  2256   0.241E-01    0.263E-01
DAV:  20    -0.930969617148E+03   -0.37132E-04   -0.37049E-04  1096   0.677E-02
   1 F= -.93096962E+03 E0= -.93096962E+03  d E =-.914011E-24  mag=    34.0000

  free  energy   TOTEN  =      -930.96961715 eV
  energy  without entropy=     -930.96961715  energy(sigma->0) =     -930.96961715
```

At this charge every ion could keep its nominal one. It started from PET-OMat's structure, slightly shaken. In 7 steps F fell by 0.04 eV, E0 ended at −930.9696 eV, and the largest force ended at 0.037 eV/Å. The cell's moment is 34.00 μB, against 32.00 without the defect. The relaxation and the second sampling of k took 82 min of wall time on 16 CPU cores.

Its atoms are Cl 1 to 72, Mn 73 to 80, Ni 81 to 89, Cu 90 to 97 and Zn 98 to 108. These are the relaxed atoms nearest to the defect, and any others that moved far, with the moments that VASP found in their spheres.

| Atom | From the defect (Å) | Offset x, y, z (Å) | Moved (Å) | Moment (μB) |
|---|---|---|---|---|
| Ni85 (the defect's) | 0.00 | 0.00 0.00 0.00 | 0.02 | 1.68 |
| Cl24 | 2.38 | 0.92 0.90 2.00 | 0.04 | −0.02 |
| Cl10 | 2.39 | −0.93 2.18 −0.32 | 0.04 | −0.02 |
| Cl37 | 2.39 | −1.04 −0.83 −1.98 | 0.04 | 0.09 |
| Cl5 | 2.39 | 1.05 −2.12 0.35 | 0.04 | 0.09 |
| Cl56 | 2.44 | −2.06 −0.65 1.15 | 0.07 | 0.09 |
| Cl3 | 2.45 | 2.07 0.62 −1.16 | 0.06 | 0.09 |
| Cu90 | 3.44 | −0.02 3.02 1.65 | 0.02 | −0.63 |
| Zn99 | 3.46 | 0.00 −3.03 −1.67 | 0.01 | 0.00 |
| Ni86 | 3.54 | −3.09 −1.50 −0.84 | 0.02 | 1.68 |
| Ni81 | 3.55 | 3.10 −1.51 −0.83 | 0.02 | 1.68 |
| Zn108 | 3.55 | 3.09 1.53 0.85 | 0.00 | 0.00 |
| Zn102 | 3.58 | −3.12 1.54 0.84 | 0.02 | 0.00 |
| Cl54 | 4.24 | −2.08 −3.66 −0.50 | 0.01 | 0.04 |

VASP's levels round the last filled one were these, in eV.

```
 spin component 1
 k-point     1 :       0.2300   -0.2300    0.5000
  band No.  band energies     occupation
    471       1.4363      1.00000
    472       1.4436      1.00000
    473       1.4879      1.00000
    474       1.4977      1.00000
    475       1.5047      1.00000
    476       1.5269      1.00000
    477       2.9172      0.00000
    478       2.9258      0.00000
    479       2.9349      0.00000
    480       2.9473      0.00000
    481       3.0560      0.00000
    482       3.0610      0.00000
 spin component 2
 k-point     1 :       0.2300   -0.2300    0.5000
  band No.  band energies     occupation
    437       0.9412      1.00000
    438       0.9530      1.00000
    439       0.9682      1.00000
    440       0.9906      1.00000
    441       1.0470      1.00000
    442       1.0711      1.00000
    443       4.3093      0.00000
    444       4.3157      0.00000
    445       4.3216      0.00000
    446       4.3306      0.00000
    447       4.3466      0.00000
    448       4.3543      0.00000
```

The mean potential at the atoms differs from the perfect cell's so that −0.027 eV is added to each, and the perfect cell's highest filled level, 1.504 eV, is taken away. The shares are from VASP's projections on the atoms.

| Spin | Band | Level (eV) | Filling | Atoms spanned | Largest shares |
|---|---|---|---|---|---|
| up | 476 | 0.00 | 1.00 | 20.4 | Mn75 10%, Mn79 9%, Mn78 9% |
| up | 477 | 1.39 | 0.00 | 5.5 | Cu97 32%, Cu94 25%, Cu93 9% |
| down | 442 | −0.46 | 1.00 | 30.6 | Cl67 7%, Cl71 7%, Cl26 6% |
| down | 443 | 2.78 | 0.00 | 2.1 | Ni82 67%, Ni81 12%, Ni85 3% |

E_defect − E_perfect = −930.9696 − (−929.3027) = −1.667 eV.

With the second sampling of k the same atoms gave this.

```
   1 F= -.93095699E+03 E0= -.93095699E+03  d E =-.208099E-37  mag=    34.0001
```

There the difference is −930.9570 − (−929.2889) = −1.668 eV. The error bar is √(0.001² + 0.001²), which is rounded to 0.01 eV.

Against the pure elements, with E_F = 0, E_f = −1.667 + (−8.558) − (−10.284) = 0.06 ± 0.01 eV. It becomes 0.06 + (−3.79) − (−3.68) = −0.05 eV when Cl-rich and 0.06 + (−1.82) − (−1.71) = −0.05 eV when Cl-poor.

Another start ended at nearly the same energy, in 96 min of wall time on 16 CPU cores.

```
1 F= -.93096267E+03 E0= -.93096267E+03  d E =-.625838E-22  mag=    34.0000
```

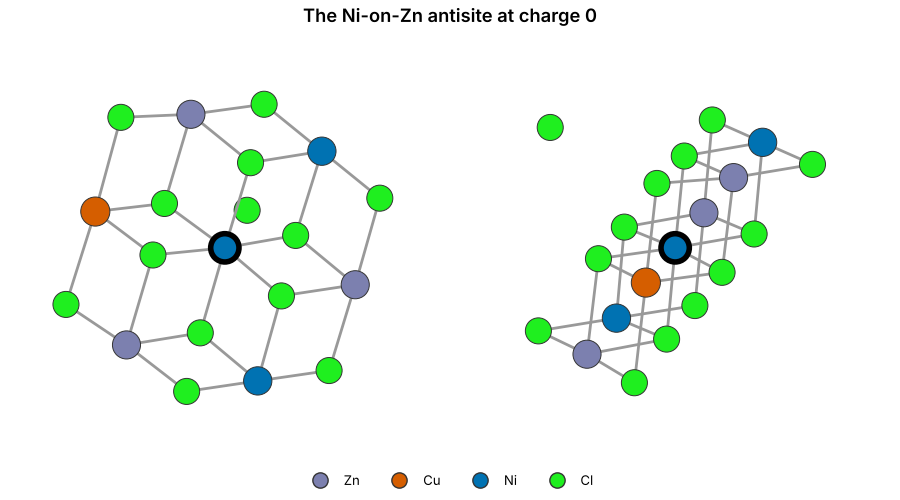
The relaxed atoms within 4.4 Å of the Ni-on-Zn antisite at charge 0, in two views. The defect's own atom has a thick black ring. No atom here has moved over 0.1 Å.

##### Charge −1

VASP printed this energy after each step of the relaxation, in eV, and then these last iterations.

```
   1 F= -.92726846E+03 E0= -.92726077E+03  d E =-.153805E-01  mag=    35.0000
   1 F= -.92791209E+03 E0= -.92790436E+03  d E =-.927912E+03  mag=    35.0000
   2 F= -.92578281E+03 E0= -.92577518E+03  d E =-.925783E+03  mag=    35.0000
   3 F= -.92090701E+03 E0= -.92089895E+03  d E =-.920907E+03  mag=    35.0000
   4 F= -.92669578E+03 E0= -.92668794E+03  d E =-.926696E+03  mag=    35.0000
   5 F= -.92664104E+03 E0= -.92663329E+03  d E =-.926641E+03  mag=    35.0000
   6 F= -.92676197E+03 E0= -.92675470E+03  d E =-.926762E+03  mag=    35.0000
   7 F= -.92651306E+03 E0= -.92650622E+03  d E =-.926513E+03  mag=    35.0000
   8 F= -.92705214E+03 E0= -.92704511E+03  d E =-.927052E+03  mag=    35.0000
   1 F= -.92705770E+03 E0= -.92705072E+03  d E =-.139620E-01  mag=    35.0000
   1 F= -.92712820E+03 E0= -.92712128E+03  d E =-.138545E-01  mag=    35.0001
   1 F= -.92765160E+03 E0= -.92764337E+03  d E =-.164581E-01  mag=    39.5767
   1 F= -.92783236E+03 E0= -.92782400E+03  d E =-.167309E-01  mag=    34.5367
   1 F= -.92788195E+03 E0= -.92787357E+03  d E =-.167634E-01  mag=    34.4725
   1 F= -.92789421E+03 E0= -.92788586E+03  d E =-.166886E-01  mag=    34.4117
   1 F= -.92795251E+03 E0= -.92794484E+03  d E =-.153292E-01  mag=    35.0000
   1 F= -.92795278E+03 E0= -.92794514E+03  d E =-.152757E-01  mag=    35.0000
   1 F= -.92795508E+03 E0= -.92794742E+03  d E =-.153047E-01  mag=    35.0000
   1 F= -.92794972E+03 E0= -.92794217E+03  d E =-.150944E-01  mag=    35.0000
   1 F= -.92795663E+03 E0= -.92794894E+03  d E =-.153843E-01  mag=    35.0000
   1 F= -.92795598E+03 E0= -.92794825E+03  d E =-.154694E-01  mag=    35.0000

       N       E                     dE             d eps       ncg     rms          rms(c)
...
DAV:  28    -0.927955985068E+03   -0.16846E-02   -0.35530E-03  1808   0.171E-01    0.649E-01
DAV:  29    -0.927955641205E+03    0.34386E-03   -0.30142E-03  1176   0.183E-01    0.517E-01
DAV:  30    -0.927956072441E+03   -0.43124E-03   -0.44388E-03  1144   0.218E-01    0.972E-01
DAV:  31    -0.927954971723E+03    0.11007E-02   -0.26315E-03  1104   0.175E-01    0.402E-01
DAV:  32    -0.927955815229E+03   -0.84351E-03   -0.45161E-04  1080   0.791E-02    0.288E-01
DAV:  33    -0.927955981123E+03   -0.16589E-03   -0.48154E-04  1048   0.672E-02
   1 F= -.92795598E+03 E0= -.92794825E+03  d E =-.154694E-01  mag=    35.0000

  free  energy   TOTEN  =      -927.95598112 eV
  energy  without entropy=     -927.94051168  energy(sigma->0) =     -927.94824640
```

It started from the perfect crystal's positions, with the bonds round one or two ions bent to hold the extra charge, slightly shaken. In 21 steps F fell by 0.69 eV, E0 ended at −927.9483 eV, and the largest force ended at 0.038 eV/Å. The cell's moment is 35.00 μB, against 32.00 without the defect. The last 11 of those steps, a run of their own, and the second sampling of k took 281 min of wall time on 16 CPU cores.

Its atoms are Cl 1 to 72, Mn 73 to 80, Ni 81 to 89, Cu 90 to 97 and Zn 98 to 108. These are the relaxed atoms nearest to the defect, and any others that moved far, with the moments that VASP found in their spheres.

| Atom | From the defect (Å) | Offset x, y, z (Å) | Moved (Å) | Moment (μB) |
|---|---|---|---|---|
| Ni85 (the defect's) | 0.00 | 0.00 0.00 0.00 | 0.01 | 1.67 |
| Cl37 | 2.39 | −1.04 2.13 −0.34 | 0.07 | 0.09 |
| Cl5 | 2.40 | 1.05 0.84 1.99 | 0.07 | 0.09 |
| Cl14 | 2.41 | 1.03 −2.15 0.37 | 0.04 | 0.07 |
| Cl15 | 2.42 | −1.04 −0.83 −2.02 | 0.03 | 0.07 |
| Cl54 | 2.43 | −2.04 −0.62 1.16 | 0.05 | 0.09 |
| Cl4 | 2.43 | 2.05 0.65 −1.15 | 0.06 | 0.09 |
| Zn98 | 3.47 | 0.01 3.03 1.70 | 0.01 | 0.00 |
| Ni86 | 3.54 | −3.09 1.51 0.82 | 0.03 | 1.67 |
| Mn76 | 3.54 | −0.01 −3.10 −1.71 | 0.01 | 4.58 |
| Zn99 | 3.54 | 3.09 −1.53 −0.82 | 0.05 | 0.00 |
| Ni81 | 3.55 | 3.10 1.50 0.86 | 0.04 | 1.67 |
| Zn104 | 3.56 | −3.11 −1.53 −0.84 | 0.02 | 0.00 |
| Cl3 | 4.24 | 2.12 3.64 0.49 | 0.04 | 0.05 |

VASP's levels round the last filled one were these, in eV.

```
 spin component 1
 k-point     1 :       0.2300   -0.2300    0.5000
  band No.  band energies     occupation
    472       1.3953      1.00000
    473       1.4318      1.00000
    474       1.4581      1.00000
    475       1.4952      1.00000
    476       1.5354      1.00000
    477       3.1088      0.49131
    478       3.1158      0.30246
    479       3.1231      0.15058
    480       3.1310      0.05565
    481       3.2191      0.00000
    482       3.2315      0.00000
    483       3.2724      0.00000
 spin component 2
 k-point     1 :       0.2300   -0.2300    0.5000
  band No.  band energies     occupation
    437       1.2090      1.00000
    438       1.2271      1.00000
    439       1.2380      1.00000
    440       1.2827      1.00000
    441       1.3055      1.00000
    442       1.3269      1.00000
    443       4.1675      0.00000
    444       4.1767      0.00000
    445       4.1792      0.00000
    446       4.1865      0.00000
    447       4.2666      0.00000
    448       4.3009      0.00000
```

The mean potential at the atoms differs from the perfect cell's so that −0.072 eV is added to each, and the perfect cell's highest filled level, 1.504 eV, is taken away. The shares are from VASP's projections on the atoms.

| Spin | Band | Level (eV) | Filling | Atoms spanned | Largest shares |
|---|---|---|---|---|---|
| up | 477 | 1.53 | 0.49 | 7 | Cu90 23%, Cu97 20%, Cu93 16% |
| up | 478 | 1.54 | 0.30 | 7 | Cu97 23%, Cu90 20%, Cu94 16% |
| down | 442 | −0.25 | 1.00 | 10.5 | Cu90 20%, Cl27 14%, Cl62 13% |
| down | 443 | 2.59 | 0.00 | 3.1 | Ni87 44%, Ni82 34%, Ni85 8% |

The orbital that holds the electron, or part of it, spans 7 atoms and lies near the conduction band's edge, so the electron has gone to the band. From this start the defect doesn't localise that carrier, so this isn't counted as a charge state of its own. The carrier is taken as free, which leaves out any weaker binding.

##### Its transition levels

Only charge 0 counts as a state of its own, so no level is found.

#### The Ni-on-Cu antisite, on site Cu2

##### Charge +1

VASP printed this energy after each step of the relaxation, in eV, and then these last iterations.

```
   1 F= -.93274633E+03 E0= -.93274155E+03  d E =-.957602E-02  mag=    32.1172
   1 F= -.93297463E+03 E0= -.93297058E+03  d E =-.932975E+03  mag=    32.0011
   2 F= -.93304659E+03 E0= -.93304265E+03  d E =-.933047E+03  mag=    32.0000
   3 F= -.93306106E+03 E0= -.93305709E+03  d E =-.933061E+03  mag=    31.9999
   4 F= -.93306708E+03 E0= -.93306315E+03  d E =-.933067E+03  mag=    31.9999
   5 F= -.93287749E+03 E0= -.93287376E+03  d E =-.932877E+03  mag=    31.9998
   6 F= -.93306886E+03 E0= -.93306486E+03  d E =-.933069E+03  mag=    32.0000
   7 F= -.93307132E+03 E0= -.93306730E+03  d E =-.933071E+03  mag=    32.0000
   8 F= -.93298078E+03 E0= -.93297647E+03  d E =-.932981E+03  mag=    32.0000
   9 F= -.93307167E+03 E0= -.93306755E+03  d E =-.933072E+03  mag=    32.0000
  10 F= -.93307279E+03 E0= -.93306868E+03  d E =-.933073E+03  mag=    32.0000
  11 F= -.93307059E+03 E0= -.93306648E+03  d E =-.933071E+03  mag=    32.0000
  12 F= -.93307280E+03 E0= -.93306868E+03  d E =-.933073E+03  mag=    32.0000
   1 F= -.93306583E+03 E0= -.93306167E+03  d E =-.831420E-02  mag=    32.0000

       N       E                     dE             d eps       ncg     rms          rms(c)
...
DAV:  11    -0.933067563944E+03    0.87935E-03   -0.10201E-02  2152   0.272E-01    0.400E-01
DAV:  12    -0.933067129507E+03    0.43444E-03   -0.21116E-03  1952   0.154E-01    0.224E-01
DAV:  13    -0.933066690859E+03    0.43865E-03   -0.51832E-04  1288   0.116E-01    0.153E-01
DAV:  14    -0.933066025823E+03    0.66504E-03   -0.45783E-04  1296   0.201E-01    0.726E-02
DAV:  15    -0.933065701944E+03    0.32388E-03   -0.24825E-03  2072   0.218E-01    0.948E-02
DAV:  16    -0.933065826790E+03   -0.12485E-03   -0.21148E-03  1872   0.100E-01
   1 F= -.93306583E+03 E0= -.93306167E+03  d E =-.831420E-02  mag=    32.0000

  free  energy   TOTEN  =      -933.06582679 eV
  energy  without entropy=     -933.05751259  energy(sigma->0) =     -933.06166969
```

It started from the perfect crystal's positions, with the bonds round one or two ions bent to hold the extra charge, slightly shaken. In 14 steps F fell by 0.32 eV, E0 ended at −933.0617 eV, and the largest force ended at 0.168 eV/Å. The cell's moment is 32.00 μB, against 32.00 without the defect. The relaxation and the second sampling of k took 73 min of wall time on 16 CPU cores.

Its atoms are Cl 1 to 72, Mn 73 to 80, Ni 81 to 89, Cu 90 to 96 and Zn 97 to 108. These are the relaxed atoms nearest to the defect, and any others that moved far, with the moments that VASP found in their spheres.

| Atom | From the defect (Å) | Offset x, y, z (Å) | Moved (Å) | Moment (μB) |
|---|---|---|---|---|
| Ni85 (the defect's) | 0.00 | 0.00 0.00 0.00 | 0.04 | −1.67 |
| Cl30 | 2.37 | 0.78 0.84 2.07 | 0.07 | −0.13 |
| Cl7 | 2.37 | −0.83 −0.79 −2.07 | 0.09 | −0.05 |
| Cl34 | 2.37 | −0.82 2.19 −0.37 | 0.08 | −0.13 |
| Cl29 | 2.38 | 0.85 −2.18 0.46 | 0.05 | −0.05 |
| Cl27 | 2.46 | 2.13 0.60 −1.08 | 0.20 | −0.19 |
| Cl26 | 2.48 | −2.14 −0.61 1.09 | 0.24 | −0.19 |
| Cu92 | 3.37 | −0.02 2.95 1.63 | 0.05 | −0.63 |
| Zn102 | 3.38 | 0.00 −2.97 −1.60 | 0.01 | 0.00 |
| Cu93 | 3.49 | −3.06 −1.44 −0.89 | 0.13 | −0.64 |
| Cu90 | 3.49 | 3.06 −1.53 −0.72 | 0.10 | −0.64 |
| Cu91 | 3.50 | 3.07 1.45 0.88 | 0.05 | −0.63 |
| Cu95 | 3.52 | −3.09 1.50 0.79 | 0.10 | −0.63 |
| Cl62 | 4.14 | 3.89 −0.68 1.23 | 0.02 | −0.16 |

On the way, 1 of the magnetic ions' moments turned over, so this energy also has that change of spin order in it.

VASP's levels round the last filled one were these, in eV.

```
 spin component 1
 k-point     1 :       0.2300   -0.2300    0.5000
  band No.  band energies     occupation
    470       1.2940      1.00000
    471       1.3190      1.00000
    472       1.3358      1.00000
    473       1.3651      1.00000
    474       1.3720      1.00000
    475       1.4246      0.78277
    476       1.4467      0.21723
    477       2.9178      0.00000
    478       2.9266      0.00000
    479       2.9700      0.00000
    480       3.0609      0.00000
    481       3.0952      0.00000
 spin component 2
 k-point     1 :       0.2300   -0.2300    0.5000
  band No.  band energies     occupation
    438       0.9713      1.00000
    439       0.9935      1.00000
    440       1.0243      1.00000
    441       1.0426      1.00000
    442       1.1051      1.00000
    443       1.1873      1.00000
    444       3.1539      0.00000
    445       4.1444      0.00000
    446       4.1595      0.00000
    447       4.1664      0.00000
    448       4.1843      0.00000
    449       4.3680      0.00000
```

The mean potential at the atoms differs from the perfect cell's so that +0.028 eV is added to each, and the perfect cell's highest filled level, 1.504 eV, is taken away. The shares are from VASP's projections on the atoms.

| Spin | Band | Level (eV) | Filling | Atoms spanned | Largest shares |
|---|---|---|---|---|---|
| up | 475 | −0.05 | 0.78 | 13.7 | Mn80 18%, Mn73 13%, Mn77 6% |
| up | 476 | −0.03 | 0.22 | 18.1 | Mn77 14%, Mn76 13%, Mn80 5% |
| down | 443 | −0.29 | 1.00 | 8.4 | Ni85 20%, Cl30 15%, Cl34 14% |
| down | 444 | 1.68 | 0.00 | 2 | Cu94 70%, Cl66 7%, Cl43 7% |

The orbital that holds the hole, or part of it, spans 13.7 atoms and lies near the valence band's edge, so the hole has gone to the band. From this start the defect doesn't localise that carrier, so this isn't counted as a charge state of its own. The carrier is taken as free, which leaves out any weaker binding.

##### Charge 0, from Cu4

VASP printed this energy after each step of the relaxation, in eV, and then these last iterations.

```
   1 F= -.93158168E+03 E0= -.93158168E+03  d E =-.156219E-20  mag=    31.0000
   1 F= -.93164549E+03 E0= -.93164549E+03  d E =-.931645E+03  mag=    31.0000
   2 F= -.93165244E+03 E0= -.93165244E+03  d E =-.931652E+03  mag=    31.0000
   3 F= -.93165571E+03 E0= -.93165571E+03  d E =-.931656E+03  mag=    31.0000
   4 F= -.93165256E+03 E0= -.93165256E+03  d E =-.931653E+03  mag=    31.0000
   5 F= -.93165431E+03 E0= -.93165431E+03  d E =-.931654E+03  mag=    31.0000
   6 F= -.93164814E+03 E0= -.93164814E+03  d E =-.931648E+03  mag=    31.0000
   7 F= -.93165640E+03 E0= -.93165640E+03  d E =-.931656E+03  mag=    31.0000
   8 F= -.93165623E+03 E0= -.93165623E+03  d E =-.931656E+03  mag=    31.0000
   9 F= -.93165711E+03 E0= -.93165711E+03  d E =-.931657E+03  mag=    31.0000
  10 F= -.93165689E+03 E0= -.93165689E+03  d E =-.931657E+03  mag=    31.0000
  11 F= -.93165710E+03 E0= -.93165710E+03  d E =-.931657E+03  mag=    31.0000
  12 F= -.93165671E+03 E0= -.93165671E+03  d E =-.931657E+03  mag=    31.0000
   1 F= -.93165761E+03 E0= -.93165761E+03  d E =-.145105E-20  mag=    31.0000

       N       E                     dE             d eps       ncg     rms          rms(c)
...
DAV:   4    -0.931656441745E+03    0.18288E-01   -0.61772E-02  2752   0.705E-01    0.434E-01
DAV:   5    -0.931658392728E+03   -0.19510E-02   -0.34885E-02  2488   0.344E-01    0.430E-01
DAV:   6    -0.931658552099E+03   -0.15937E-03   -0.26143E-03  2192   0.119E-01    0.385E-01
DAV:   7    -0.931658213294E+03    0.33881E-03   -0.12364E-04  1080   0.131E-01    0.333E-01
DAV:   8    -0.931657644913E+03    0.56838E-03   -0.34469E-03  2768   0.386E-01    0.224E-01
DAV:   9    -0.931657609426E+03    0.35487E-04   -0.17653E-03  2008   0.102E-01
   1 F= -.93165761E+03 E0= -.93165761E+03  d E =-.145105E-20  mag=    31.0000

  free  energy   TOTEN  =      -931.65760943 eV
  energy  without entropy=     -931.65760943  energy(sigma->0) =     -931.65760943
```

At this charge every ion could keep its nominal one. It started from PET-OMat's structure, slightly shaken. In 14 steps F fell by 0.08 eV, E0 ended at −931.6576 eV, and the largest force ended at 0.076 eV/Å. The cell's moment is 31.00 μB, against 32.00 without the defect. The relaxation and the second sampling of k took 99 min of wall time on 16 CPU cores.

Its atoms are Cl 1 to 72, Mn 73 to 80, Ni 81 to 89, Cu 90 to 96 and Zn 97 to 108. These are the relaxed atoms nearest to the defect, and any others that moved far, with the moments that VASP found in their spheres.

| Atom | From the defect (Å) | Offset x, y, z (Å) | Moved (Å) | Moment (μB) |
|---|---|---|---|---|
| Ni85 (the defect's) | 0.00 | 0.00 0.00 0.00 | 0.01 | −1.67 |
| Cl34 | 2.35 | −0.80 −0.83 −2.05 | 0.05 | −0.13 |
| Cl30 | 2.36 | 0.81 −2.18 0.39 | 0.05 | −0.13 |
| Cl32 | 2.39 | 0.99 0.88 1.99 | 0.08 | −0.14 |
| Cl33 | 2.40 | −1.01 2.15 −0.34 | 0.07 | −0.14 |
| Cl31 | 2.46 | 2.10 0.60 −1.13 | 0.20 | −0.16 |
| Cl71 | 2.47 | −2.11 −0.63 1.11 | 0.21 | −0.16 |
| Cu91 | 3.36 | 0.01 −2.94 −1.63 | 0.01 | −0.63 |
| Ni84 | 3.43 | −0.01 3.01 1.65 | 0.03 | −1.67 |
| Cu95 | 3.50 | −3.06 −1.44 −0.87 | 0.10 | −0.63 |
| Cu92 | 3.50 | 3.06 −1.51 −0.76 | 0.07 | −0.63 |
| Ni83 | 3.51 | 3.08 1.46 0.86 | 0.07 | −1.67 |
| Ni88 | 3.52 | −3.09 1.52 0.77 | 0.07 | −1.67 |
| Cl35 | 4.17 | 3.93 −0.71 1.20 | 0.02 | −0.12 |

VASP's levels round the last filled one were these, in eV.

```
 spin component 1
 k-point     1 :       0.2300   -0.2300    0.5000
  band No.  band energies     occupation
    470       1.4277      1.00000
    471       1.4333      1.00000
    472       1.4786      1.00000
    473       1.4903      1.00000
    474       1.4965      1.00000
    475       1.5180      1.00000
    476       2.9027      0.00000
    477       2.9103      0.00000
    478       2.9201      0.00000
    479       2.9957      0.00000
    480       3.0025      0.00000
    481       3.0277      0.00000
 spin component 2
 k-point     1 :       0.2300   -0.2300    0.5000
  band No.  band energies     occupation
    439       0.9274      1.00000
    440       0.9347      1.00000
    441       0.9466      1.00000
    442       0.9803      1.00000
    443       0.9944      1.00000
    444       1.0772      1.00000
    445       4.2994      0.00000
    446       4.3017      0.00000
    447       4.3200      0.00000
    448       4.3252      0.00000
    449       4.3318      0.00000
    450       4.3356      0.00000
```

The mean potential at the atoms differs from the perfect cell's so that −0.009 eV is added to each, and the perfect cell's highest filled level, 1.504 eV, is taken away. The shares are from VASP's projections on the atoms.

| Spin | Band | Level (eV) | Filling | Atoms spanned | Largest shares |
|---|---|---|---|---|---|
| up | 475 | 0.01 | 1.00 | 20 | Mn74 11%, Mn79 10%, Mn75 8% |
| up | 476 | 1.39 | 0.00 | 4.3 | Cu93 40%, Cu96 24%, Cl26 5% |
| down | 444 | −0.44 | 1.00 | 16.2 | Cl34 12%, Cl30 11%, Ni85 8% |
| down | 445 | 2.79 | 0.00 | 5 | Ni81 25%, Ni86 24%, Ni82 23% |

E_defect − E_perfect = −931.6576 − (−929.3027) = −2.355 eV.

With the second sampling of k the same atoms gave this.

```
   1 F= -.93164411E+03 E0= -.93164411E+03  d E =-.365066E-36  mag=    30.9996
```

There the difference is −931.6441 − (−929.2889) = −2.355 eV. The error bar is √(0.000² + 0.006²), which is rounded to 0.01 eV.

Against the pure elements, with E_F = 0, E_f = −2.355 + (−9.420) − (−10.284) = −1.49 ± 0.01 eV. It becomes −1.49 + (−2.20) − (−3.68) = −0.01 eV when Cl-rich and −1.49 + (−0.23) − (−1.71) = −0.01 eV when Cl-poor.

##### Charge 0, another start

VASP printed this energy after each step of the relaxation, in eV, and then these last iterations.

```
   1 F= -.93041673E+03 E0= -.93041673E+03  d E =-.367133E-18  mag=    31.0000
   1 F= -.93129956E+03 E0= -.93129956E+03  d E =-.931300E+03  mag=    31.0000
   2 F= -.93152777E+03 E0= -.93152777E+03  d E =-.931528E+03  mag=    31.0000
   3 F= -.93155647E+03 E0= -.93155647E+03  d E =-.931556E+03  mag=    31.0000
   4 F= -.93156756E+03 E0= -.93156756E+03  d E =-.931568E+03  mag=    31.0000
   5 F= -.93157106E+03 E0= -.93157106E+03  d E =-.931571E+03  mag=    31.0000
   6 F= -.93157192E+03 E0= -.93157192E+03  d E =-.931572E+03  mag=    31.0000
   7 F= -.93157134E+03 E0= -.93157134E+03  d E =-.931571E+03  mag=    31.0000
   8 F= -.93157105E+03 E0= -.93157105E+03  d E =-.931571E+03  mag=    31.0000
   9 F= -.93156989E+03 E0= -.93156989E+03  d E =-.931570E+03  mag=    31.0000
  10 F= -.93157286E+03 E0= -.93157286E+03  d E =-.931573E+03  mag=    31.0000
  11 F= -.93157247E+03 E0= -.93157247E+03  d E =-.931572E+03  mag=    31.0000
  12 F= -.93157448E+03 E0= -.93157448E+03  d E =-.931574E+03  mag=    31.0000
   1 F= -.93157433E+03 E0= -.93157433E+03  d E =-.460970E-20  mag=    31.0000

       N       E                     dE             d eps       ncg     rms          rms(c)
...
DAV:   6    -0.931578168129E+03   -0.68640E-03   -0.99814E-03  2464   0.229E-01    0.786E-01
DAV:   7    -0.931576710150E+03    0.14580E-02   -0.52450E-04  1248   0.258E-01    0.664E-01
DAV:   8    -0.931574807857E+03    0.19023E-02   -0.14146E-02  3232   0.667E-01    0.440E-01
DAV:   9    -0.931574704242E+03    0.10362E-03   -0.48747E-03  2128   0.165E-01    0.328E-01
DAV:  10    -0.931574451311E+03    0.25293E-03   -0.15400E-03  1976   0.131E-01    0.240E-01
DAV:  11    -0.931574334036E+03    0.11728E-03   -0.24225E-04  1072   0.680E-02
   1 F= -.93157433E+03 E0= -.93157433E+03  d E =-.460970E-20  mag=    31.0000

  free  energy   TOTEN  =      -931.57433404 eV
  energy  without entropy=     -931.57433404  energy(sigma->0) =     -931.57433404
```

At this charge every ion could keep its nominal one. It started from PET-MAD's structure, slightly shaken. In 14 steps F fell by 1.16 eV, E0 ended at −931.5743 eV, and the largest force ended at 0.078 eV/Å. The cell's moment is 31.00 μB, against 32.00 without the defect. The relaxation and the second sampling of k took 93 min of wall time on 16 CPU cores.

Its atoms are Cl 1 to 72, Mn 73 to 80, Ni 81 to 89, Cu 90 to 96 and Zn 97 to 108. These are the relaxed atoms nearest to the defect, and any others that moved far, with the moments that VASP found in their spheres.

| Atom | From the defect (Å) | Offset x, y, z (Å) | Moved (Å) | Moment (μB) |
|---|---|---|---|---|
| Ni85 (the defect's) | 0.00 | 0.00 0.00 0.00 | 0.04 | 1.68 |
| Cl30 | 2.36 | 0.78 0.84 2.07 | 0.05 | −0.04 |
| Cl7 | 2.36 | −0.84 −0.79 −2.06 | 0.08 | 0.04 |
| Cl34 | 2.37 | −0.83 2.19 −0.37 | 0.07 | −0.04 |
| Cl29 | 2.37 | 0.85 −2.17 0.45 | 0.06 | 0.04 |
| Cl27 | 2.47 | 2.13 0.60 −1.09 | 0.19 | −0.10 |
| Cl26 | 2.49 | −2.14 −0.61 1.10 | 0.23 | −0.10 |
| Cu92 | 3.37 | −0.03 2.95 1.63 | 0.03 | −0.63 |
| Zn102 | 3.38 | −0.01 −2.97 −1.60 | 0.01 | 0.00 |
| Cu91 | 3.49 | 3.05 1.45 0.88 | 0.05 | −0.63 |
| Cu90 | 3.50 | 3.07 −1.52 −0.74 | 0.08 | −0.64 |
| Cu93 | 3.50 | −3.07 −1.44 −0.87 | 0.10 | −0.64 |
| Cu95 | 3.53 | −3.10 1.50 0.78 | 0.09 | −0.63 |
| Cl62 | 4.13 | 3.89 −0.68 1.22 | 0.01 | −0.16 |

On the way, 2 of the magnetic ions' moments turned over, so this energy also has that change of spin order in it.

VASP's levels round the last filled one were these, in eV.

```
 spin component 1
 k-point     1 :       0.2300   -0.2300    0.5000
  band No.  band energies     occupation
    470       1.4221      1.00000
    471       1.4306      1.00000
    472       1.4798      1.00000
    473       1.4883      1.00000
    474       1.4966      1.00000
    475       1.5123      1.00000
    476       2.8244      0.00000
    477       2.8370      0.00000
    478       2.8973      0.00000
    479       2.9777      0.00000
    480       3.0022      0.00000
    481       3.0180      0.00000
 spin component 2
 k-point     1 :       0.2300   -0.2300    0.5000
  band No.  band energies     occupation
    439       0.9056      1.00000
    440       0.9322      1.00000
    441       0.9427      1.00000
    442       0.9810      1.00000
    443       1.0119      1.00000
    444       1.0349      1.00000
    445       4.3013      0.00000
    446       4.3085      0.00000
    447       4.3174      0.00000
    448       4.3338      0.00000
    449       4.3663      0.00000
    450       4.3828      0.00000
```

The mean potential at the atoms differs from the perfect cell's so that −0.008 eV is added to each, and the perfect cell's highest filled level, 1.504 eV, is taken away. The shares are from VASP's projections on the atoms.

| Spin | Band | Level (eV) | Filling | Atoms spanned | Largest shares |
|---|---|---|---|---|---|
| up | 475 | 0.00 | 1.00 | 20 | Mn79 10%, Mn78 9%, Mn74 9% |
| up | 476 | 1.31 | 0.00 | 2.1 | Cu90 67%, Cl62 8%, Cl27 7% |
| down | 444 | −0.48 | 1.00 | 33.7 | Cl71 7%, Ni88 6%, Cl67 6% |
| down | 445 | 2.79 | 0.00 | 2.2 | Ni87 62%, Ni86 25%, Cl45 3% |

E_defect − E_perfect = −931.5743 − (−929.3027) = −2.272 eV.

With the second sampling of k the same atoms gave this.

```
   1 F= -.93156063E+03 E0= -.93156063E+03  d E =-.185586E-29  mag=    30.9997
```

There the difference is −931.5606 − (−929.2889) = −2.272 eV. The error bar is √(0.000² + 0.004²), which is rounded to 0.01 eV.

Against the pure elements, with E_F = 0, E_f = −2.272 + (−9.420) − (−10.284) = −1.41 ± 0.01 eV. It becomes −1.41 + (−2.20) − (−3.68) = 0.07 eV when Cl-rich and −1.41 + (−0.23) − (−1.71) = 0.07 eV when Cl-poor. The first start shown for this charge has a formation energy lower by 0.083 eV, and that one counts.

##### Charge −1

VASP printed this energy after each step of the relaxation, in eV, and then these last iterations.

```
   1 F= -.92806006E+03 E0= -.92805220E+03  d E =-.157190E-01  mag=    33.9968
   1 F= -.92853106E+03 E0= -.92852254E+03  d E =-.928531E+03  mag=    37.1520
   2 F= -.92859594E+03 E0= -.92858722E+03  d E =-.928596E+03  mag=    37.1811
   3 F= -.92861499E+03 E0= -.92860632E+03  d E =-.928615E+03  mag=    37.2003
   4 F= -.92862122E+03 E0= -.92861247E+03  d E =-.928621E+03  mag=    37.2259
   5 F= -.92862302E+03 E0= -.92861431E+03  d E =-.928623E+03  mag=    37.2339
   6 F= -.92862324E+03 E0= -.92861457E+03  d E =-.928623E+03  mag=    37.2401
   1 F= -.92862450E+03 E0= -.92861579E+03  d E =-.174218E-01  mag=    37.2377

       N       E                     dE             d eps       ncg     rms          rms(c)
...
DAV:  28    -0.928624739701E+03   -0.15742E-02   -0.11222E-03  1312   0.109E-01    0.589E-01
DAV:  29    -0.928624262872E+03    0.47683E-03   -0.49513E-04  1096   0.669E-02    0.202E-01
DAV:  30    -0.928624639423E+03   -0.37655E-03   -0.32050E-04  1024   0.676E-02    0.533E-01
DAV:  31    -0.928624285087E+03    0.35434E-03   -0.15866E-04  1024   0.784E-02    0.223E-01
DAV:  32    -0.928624591339E+03   -0.30625E-03   -0.76073E-05  1024   0.462E-02    0.372E-01
DAV:  33    -0.928624500219E+03    0.91120E-04   -0.14914E-04  1032   0.694E-02
   1 F= -.92862450E+03 E0= -.92861579E+03  d E =-.174218E-01  mag=    37.2377

  free  energy   TOTEN  =      -928.62450022 eV
  energy  without entropy=     -928.60707841  energy(sigma->0) =     -928.61578931
```

It has 1 electron more than the nominal charges would give. It started from the perfect crystal's positions, with the bonds round one or two ions bent to hold the extra charge, slightly shaken. In 8 steps F fell by 0.56 eV, E0 ended at −928.6158 eV, and the largest force ended at 0.021 eV/Å. The cell's moment is 37.24 μB, against 32.00 without the defect. The relaxation and the second sampling of k took 168 min of wall time on 16 CPU cores.

Its atoms are Cl 1 to 72, Mn 73 to 80, Ni 81 to 89, Cu 90 to 96 and Zn 97 to 108. These are the relaxed atoms nearest to the defect, and any others that moved far, with the moments that VASP found in their spheres.

| Atom | From the defect (Å) | Offset x, y, z (Å) | Moved (Å) | Moment (μB) |
|---|---|---|---|---|
| Ni85 (the defect's) | 0.00 | 0.00 0.00 0.00 | 0.04 | −1.68 |
| Cl30 | 2.37 | 0.79 0.83 2.07 | 0.06 | 0.03 |
| Cl34 | 2.37 | −0.84 2.19 −0.38 | 0.08 | 0.03 |
| Cl7 | 2.38 | −0.85 −0.80 −2.07 | 0.09 | −0.04 |
| Cl29 | 2.38 | 0.87 −2.17 0.44 | 0.06 | −0.04 |
| Cl27 | 2.45 | 2.10 0.63 −1.09 | 0.21 | −0.16 |
| Cl26 | 2.47 | −2.12 −0.60 1.11 | 0.25 | −0.16 |
| Cu92 | 3.36 | −0.02 2.94 1.63 | 0.03 | 0.57 |
| Zn102 | 3.37 | 0.00 −2.96 −1.60 | 0.01 | 0.00 |
| Cu91 | 3.50 | 3.07 1.45 0.87 | 0.03 | −0.63 |
| Cu93 | 3.51 | −3.08 −1.45 −0.87 | 0.10 | −0.47 |
| Cu90 | 3.53 | 3.09 −1.51 −0.77 | 0.04 | −0.47 |
| Cu95 | 3.54 | −3.10 1.50 0.79 | 0.09 | −0.63 |
| Cl62 | 4.15 | 3.91 −0.66 1.23 | 0.03 | −0.14 |
| Cu96 | 7.03 | 6.19 2.91 1.63 | 0.01 | 0.50 |

On the way, 3 of the magnetic ions' moments turned over, so this energy also has that change of spin order in it.

VASP's levels round the last filled one were these, in eV.

```
 spin component 1
 k-point     1 :       0.2300   -0.2300    0.5000
  band No.  band energies     occupation
    474       1.3773      1.00000
    475       1.3916      1.00000
    476       1.4011      1.00000
    477       1.4992      1.00000
    478       1.5276      1.00000
    479       3.0595      0.31775
    480       3.0600      0.30457
    481       3.1844      0.00000
    482       3.1931      0.00000
    483       4.3173      0.00000
    484       4.3301      0.00000
    485       4.3986      0.00000
 spin component 2
 k-point     1 :       0.2300   -0.2300    0.5000
  band No.  band energies     occupation
    436       1.2243      1.00000
    437       1.2563      1.00000
    438       1.2806      1.00000
    439       1.3055      1.00000
    440       1.3402      1.00000
    441       1.4159      1.00000
    442       3.0622      0.25294
    443       3.0691      0.12473
    444       3.2160      0.00000
    445       4.1660      0.00000
    446       4.1729      0.00000
    447       4.1794      0.00000
```

The mean potential at the atoms differs from the perfect cell's so that −0.052 eV is added to each, and the perfect cell's highest filled level, 1.504 eV, is taken away. The shares are from VASP's projections on the atoms.

| Spin | Band | Level (eV) | Filling | Atoms spanned | Largest shares |
|---|---|---|---|---|---|
| up | 479 | 1.50 | 0.32 | 3.4 | Cu90 48%, Cu93 23%, Cl62 5% |
| up | 480 | 1.50 | 0.30 | 3.3 | Cu93 48%, Cu90 24%, Cl63 5% |
| down | 441 | −0.14 | 1.00 | 5.4 | Cu96 37%, Cl67 15%, Cl35 14% |
| down | 442 | 1.51 | 0.25 | 1.8 | Cu96 73%, Cl70 7%, Cl66 7% |

The extra carrier sits on Cu96, 7.0 Å away, so this state is a polaron at a distance from the defect, and a nearer ion might bind it more strongly.

Some of these orbitals are only partly filled, so a further distortion or another spin state could lower the energy.

VASP's potentials at the atoms were these, in eV.

```
       1 -96.2152       2 -96.2001       3 -96.0864       4 -96.2246       5 -96.2045
       6 -96.1990       7 -95.6222       8 -96.2247       9 -96.2289      10 -95.9981
      11 -96.2179      12 -96.2101      13 -96.1998      14 -96.1915      15 -96.1830
      16 -96.2147      17 -96.1806      18 -96.2144      19 -96.2125      20 -96.0685
      21 -96.1769      22 -96.1811      23 -96.2255      24 -95.9908      25 -96.2235
      26 -96.0772      27 -96.0634      28 -96.1851      29 -95.6165      30 -95.6739
      31 -95.8347      32 -96.1830      33 -96.1660      34 -95.6846      35 -95.8161
      36 -96.2005      37 -96.1956      38 -96.1946      39 -96.0787      40 -96.2219
      41 -96.1936      42 -96.2029      43 -95.8161      44 -96.2317      45 -96.2343
      46 -95.9806      47 -96.2280      48 -96.2162      49 -96.1922      50 -96.1881
      51 -96.1939      52 -96.2221      53 -96.1765      54 -96.2071      55 -96.2154
      56 -96.0493      57 -96.1768      58 -96.1812      59 -96.2232      60 -96.0218
      61 -96.2274      62 -95.8030      63 -95.7910      64 -96.1889      65 -95.7980
      66 -95.8183      67 -95.8046      68 -96.1171      69 -96.1003      70 -95.8281
      71 -95.8386      72 -96.1921      73 -77.0750      74 -77.0791      75 -77.0796
      76 -77.0648      77 -77.0681      78 -77.0845      79 -77.0751      80 -77.0679
      81 -95.1819      82 -95.3127      83 -94.9542      84 -95.1350      85 -94.7329
      86 -95.1636      87 -95.3204      88 -94.9502      89 -95.1192      90 -73.1973
      91 -74.2857      92 -73.9283      93 -73.2644      94 -74.3055      95 -74.2833
      96 -73.4238      97 -41.5931      98 -41.7849      99 -41.7588     100 -41.7470
     101 -41.7816     102 -41.4168     103 -41.6004     104 -41.7785     105 -41.7635
     106 -41.7448     107 -41.7830     108 -41.4665
```

The point-charge model gives +0.217 eV for the images. Beyond 6.23 Å the 53 far atoms' potentials differ from the model's by −0.042 V, with a scatter of 0.173 V. So E_corr = 0.217 − (−1)(−0.042) = +0.175 eV.

E_defect − E_perfect = −928.6158 − (−929.3027) = 0.687 eV.

With the second sampling of k the same atoms gave this.

```
   1 F= -.92860041E+03 E0= -.92859148E+03  d E =-.178494E-01  mag=    37.0000
```

There the difference is −928.5915 − (−929.2889) = 0.697 eV. The error bar is √(0.010² + 0.173² + 0.000²), which is rounded to 0.18 eV.

Against the pure elements, with E_F = 0, E_f = 0.687 + (0.175) + (−9.420) − (−10.284) + (−1)(1.508) = 0.22 ± 0.18 eV. It becomes 0.22 + (−2.20) − (−3.68) = 1.69 eV when Cl-rich and 0.22 + (−0.23) − (−1.71) = 1.69 eV when Cl-poor.

##### Its transition levels

Of these states, that at 0 is lowest for every Fermi level in the gap.

#### The Cl vacancy, on site Cl30

##### Charge +1

VASP printed this energy after each step of the relaxation, in eV, and then these last iterations.

```
   1 F= -.92326057E+03 E0= -.92325963E+03  d E =-.187881E-02  mag=    32.0000
   1 F= -.92391805E+03 E0= -.92391805E+03  d E =-.923918E+03  mag=    32.0000
   2 F= -.92405237E+03 E0= -.92405237E+03  d E =-.924052E+03  mag=    32.0000
   3 F= -.92409721E+03 E0= -.92409721E+03  d E =-.924097E+03  mag=    32.0000
   4 F= -.92412861E+03 E0= -.92412861E+03  d E =-.924129E+03  mag=    32.0000
   5 F= -.92413466E+03 E0= -.92413466E+03  d E =-.924135E+03  mag=    32.0000
   6 F= -.92413836E+03 E0= -.92413836E+03  d E =-.924138E+03  mag=    32.0000
   7 F= -.92411733E+03 E0= -.92411733E+03  d E =-.924117E+03  mag=    32.0000
   8 F= -.92413990E+03 E0= -.92413990E+03  d E =-.924140E+03  mag=    32.0000
   9 F= -.92414107E+03 E0= -.92414107E+03  d E =-.924141E+03  mag=    32.0000
  10 F= -.92413741E+03 E0= -.92413741E+03  d E =-.924137E+03  mag=    32.0000
  11 F= -.92414152E+03 E0= -.92414152E+03  d E =-.924142E+03  mag=    32.0000
  12 F= -.92413978E+03 E0= -.92413978E+03  d E =-.924140E+03  mag=    32.0000
  13 F= -.92414257E+03 E0= -.92414257E+03  d E =-.924143E+03  mag=    32.0000
   1 F= -.92414353E+03 E0= -.92414353E+03  d E =-.120994E-22  mag=    32.0000

       N       E                     dE             d eps       ncg     rms          rms(c)
...
DAV:   4    -0.924142665525E+03    0.21743E-01   -0.93565E-02  2680   0.781E-01    0.519E-01
DAV:   5    -0.924145121533E+03   -0.24560E-02   -0.43498E-02  2656   0.404E-01    0.567E-01
DAV:   6    -0.924145193689E+03   -0.72156E-04   -0.32173E-03  2328   0.146E-01    0.436E-01
DAV:   7    -0.924144215098E+03    0.97859E-03   -0.33002E-04  1180   0.252E-01    0.298E-01
DAV:   8    -0.924143600173E+03    0.61493E-03   -0.52803E-03  2808   0.363E-01    0.174E-01
DAV:   9    -0.924143528364E+03    0.71809E-04   -0.19269E-03  1992   0.114E-01
   1 F= -.92414353E+03 E0= -.92414353E+03  d E =-.120994E-22  mag=    32.0000

  free  energy   TOTEN  =      -924.14352836 eV
  energy  without entropy=     -924.14352836  energy(sigma->0) =     -924.14352836
```

At this charge every ion could keep its nominal one. It started from the perfect crystal's positions, slightly shaken. In 15 steps F fell by 0.88 eV, E0 ended at −924.1435 eV, and the largest force ended at 0.043 eV/Å. The cell's moment is 32.00 μB, against 32.00 without the defect. The relaxation and the second sampling of k took 86 min of wall time on 16 CPU cores.

Its atoms are Cl 1 to 71, Mn 72 to 79, Ni 80 to 87, Cu 88 to 95 and Zn 96 to 107. These are the relaxed atoms nearest to the defect, and any others that moved far, with the moments that VASP found in their spheres.

| Atom | From the defect (Å) | Offset x, y, z (Å) | Moved (Å) | Moment (μB) |
|---|---|---|---|---|
| Cu89 | 2.45 | −0.79 −0.85 −2.16 | 0.16 | −0.63 |
| Cu91 | 2.46 | −0.78 2.29 −0.46 | 0.18 | −0.62 |
| Cu90 | 2.75 | 2.41 0.64 −1.17 | 0.10 | −0.60 |
| Cl33 | 3.09 | −1.47 1.31 −2.38 | 0.13 | −0.14 |
| Cl70 | 3.22 | −2.76 1.52 0.66 | 0.36 | −0.18 |
| Cl29 | 3.25 | 0.04 −2.85 −1.57 | 0.07 | −0.09 |
| Cl26 | 3.25 | −2.81 −1.36 −0.93 | 0.34 | −0.20 |
| Cl31 | 3.32 | 0.14 2.94 1.52 | 0.05 | −0.16 |
| Cl30 | 3.32 | 1.31 2.66 −1.48 | 0.23 | −0.19 |
| Cl27 | 3.33 | 1.35 −0.20 −3.04 | 0.25 | −0.20 |
| Cl34 | 3.51 | 3.11 1.38 0.84 | 0.07 | −0.14 |
| Cl61 | 3.55 | 3.12 −1.49 −0.77 | 0.06 | −0.17 |
| Cl25 | 3.63 | −0.99 0.11 3.49 | 0.03 | 0.09 |
| Cl28 | 3.66 | 2.08 −1.56 2.57 | 0.03 | 0.04 |

VASP's levels round the last filled one were these, in eV.

```
 spin component 1
 k-point     1 :       0.2300   -0.2300    0.5000
  band No.  band energies     occupation
    467       1.4689      1.00000
    468       1.4785      1.00000
    469       1.5281      1.00000
    470       1.5341      1.00000
    471       1.5379      1.00000
    472       1.5722      1.00000
    473       2.1516      0.00000
    474       2.3392      0.00000
    475       2.4981      0.00000
    476       2.5747      0.00000
    477       2.6101      0.00000
    478       2.6456      0.00000
 spin component 2
 k-point     1 :       0.2300   -0.2300    0.5000
  band No.  band energies     occupation
    435       0.6519      1.00000
    436       0.6846      1.00000
    437       0.6972      1.00000
    438       0.7205      1.00000
    439       0.7526      1.00000
    440       0.7984      1.00000
    441       4.3351      0.00000
    442       4.3389      0.00000
    443       4.3761      0.00000
    444       4.3794      0.00000
    445       4.3893      0.00000
    446       4.3932      0.00000
```

The mean potential at the atoms differs from the perfect cell's so that +0.093 eV is added to each, and the perfect cell's highest filled level, 1.504 eV, is taken away. The shares are from VASP's projections on the atoms.

| Spin | Band | Level (eV) | Filling | Atoms spanned | Largest shares |
|---|---|---|---|---|---|
| up | 469 | 0.12 | 1.00 | 11.4 | Mn75 21%, Mn76 14%, Cl12 7% |
| up | 470 | 0.12 | 1.00 | 18.2 | Mn74 12%, Mn79 9%, Mn77 8% |
| up | 471 | 0.13 | 1.00 | 16.4 | Mn79 17%, Mn72 9%, Cl47 7% |
| up | 472 | 0.16 | 1.00 | 17.6 | Mn78 12%, Mn74 11%, Mn73 9% |
| up | 473 | 0.74 | 0.00 | 3.6 | Cu91 45%, Cu89 24%, Cl33 5% |
| up | 474 | 0.93 | 0.00 | 5.1 | Cu89 38%, Cu91 18%, Cu90 11% |
| up | 475 | 1.09 | 0.00 | 3.6 | Cu90 50%, Cl61 7%, Cl27 7% |
| up | 476 | 1.16 | 0.00 | 3.7 | Cu92 41%, Cu94 29%, Cl62 7% |
| up | 477 | 1.20 | 0.00 | 2.6 | Cu88 60%, Cl61 7%, Cl24 7% |
| up | 478 | 1.23 | 0.00 | 6 | Cu95 32%, Cu94 21%, Cu92 11% |
| down | 440 | −0.61 | 1.00 | 17.8 | Cl64 9%, Cl42 9%, Cl65 9% |
| down | 441 | 2.92 | 0.00 | 1.6 | Ni80 79%, Ni81 7%, Cl5 4% |

VASP's potentials at the atoms were these, in eV.

```
       1 -96.1808       2 -96.1352       3 -96.1509       4 -96.1170       5 -96.1731
       6 -96.0646       7 -95.8409       8 -96.0082       9 -96.0418      10 -96.3738
      11 -96.0211      12 -95.9887      13 -96.0031      14 -96.0409      15 -96.0501
      16 -96.0002      17 -95.9827      18 -96.0960      19 -96.1762      20 -96.1225
      21 -96.0701      22 -96.2580      23 -96.1823      24 -96.3247      25 -96.0513
      26 -96.8455      27 -97.0321      28 -96.0497      29 -96.2927      30 -97.0176
      31 -96.7039      32 -96.1429      33 -96.8089      34 -96.3262      35 -96.2897
      36 -96.1571      37 -96.0894      38 -96.1303      39 -96.0958      40 -96.1655
      41 -96.0541      42 -96.1368      43 -96.0115      44 -96.0432      45 -96.2443
      46 -96.0273      47 -95.9956      48 -95.9911      49 -96.0190      50 -96.0383
      51 -96.0183      52 -95.9913      53 -96.0862      54 -96.1839      55 -96.1920
      56 -96.1418      57 -96.2510      58 -96.1752      59 -96.3846      60 -96.0476
      61 -96.5042      62 -96.4374      63 -96.0684      64 -96.1287      65 -96.4459
      66 -96.2513      67 -96.5284      68 -96.5545      69 -96.5342      70 -96.7932
      71 -96.2786      72 -76.9346      73 -76.8953      74 -76.8687      75 -76.8793
      76 -76.9129      77 -76.9057      78 -76.8596      79 -76.8699      80 -95.1409
      81 -95.1128      82 -95.3452      83 -95.2291      84 -95.1283      85 -95.1139
      86 -95.2622      87 -95.2566      88 -74.8814      89 -75.1223      90 -75.0215
      91 -75.1847      92 -74.8637      93 -74.7305      94 -74.8778      95 -74.8394
      96 -41.6839      97 -41.5964      98 -41.6256      99 -41.6943     100 -41.6507
     101 -41.6697     102 -41.6605     103 -41.5842     104 -41.6299     105 -41.6981
     106 -41.6801     107 -41.6360
```

The point-charge model gives +0.217 eV for the images. Beyond 6.23 Å the 54 far atoms' potentials differ from the model's by +0.057 V, with a scatter of 0.055 V. So E_corr = 0.217 − (+1)(0.057) = +0.159 eV.

E_defect − E_perfect = −924.1435 − (−929.3027) = 5.159 eV.

With the second sampling of k the same atoms gave this.

```
   1 F= -.92413084E+03 E0= -.92413084E+03  d E =-.338423E-17  mag=    32.0001
```

There the difference is −924.1308 − (−929.2889) = 5.158 eV. The error bar is √(0.001² + 0.055² + 0.006²), which is rounded to 0.06 eV.

Against the pure elements, with E_F = 0, E_f = 5.159 + (0.159) + (−5.949) + (+1)(1.508) = 0.88 ± 0.06 eV. It becomes 0.88 + (0.02) = 0.89 eV when Cl-rich and 0.88 + (−0.97) = −0.09 eV when Cl-poor.

Another start, from Cl34, ended at nearly the same energy, in 173 min of wall time on 16 CPU cores.

```
1 F= -.92413633E+03 E0= -.92413633E+03  d E =-.284704E-13  mag=    32.0000
```

##### Charge 0, from Cl34

VASP printed this energy after each step of the relaxation, in eV, and then these last iterations.

```
   1 F= -.92158690E+03 E0= -.92158690E+03  d E =-.338678E-10  mag=    33.0015
   1 F= -.92180707E+03 E0= -.92180707E+03  d E =-.921807E+03  mag=    33.0000
   2 F= -.92185449E+03 E0= -.92185449E+03  d E =-.921854E+03  mag=    33.0000
   3 F= -.92186546E+03 E0= -.92186546E+03  d E =-.921865E+03  mag=    33.0000
   4 F= -.92186891E+03 E0= -.92186891E+03  d E =-.921869E+03  mag=    33.0000
   5 F= -.92186286E+03 E0= -.92186286E+03  d E =-.921863E+03  mag=    33.0000
   6 F= -.92187232E+03 E0= -.92187232E+03  d E =-.921872E+03  mag=    33.0000
   7 F= -.92186950E+03 E0= -.92186950E+03  d E =-.921869E+03  mag=    33.0000
   8 F= -.92187338E+03 E0= -.92187338E+03  d E =-.921873E+03  mag=    33.0000
   9 F= -.92187257E+03 E0= -.92187257E+03  d E =-.921873E+03  mag=    33.0000
  10 F= -.92187476E+03 E0= -.92187476E+03  d E =-.921875E+03  mag=    33.0000
  11 F= -.92187369E+03 E0= -.92187369E+03  d E =-.921874E+03  mag=    33.0000
  12 F= -.92187489E+03 E0= -.92187489E+03  d E =-.921875E+03  mag=    33.0000
   1 F= -.92187305E+03 E0= -.92187305E+03  d E =-.940080E-30  mag=    33.0000

       N       E                     dE             d eps       ncg     rms          rms(c)
...
DAV:   6    -0.921878610385E+03   -0.72183E-02   -0.75608E-02  2424   0.648E-01    0.122E+00
DAV:   7    -0.921877271022E+03    0.13394E-02   -0.16099E-02  2648   0.125E+00    0.100E+00
DAV:   8    -0.921873192964E+03    0.40781E-02   -0.26251E-02  3256   0.133E+00    0.429E-01
DAV:   9    -0.921873741173E+03   -0.54821E-03   -0.10068E-02  2600   0.284E-01    0.426E-01
DAV:  10    -0.921873203260E+03    0.53791E-03   -0.19948E-03  2224   0.177E-01    0.306E-01
DAV:  11    -0.921873047474E+03    0.15579E-03   -0.41006E-04  1192   0.836E-02
   1 F= -.92187305E+03 E0= -.92187305E+03  d E =-.940080E-30  mag=    33.0000

  free  energy   TOTEN  =      -921.87304747 eV
  energy  without entropy=     -921.87304747  energy(sigma->0) =     -921.87304747
```

It has 1 electron more than the nominal charges would give. It started from PET-OMat's structure, with the bonds round one or two ions bent to hold the extra charge, slightly shaken. In 14 steps F fell by 0.29 eV, E0 ended at −921.8731 eV, and the largest force ended at 0.063 eV/Å. The cell's moment is 33.00 μB, against 32.00 without the defect. The relaxation and the second sampling of k took 78 min of wall time on 16 CPU cores.

Its atoms are Cl 1 to 71, Mn 72 to 79, Ni 80 to 87, Cu 88 to 95 and Zn 96 to 107. These are the relaxed atoms nearest to the defect, and any others that moved far, with the moments that VASP found in their spheres.

| Atom | From the defect (Å) | Offset x, y, z (Å) | Moved (Å) | Moment (μB) |
|---|---|---|---|---|
| Cu91 | 2.50 | 0.78 0.84 2.22 | 0.23 | −0.34 |
| Cu89 | 2.55 | 0.87 −2.36 0.42 | 0.24 | −0.36 |
| Cu94 | 2.76 | −2.39 −0.68 1.21 | 0.07 | −0.60 |
| Cl30 | 2.98 | 1.46 −1.28 2.26 | 0.19 | −0.09 |
| Cl7 | 3.30 | 0.00 −2.87 −1.62 | 0.02 | −0.03 |
| Cl33 | 3.34 | −0.21 2.87 1.69 | 0.03 | −0.12 |
| Cl31 | 3.36 | 2.93 1.42 0.84 | 0.16 | −0.14 |
| Cl26 | 3.44 | −1.44 −2.74 1.50 | 0.12 | −0.17 |
| Cl27 | 3.45 | 3.01 −1.49 −0.77 | 0.12 | −0.17 |
| Cl70 | 3.45 | −1.44 0.11 3.13 | 0.08 | −0.15 |
| Cl62 | 3.48 | −3.07 −1.42 −0.84 | 0.07 | −0.16 |
| Cl66 | 3.51 | −3.12 1.43 0.74 | 0.05 | −0.13 |
| Cl14 | 3.58 | 1.09 0.11 −3.41 | 0.02 | 0.02 |
| Cl53 | 3.69 | −2.02 1.64 −2.62 | 0.03 | 0.04 |

VASP's levels round the last filled one were these, in eV.

```
 spin component 1
 k-point     1 :       0.2300   -0.2300    0.5000
  band No.  band energies     occupation
    468       1.3638      1.00000
    469       1.3828      1.00000
    470       1.3976      1.00000
    471       1.4048      1.00000
    472       1.4300      1.00000
    473       2.3659      1.00000
    474       2.7561      0.00000
    475       2.7742      0.00000
    476       2.7857      0.00000
    477       2.8568      0.00000
    478       2.8783      0.00000
    479       2.9346      0.00000
 spin component 2
 k-point     1 :       0.2300   -0.2300    0.5000
  band No.  band energies     occupation
    435       0.8779      1.00000
    436       0.9092      1.00000
    437       0.9312      1.00000
    438       1.0861      1.00000
    439       1.2106      1.00000
    440       1.3840      1.00000
    441       4.2017      0.00000
    442       4.2108      0.00000
    443       4.2191      0.00000
    444       4.2273      0.00000
    445       4.2436      0.00000
    446       4.2472      0.00000
```

The mean potential at the atoms differs from the perfect cell's so that +0.051 eV is added to each, and the perfect cell's highest filled level, 1.504 eV, is taken away. The shares are from VASP's projections on the atoms.

| Spin | Band | Level (eV) | Filling | Atoms spanned | Largest shares |
|---|---|---|---|---|---|
| up | 473 | 0.91 | 1.00 | 3.3 | Cu91 40%, Cu89 36%, Cl7 4% |
| up | 474 | 1.30 | 0.00 | 4.4 | Cu92 40%, Cu95 24%, Cl26 5% |
| down | 440 | −0.07 | 1.00 | 6.7 | Cu91 29%, Cu89 16%, Cl30 14% |
| down | 441 | 2.75 | 0.00 | 1.7 | Ni85 75%, Ni84 12%, Cl44 3% |

E_defect − E_perfect = −921.8731 − (−929.3027) = 7.430 eV.

With the second sampling of k the same atoms gave this.

```
   1 F= -.92185951E+03 E0= -.92185951E+03  d E =-.264272E-20  mag=    32.9999
```

There the difference is −921.8595 − (−929.2889) = 7.429 eV. The error bar is √(0.000² + 0.005²), which is rounded to 0.01 eV.

Against the pure elements, with E_F = 0, E_f = 7.430 + (−5.949) = 1.48 ± 0.01 eV. It becomes 1.48 + (0.02) = 1.50 eV when Cl-rich and 1.48 + (−0.97) = 0.51 eV when Cl-poor.

##### Charge 0, another start

VASP printed this energy after each step of the relaxation, in eV, and then these last iterations.

```
   1 F= -.92108888E+03 E0= -.92108888E+03  d E =-.129998E-19  mag=    33.0010
   1 F= -.92167397E+03 E0= -.92167397E+03  d E =-.921674E+03  mag=    36.9991
   2 F= -.92177550E+03 E0= -.92177550E+03  d E =-.921776E+03  mag=    36.9952
   3 F= -.92180374E+03 E0= -.92180374E+03  d E =-.921804E+03  mag=    37.0001
   4 F= -.92181802E+03 E0= -.92181802E+03  d E =-.921818E+03  mag=    37.0001
   5 F= -.92182314E+03 E0= -.92182314E+03  d E =-.921823E+03  mag=    37.0003
   6 F= -.92182619E+03 E0= -.92182619E+03  d E =-.921826E+03  mag=    36.9993
   7 F= -.92182363E+03 E0= -.92182363E+03  d E =-.921824E+03  mag=    36.9975
   8 F= -.92182246E+03 E0= -.92182246E+03  d E =-.921822E+03  mag=    37.0012
   9 F= -.92182425E+03 E0= -.92182425E+03  d E =-.921824E+03  mag=    36.9999
  10 F= -.92182914E+03 E0= -.92182914E+03  d E =-.921829E+03  mag=    37.0004
  11 F= -.92182947E+03 E0= -.92182947E+03  d E =-.921829E+03  mag=    37.0005
  12 F= -.92182948E+03 E0= -.92182948E+03  d E =-.921829E+03  mag=    36.9998
  13 F= -.92183008E+03 E0= -.92183008E+03  d E =-.921830E+03  mag=    36.9990
   1 F= -.92183023E+03 E0= -.92183023E+03  d E =-.213305E-28  mag=    37.0000

       N       E                     dE             d eps       ncg     rms          rms(c)
...
DAV:   5    -0.921832254759E+03   -0.27252E-02   -0.13038E-01  2848   0.148E+00    0.887E-01
DAV:   6    -0.921833005823E+03   -0.75106E-03   -0.14679E-02  2792   0.340E-01    0.744E-01
DAV:   7    -0.921831355917E+03    0.16499E-02   -0.49515E-03  2680   0.727E-01    0.400E-01
DAV:   8    -0.921830276035E+03    0.10799E-02   -0.67960E-03  2952   0.379E-01    0.216E-01
DAV:   9    -0.921830264682E+03    0.11353E-04   -0.30358E-03  2560   0.196E-01    0.184E-01
DAV:  10    -0.921830226537E+03    0.38145E-04   -0.44726E-04  1096   0.975E-02
   1 F= -.92183023E+03 E0= -.92183023E+03  d E =-.213305E-28  mag=    37.0000

  free  energy   TOTEN  =      -921.83022654 eV
  energy  without entropy=     -921.83022654  energy(sigma->0) =     -921.83022654
```

It has 1 electron more than the nominal charges would give. It started from PET-MAD's structure, with the bonds round one or two ions bent to hold the extra charge, slightly shaken. In 15 steps F fell by 0.74 eV, E0 ended at −921.8302 eV, and the largest force ended at 0.069 eV/Å. The cell's moment is 37.00 μB, against 32.00 without the defect. The relaxation and the second sampling of k took 72 min of wall time on 16 CPU cores.

Its atoms are Cl 1 to 71, Mn 72 to 79, Ni 80 to 87, Cu 88 to 95 and Zn 96 to 107. These are the relaxed atoms nearest to the defect, and any others that moved far, with the moments that VASP found in their spheres.

| Atom | From the defect (Å) | Offset x, y, z (Å) | Moved (Å) | Moment (μB) |
|---|---|---|---|---|
| Cu89 | 2.54 | −0.80 −0.86 −2.25 | 0.25 | 0.37 |
| Cu91 | 2.56 | −0.77 2.39 −0.50 | 0.29 | 0.33 |
| Cu90 | 2.81 | 2.43 0.70 −1.24 | 0.13 | 0.61 |
| Cl33 | 2.99 | −1.44 1.26 −2.30 | 0.19 | 0.09 |
| Cl29 | 3.28 | 0.08 −2.86 −1.61 | 0.07 | 0.03 |
| Cl70 | 3.35 | −2.91 1.50 0.73 | 0.20 | −0.11 |
| Cl31 | 3.36 | 0.20 2.99 1.52 | 0.02 | −0.07 |
| Cl26 | 3.41 | −2.97 −1.43 −0.87 | 0.15 | −0.14 |
| Cl30 | 3.47 | 1.44 2.73 −1.58 | 0.06 | 0.05 |
| Cl27 | 3.50 | 1.50 −0.15 −3.16 | 0.06 | 0.02 |
| Cl34 | 3.52 | 3.12 1.41 0.80 | 0.03 | 0.03 |
| Cl61 | 3.53 | 3.12 −1.45 −0.80 | 0.04 | 0.00 |
| Cl25 | 3.63 | −1.00 0.13 3.49 | 0.03 | 0.09 |
| Cl28 | 3.65 | 2.09 −1.55 2.57 | 0.03 | 0.04 |

On the way, 1 of the magnetic ions' moments turned over, so this energy also has that change of spin order in it.

VASP's levels round the last filled one were these, in eV.

```
 spin component 1
 k-point     1 :       0.2300   -0.2300    0.5000
  band No.  band energies     occupation
    470       1.3426      1.00000
    471       1.3836      1.00000
    472       1.4028      1.00000
    473       1.4088      1.00000
    474       1.4231      1.00000
    475       1.4625      1.00000
    476       2.7524      0.00000
    477       2.7616      0.00000
    478       2.7980      0.00000
    479       2.9036      0.00000
    480       2.9896      0.00000
    481       4.2328      0.00000
 spin component 2
 k-point     1 :       0.2300   -0.2300    0.5000
  band No.  band energies     occupation
    433       0.8899      1.00000
    434       0.9351      1.00000
    435       0.9466      1.00000
    436       1.2761      1.00000
    437       1.2908      1.00000
    438       2.3559      1.00000
    439       2.8166      0.00000
    440       2.8848      0.00000
    441       4.2058      0.00000
    442       4.2113      0.00000
    443       4.2214      0.00000
    444       4.2333      0.00000
```

The mean potential at the atoms differs from the perfect cell's so that +0.051 eV is added to each, and the perfect cell's highest filled level, 1.504 eV, is taken away. The shares are from VASP's projections on the atoms.

| Spin | Band | Level (eV) | Filling | Atoms spanned | Largest shares |
|---|---|---|---|---|---|
| up | 475 | 0.01 | 1.00 | 14.8 | Cu91 19%, Cu89 10%, Cl33 9% |
| up | 476 | 1.30 | 0.00 | 3.7 | Cu95 46%, Cu88 20%, Cl65 6% |
| down | 438 | 0.90 | 1.00 | 3.3 | Cu91 41%, Cu89 36%, Cl29 4% |
| down | 439 | 1.36 | 0.00 | 2.3 | Cu90 65%, Cl34 7%, Cl61 7% |

E_defect − E_perfect = −921.8302 − (−929.3027) = 7.472 eV.

With the second sampling of k the same atoms gave this.

```
   1 F= -.92181539E+03 E0= -.92181539E+03  d E =-.112154E-14  mag=    37.0000
```

There the difference is −921.8154 − (−929.2889) = 7.473 eV. The error bar is √(0.001² + 0.004²), which is rounded to 0.01 eV.

Against the pure elements, with E_F = 0, E_f = 7.472 + (−5.949) = 1.52 ± 0.01 eV. It becomes 1.52 + (0.02) = 1.54 eV when Cl-rich and 1.52 + (−0.97) = 0.55 eV when Cl-poor. The first start shown for this charge has a formation energy lower by 0.043 eV, and that one counts.

##### Charge −1

VASP printed this energy after each step of the relaxation, in eV, and then these last iterations.

```
   1 F= -.91805364E+03 E0= -.91805106E+03  d E =-.516824E-02  mag=    33.9987
   1 F= -.91874191E+03 E0= -.91873541E+03  d E =-.918742E+03  mag=    35.0552
   2 F= -.91890201E+03 E0= -.91889516E+03  d E =-.918902E+03  mag=    35.5595
   3 F= -.91895011E+03 E0= -.91894224E+03  d E =-.918950E+03  mag=    35.6354
   4 F= -.91896641E+03 E0= -.91895885E+03  d E =-.918966E+03  mag=    35.7794
   5 F= -.91862884E+03 E0= -.91862214E+03  d E =-.918629E+03  mag=    36.1751
   6 F= -.91886838E+03 E0= -.91886135E+03  d E =-.918868E+03  mag=    35.8961
   7 F= -.91890989E+03 E0= -.91890429E+03  d E =-.918910E+03  mag=    35.9695
   1 F= -.91899725E+03 E0= -.91899056E+03  d E =-.133851E-01  mag=    34.0000
   1 F= -.91897719E+03 E0= -.91896995E+03  d E =-.144793E-01  mag=    35.4620
   1 F= -.91898781E+03 E0= -.91898015E+03  d E =-.153168E-01  mag=    35.4405
   1 F= -.91899151E+03 E0= -.91898396E+03  d E =-.151027E-01  mag=    35.4218
   1 F= -.91899292E+03 E0= -.91898530E+03  d E =-.152476E-01  mag=    35.4147

       N       E                     dE             d eps       ncg     rms          rms(c)
...
DAV:  29    -0.918988062280E+03    0.67788E-03   -0.22156E-03  1528   0.207E-01    0.909E-01
DAV:  30    -0.918991493102E+03   -0.34308E-02   -0.94084E-04  1144   0.158E-01    0.120E+00
DAV:  31    -0.918990516311E+03    0.97679E-03   -0.24185E-03  1128   0.294E-01    0.766E-01
DAV:  32    -0.918992309054E+03   -0.17927E-02   -0.33275E-03  2016   0.421E-01    0.401E-01
DAV:  33    -0.918993008540E+03   -0.69949E-03   -0.19907E-03  1848   0.287E-01    0.497E-01
DAV:  34    -0.918992923897E+03    0.84642E-04   -0.77120E-04  1392   0.792E-02
   1 F= -.91899292E+03 E0= -.91898530E+03  d E =-.152476E-01  mag=    35.4147

  free  energy   TOTEN  =      -918.99292390 eV
  energy  without entropy=     -918.97767628  energy(sigma->0) =     -918.98530009
```

It has 2 electrons more than the nominal charges would give. It started from the perfect crystal's positions, with the bonds round one or two ions bent to hold the extra charge, slightly shaken. In 13 steps F fell by 0.94 eV, E0 ended at −918.9853 eV, and the largest force ended at 0.043 eV/Å. The cell's moment is 35.37 μB, against 32.00 without the defect. The relaxation and the second sampling of k took 269 min of wall time on 16 CPU cores.

Its atoms are Cl 1 to 71, Mn 72 to 79, Ni 80 to 87, Cu 88 to 95 and Zn 96 to 107. These are the relaxed atoms nearest to the defect, and any others that moved far, with the moments that VASP found in their spheres.

| Atom | From the defect (Å) | Offset x, y, z (Å) | Moved (Å) | Moment (μB) |
|---|---|---|---|---|
| Cu89 | 2.52 | −0.80 −0.85 −2.23 | 0.23 | −0.41 |
| Cu91 | 2.57 | −0.78 2.39 −0.50 | 0.30 | −0.26 |
| Cu90 | 2.82 | 2.43 0.71 −1.24 | 0.15 | −0.57 |
| Cl33 | 3.01 | −1.46 1.28 −2.30 | 0.17 | −0.09 |
| Cl29 | 3.29 | 0.08 −2.88 −1.60 | 0.05 | −0.04 |
| Cl26 | 3.32 | −2.89 −1.39 −0.87 | 0.24 | −0.15 |
| Cl31 | 3.36 | 0.20 2.99 1.52 | 0.04 | −0.11 |
| Cl70 | 3.39 | −2.95 1.50 0.75 | 0.17 | −0.14 |
| Cl27 | 3.43 | 1.42 −0.15 −3.12 | 0.14 | −0.15 |
| Cl30 | 3.49 | 1.46 2.76 −1.58 | 0.05 | −0.14 |
| Cl61 | 3.53 | 3.13 −1.43 −0.80 | 0.06 | −0.14 |
| Cl34 | 3.53 | 3.13 1.42 0.82 | 0.02 | −0.13 |
| Cl25 | 3.63 | −0.99 0.12 3.49 | 0.03 | 0.09 |
| Cl28 | 3.66 | 2.09 −1.55 2.58 | 0.03 | 0.05 |
| Cu92 | 5.28 | −3.82 −2.25 −2.87 | 0.10 | −0.49 |

On the way, 1 of the magnetic ions' moments turned over, so this energy also has that change of spin order in it.

VASP's levels round the last filled one were these, in eV.

```
 spin component 1
 k-point     1 :       0.2300   -0.2300    0.5000
  band No.  band energies     occupation
    470       1.3771      1.00000
    471       1.4385      1.00000
    472       1.4789      1.00000
    473       1.5998      1.00000
    474       2.5438      1.00000
    475       2.9674      0.40795
    476       2.9726      0.27492
    477       3.0279      0.00000
    478       3.0710      0.00000
    479       3.1003      0.00000
    480       3.1551      0.00000
    481       4.2578      0.00000
 spin component 2
 k-point     1 :       0.2300   -0.2300    0.5000
  band No.  band energies     occupation
    434       1.1854      1.00000
    435       1.2240      1.00000
    436       1.2378      1.00000
    437       1.3081      1.00000
    438       1.4514      1.00000
    439       1.6933      1.00000
    440       2.9709      0.31712
    441       4.0782      0.00000
    442       4.0807      0.00000
    443       4.0928      0.00000
    444       4.0931      0.00000
    445       4.1984      0.00000
```

The mean potential at the atoms differs from the perfect cell's so that +0.007 eV is added to each, and the perfect cell's highest filled level, 1.504 eV, is taken away. The shares are from VASP's projections on the atoms.

| Spin | Band | Level (eV) | Filling | Atoms spanned | Largest shares |
|---|---|---|---|---|---|
| up | 473 | 0.10 | 1.00 | 2.3 | Cu91 64%, Cl32 13%, Cl70 6% |
| up | 474 | 1.05 | 1.00 | 3.2 | Cu91 48%, Cu89 28%, Cl31 4% |
| up | 475 | 1.47 | 0.41 | 3.5 | Cu88 51%, Cu90 11%, Cl61 7% |
| up | 476 | 1.48 | 0.27 | 2 | Cu92 70%, Cl62 7%, Cl26 6% |
| down | 439 | 0.20 | 1.00 | 3.7 | Cu91 48%, Cl33 12%, Cl30 10% |
| down | 440 | 1.47 | 0.32 | 1.8 | Cu95 73%, Cl65 7%, Cl69 7% |

Some of these orbitals are only partly filled, so a further distortion or another spin state could lower the energy.

VASP's potentials at the atoms were these, in eV.

```
       1 -96.2902       2 -96.2880       3 -96.1882       4 -96.3295       5 -96.3064
       6 -96.3049       7 -95.5949       8 -96.3145       9 -96.3235      10 -96.1026
      11 -96.3085      12 -96.3011      13 -96.2907      14 -96.2920      15 -96.2701
      16 -96.2994      17 -96.2693      18 -96.3142      19 -96.2918      20 -96.1488
      21 -96.2458      22 -96.2688      23 -96.2925      24 -96.1268      25 -96.3187
      26 -95.9916      27 -96.1223      28 -96.2672      29 -95.8024      30 -96.1405
      31 -96.1862      32 -96.0484      33 -95.9806      34 -95.9436      35 -96.2776
      36 -96.2859      37 -96.2824      38 -96.1104      39 -96.3215      40 -96.2758
      41 -96.3002      42 -95.9280      43 -96.3215      44 -96.3157      45 -96.0260
      46 -96.3095      47 -96.3003      48 -96.2711      49 -96.2845      50 -96.2808
      51 -96.3109      52 -96.2787      53 -96.3013      54 -96.2874      55 -96.1841
      56 -96.2981      57 -96.2519      58 -96.3074      59 -96.1022      60 -96.3144
      61 -95.8918      62 -95.8892      63 -96.2840      64 -95.8855      65 -95.8836
      66 -95.9003      67 -96.1738      68 -96.2079      69 -96.0016      70 -95.9215
      71 -96.2754      72 -77.1619      73 -77.1704      74 -77.1676      75 -77.1631
      76 -77.1520      77 -77.1759      78 -77.1592      79 -77.1545      80 -95.2753
      81 -95.4062      82 -95.0469      83 -95.1841      84 -95.2455      85 -95.4077
      86 -95.0003      87 -95.2007      88 -73.3250      89 -72.9748      90 -74.2262
      91 -72.1614      92 -73.3127      93 -74.4236      94 -74.3581      95 -73.3869
      96 -41.7042      97 -41.8823      98 -41.8541      99 -41.8268     100 -41.8606
     101 -41.5122     102 -41.6752     103 -41.8707     104 -41.8560     105 -41.8374
     106 -41.8794     107 -41.5518
```

The point-charge model gives +0.217 eV for the images. Beyond 6.23 Å the 54 far atoms' potentials differ from the model's by +0.048 V, with a scatter of 0.093 V. So E_corr = 0.217 − (−1)(0.048) = +0.265 eV.

E_defect − E_perfect = −918.9853 − (−929.3027) = 10.317 eV.

With the second sampling of k the same atoms gave this.

```
   1 F= -.91893879E+03 E0= -.91893150E+03  d E =-.145690E-01  mag=    34.9999
```

There the difference is −918.9315 − (−929.2889) = 10.357 eV. The error bar is √(0.040² + 0.093² + 0.005²), which is rounded to 0.10 eV.

Against the pure elements, with E_F = 0, E_f = 10.317 + (0.265) + (−5.949) + (−1)(1.508) = 3.13 ± 0.10 eV. It becomes 3.13 + (0.02) = 3.14 eV when Cl-rich and 3.13 + (−0.97) = 2.15 eV when Cl-poor.

##### Its transition levels

Its lowest states cross where E_F = (1.48 − (0.88))/1 = 0.60 eV, from +1 to 0.

#### The Cl interstitial, from void 1

##### Charge +1

VASP printed this energy after each step of the relaxation, in eV, and then these last iterations.

```
   1 F= -.92975666E+03 E0= -.92975123E+03  d E =-.108457E-01  mag=    32.4369
   1 F= -.93281991E+03 E0= -.93281460E+03  d E =-.932820E+03  mag=    32.0865
   2 F= -.93329260E+03 E0= -.93328992E+03  d E =-.933293E+03  mag=    32.0000
   3 F= -.93354721E+03 E0= -.93354473E+03  d E =-.933547E+03  mag=    32.0000
   4 F= -.93362613E+03 E0= -.93362508E+03  d E =-.933626E+03  mag=    32.0000
   5 F= -.93375272E+03 E0= -.93375129E+03  d E =-.933753E+03  mag=    32.0000
   6 F= -.93380124E+03 E0= -.93379963E+03  d E =-.933801E+03  mag=    32.0000
   7 F= -.93382756E+03 E0= -.93382642E+03  d E =-.933828E+03  mag=    32.0000
   8 F= -.93384748E+03 E0= -.93384684E+03  d E =-.933847E+03  mag=    32.0000
   9 F= -.93386505E+03 E0= -.93386494E+03  d E =-.933865E+03  mag=    32.0000
  10 F= -.93382665E+03 E0= -.93382663E+03  d E =-.933827E+03  mag=    32.0000
  11 F= -.93380997E+03 E0= -.93380996E+03  d E =-.933810E+03  mag=    32.0000
  12 F= -.93384254E+03 E0= -.93384248E+03  d E =-.933843E+03  mag=    32.0000
  13 F= -.93358782E+03 E0= -.93358678E+03  d E =-.933588E+03  mag=    32.0000
  14 F= -.93386436E+03 E0= -.93386424E+03  d E =-.933864E+03  mag=    32.0000
  15 F= -.93387480E+03 E0= -.93387465E+03  d E =-.933875E+03  mag=    32.0000
  16 F= -.93328588E+03 E0= -.93328541E+03  d E =-.933286E+03  mag=    32.0000
  17 F= -.93386449E+03 E0= -.93386442E+03  d E =-.933864E+03  mag=    32.0000
  18 F= -.93387934E+03 E0= -.93387931E+03  d E =-.933879E+03  mag=    32.0000
  19 F= -.93383761E+03 E0= -.93383761E+03  d E =-.933838E+03  mag=    32.0000
  20 F= -.93388636E+03 E0= -.93388635E+03  d E =-.933886E+03  mag=    32.0000
  21 F= -.93388904E+03 E0= -.93388901E+03  d E =-.933889E+03  mag=    32.0000
  22 F= -.93380067E+03 E0= -.93380049E+03  d E =-.933801E+03  mag=    32.0000
  23 F= -.93387761E+03 E0= -.93387757E+03  d E =-.933878E+03  mag=    32.0000
  24 F= -.93388598E+03 E0= -.93388596E+03  d E =-.933886E+03  mag=    32.0000
  25 F= -.93377220E+03 E0= -.93377220E+03  d E =-.933772E+03  mag=    32.0000
  26 F= -.93387456E+03 E0= -.93387456E+03  d E =-.933875E+03  mag=    32.0000
  27 F= -.93388447E+03 E0= -.93388447E+03  d E =-.933884E+03  mag=    32.0000
   1 F= -.93388605E+03 E0= -.93388604E+03  d E =-.913009E-05  mag=    32.0000

       N       E                     dE             d eps       ncg     rms          rms(c)
DAV:   1    -0.933886061068E+03   -0.93389E+03   -0.57134E-04  1044   0.303E-02    0.199E-01
DAV:   2    -0.933886054102E+03    0.69669E-05   -0.48836E-05  1020   0.208E-02    0.185E-01
DAV:   3    -0.933886045762E+03    0.83397E-05   -0.18519E-05  1020   0.104E-02
   1 F= -.93388605E+03 E0= -.93388604E+03  d E =-.913009E-05  mag=    32.0000

  free  energy   TOTEN  =      -933.88604576 eV
  energy  without entropy=     -933.88603663  energy(sigma->0) =     -933.88604120
```

It has 2 holes more than the nominal charges would give. It started from PET-MAD's structure, with the bonds round one or two ions bent to hold the extra charge, slightly shaken. In 29 steps F fell by 4.13 eV, E0 ended at −933.8860 eV, and the largest force ended at 0.094 eV/Å. The cell's moment is 32.00 μB, against 32.00 without the defect. The relaxation and the second sampling of k took 264 min of wall time on 16 CPU cores.

Its atoms are Cl 1 to 73, Mn 74 to 81, Ni 82 to 89, Cu 90 to 97 and Zn 98 to 109. These are the relaxed atoms nearest to the defect, and any others that moved far, with the moments that VASP found in their spheres.

| Atom | From the defect (Å) | Offset x, y, z (Å) | Moved (Å) | Moment (μB) |
|---|---|---|---|---|
| Cl73 (the defect's) | 0.00 | 0.00 0.00 0.00 |  | 0.23 |
| Cu93 | 2.33 | 1.20 1.82 −0.83 | 1.16 | −0.58 |
| Cl71 | 2.51 | −0.88 2.35 −0.11 | 0.58 | 0.11 |
| Cl26 | 2.85 | −0.99 −1.06 −2.45 | 0.38 | −0.18 |
| Cl64 | 2.90 | −2.16 −1.17 1.54 | 0.37 | −0.06 |
| Cl57 | 2.93 | 1.12 −2.64 0.59 | 0.13 | 0.06 |
| Cl25 | 2.94 | 1.30 0.62 2.56 | 0.32 | 0.09 |
| Cl30 | 3.01 | 2.70 0.27 −1.32 | 0.51 | −0.19 |
| Cu96 | 3.39 | −1.68 1.11 −2.73 | 0.26 | −0.63 |
| Cu91 | 3.65 | 1.55 −0.38 −3.29 | 0.11 | −0.63 |
| Cl34 | 3.71 | 0.55 1.71 −3.25 | 0.44 | −0.15 |
| Mn79 | 3.75 | −0.89 −0.17 3.64 | 0.21 | 4.58 |
| Mn78 | 3.89 | 2.25 −1.70 2.69 | 0.16 | 4.58 |
| Zn108 | 3.98 | −0.94 −3.41 1.82 | 0.18 | 0.01 |
| Cl66 | 4.00 | −3.68 0.57 −1.44 | 0.38 | −0.18 |
| Cu94 | 5.06 | −1.67 −1.78 −4.44 | 0.34 | −0.60 |
| Mn74 | 5.21 | −4.08 −1.78 2.69 | 0.19 | 4.22 |
| Cl63 | 5.46 | −2.56 0.31 −4.81 | 0.35 | −0.11 |

These pairs are much closer than any of their kind in the perfect crystal: Cl–Cl at 2.51 Å.

VASP's levels round the last filled one were these, in eV.

```
 spin component 1
 k-point     1 :       0.2300   -0.2300    0.5000
  band No.  band energies     occupation
    474       1.4901      1.00000
    475       1.5152      1.00000
    476       1.5244      1.00000
    477       1.5298      1.00000
    478       1.5544      1.00000
    479       1.5835      0.99992
    480       1.6902      0.00008
    481       2.7226      0.00000
    482       2.8373      0.00000
    483       2.8583      0.00000
    484       3.0082      0.00000
    485       3.0620      0.00000
 spin component 2
 k-point     1 :       0.2300   -0.2300    0.5000
  band No.  band energies     occupation
    442       1.0708      1.00000
    443       1.1244      1.00000
    444       1.1502      1.00000
    445       1.1918      1.00000
    446       1.2264      1.00000
    447       1.4519      1.00000
    448       2.2590      0.00000
    449       4.2873      0.00000
    450       4.3043      0.00000
    451       4.3685      0.00000
    452       4.4649      0.00000
    453       4.5163      0.00000
```

The mean potential at the atoms differs from the perfect cell's so that −0.048 eV is added to each, and the perfect cell's highest filled level, 1.504 eV, is taken away. The shares are from VASP's projections on the atoms.

| Spin | Band | Level (eV) | Filling | Atoms spanned | Largest shares |
|---|---|---|---|---|---|
| up | 479 | 0.03 | 1.00 | 17.2 | Mn77 16%, Mn81 11%, Mn76 8% |
| up | 480 | 0.14 | 0.00 | 8.1 | Mn74 30%, Cl64 11%, Cl6 8% |
| up | 481 | 1.17 | 0.00 | 2.5 | Cu93 61%, Cl73 10%, Cl30 9% |
| up | 482 | 1.28 | 0.00 | 2.9 | Cu96 57%, Cl26 7%, Cu97 7% |
| down | 447 | −0.10 | 1.00 | 7.3 | Cl26 23%, Cl73 20%, Cu94 15% |
| down | 448 | 0.71 | 0.00 | 3.8 | Cl73 42%, Cl71 27%, Ni88 9% |

VASP's potentials at the atoms were these, in eV.

```
       1 -96.0450       2 -96.4201       3 -95.9322       4 -95.9951       5 -95.9478
       6 -96.5742       7 -95.7402       8 -96.0446       9 -96.0713      10 -95.9938
      11 -96.0634      12 -96.1467      13 -96.0352      14 -95.9513      15 -96.0295
      16 -95.9629      17 -95.9763      18 -95.9674      19 -96.2281      20 -95.8826
      21 -96.2331      22 -96.0579      23 -96.1520      24 -96.0133      25 -96.2112
      26 -96.1310      27 -95.9099      28 -96.1381      29 -95.8347      30 -96.3586
      31 -95.4338      32 -96.1154      33 -95.3727      34 -96.2568      35 -95.7729
      36 -96.1259      37 -96.0018      38 -96.1041      39 -95.9152      40 -95.9995
      41 -95.9762      42 -96.2733      43 -95.6843      44 -96.0743      45 -96.1350
      46 -95.9944      47 -96.1981      48 -96.0299      49 -95.9568      50 -95.9846
      51 -95.9438      52 -96.0498      53 -96.0498      54 -95.9874      55 -96.0796
      56 -95.8905      57 -96.3746      58 -96.1780      59 -96.2008      60 -95.9404
      61 -96.3937      62 -95.9463      63 -95.5748      64 -96.7637      65 -95.7452
      66 -96.3491      67 -95.9640      68 -96.3855      69 -96.1595      70 -96.1175
      71 -97.0003      72 -96.2544      73 -96.4319      74 -78.3715      75 -77.0101
      76 -76.8681      77 -77.1120      78 -77.0673      79 -77.1435      80 -76.8837
      81 -76.8672      82 -94.9490      83 -95.0547      84 -94.8773      85 -94.9763
      86 -94.9413      87 -95.1929      88 -95.0303      89 -95.1084      90 -74.4015
      91 -74.4576      92 -74.2553      93 -74.5854      94 -74.1434      95 -74.4158
      96 -74.5672      97 -74.5899      98 -41.4081      99 -41.5153     100 -41.4865
     101 -41.6846     102 -41.7143     103 -41.3377     104 -41.4049     105 -41.5352
     106 -41.4983     107 -41.7159     108 -41.8727     109 -41.3299
```

The point-charge model gives +0.217 eV for the images. Beyond 6.23 Å the 51 far atoms' potentials differ from the model's by −0.034 V, with a scatter of 0.123 V. So E_corr = 0.217 − (+1)(−0.034) = +0.251 eV.

E_defect − E_perfect = −933.8860 − (−929.3027) = −4.583 eV.

With the second sampling of k the same atoms gave this.

```
   1 F= -.93388092E+03 E0= -.93388088E+03  d E =-.774481E-04  mag=    32.0000
```

There the difference is −933.8809 − (−929.2889) = −4.592 eV. The error bar is √(0.009² + 0.123² + 0.009²), which is rounded to 0.13 eV.

Against the pure elements, with E_F = 0, E_f = −4.583 + (0.251) − (−5.949) + (+1)(1.508) = 3.12 ± 0.13 eV. It becomes 3.12 − (0.02) = 3.11 eV when Cl-rich and 3.12 − (−0.97) = 4.09 eV when Cl-poor.

##### Charge 0, from void 7

VASP printed this energy after each step of the relaxation, in eV, and then these last iterations.

```
   1 F= -.93262119E+03 E0= -.93262119E+03  d E =-.264415E-48  mag=    31.0000
   1 F= -.93281789E+03 E0= -.93281789E+03  d E =-.932818E+03  mag=    31.0000
   2 F= -.93289060E+03 E0= -.93289060E+03  d E =-.932891E+03  mag=    31.0000
   3 F= -.93290589E+03 E0= -.93290589E+03  d E =-.932906E+03  mag=    31.0000
   4 F= -.93294764E+03 E0= -.93294764E+03  d E =-.932948E+03  mag=    31.0000
   5 F= -.93291637E+03 E0= -.93291637E+03  d E =-.932916E+03  mag=    31.0000
   6 F= -.93298436E+03 E0= -.93298436E+03  d E =-.932984E+03  mag=    31.0000
   7 F= -.93300328E+03 E0= -.93300328E+03  d E =-.933003E+03  mag=    31.0000
   8 F= -.93298713E+03 E0= -.93298713E+03  d E =-.932987E+03  mag=    31.0000
   9 F= -.93302127E+03 E0= -.93302127E+03  d E =-.933021E+03  mag=    31.0000
  10 F= -.93286724E+03 E0= -.93286724E+03  d E =-.932867E+03  mag=    31.0000
  11 F= -.93303319E+03 E0= -.93303319E+03  d E =-.933033E+03  mag=    31.0000
  12 F= -.93303972E+03 E0= -.93303972E+03  d E =-.933040E+03  mag=    31.0000
  13 F= -.93299640E+03 E0= -.93299640E+03  d E =-.932996E+03  mag=    31.0000
  14 F= -.93303743E+03 E0= -.93303743E+03  d E =-.933037E+03  mag=    31.0000
  15 F= -.93304397E+03 E0= -.93304397E+03  d E =-.933044E+03  mag=    31.0000
  16 F= -.93295988E+03 E0= -.93295988E+03  d E =-.932960E+03  mag=    31.0000
  17 F= -.93303967E+03 E0= -.93303967E+03  d E =-.933040E+03  mag=    31.0000
  18 F= -.93304519E+03 E0= -.93304519E+03  d E =-.933045E+03  mag=    31.0000
  19 F= -.93297478E+03 E0= -.93297478E+03  d E =-.932975E+03  mag=    31.0000
   1 F= -.93304598E+03 E0= -.93304598E+03  d E =-.172756E-11  mag=    31.0000

       N       E                     dE             d eps       ncg     rms          rms(c)
DAV:   1    -0.933045964820E+03   -0.93305E+03   -0.38489E-04  1136   0.732E-02    0.228E-02
DAV:   2    -0.933045979737E+03   -0.14917E-04   -0.14506E-04  1096   0.354E-02    0.288E-02
DAV:   3    -0.933045982857E+03   -0.31207E-05   -0.35832E-05  1080   0.192E-02
   1 F= -.93304598E+03 E0= -.93304598E+03  d E =-.172756E-11  mag=    31.0000

  free  energy   TOTEN  =      -933.04598286 eV
  energy  without entropy=     -933.04598286  energy(sigma->0) =     -933.04598286
```

It has 1 hole more than the nominal charges would give. It started from PET-OMat's structure, slightly shaken. In 21 steps F fell by 0.42 eV, E0 ended at −933.0460 eV, and the largest force ended at 0.062 eV/Å. The cell's moment is 31.00 μB, against 32.00 without the defect. The relaxation and the second sampling of k took 130 min of wall time on 16 CPU cores.

Its atoms are Cl 1 to 73, Mn 74 to 81, Ni 82 to 89, Cu 90 to 97 and Zn 98 to 109. These are the relaxed atoms nearest to the defect, and any others that moved far, with the moments that VASP found in their spheres.

| Atom | From the defect (Å) | Offset x, y, z (Å) | Moved (Å) | Moment (μB) |
|---|---|---|---|---|
| Cl73 (the defect's) | 0.00 | 0.00 0.00 0.00 |  | −0.39 |
| Mn76 | 2.39 | −0.57 −1.97 1.24 | 0.10 | 4.57 |
| Cl13 | 2.55 | −2.08 0.84 1.21 | 0.71 | −0.15 |
| Cl52 | 2.61 | 2.13 −1.50 −0.10 | 0.64 | −0.05 |
| Cl36 | 2.99 | −0.37 0.05 −2.97 | 0.27 | −0.09 |
| Cl51 | 3.17 | 1.50 1.99 1.96 | 0.10 | 0.02 |
| Cl2 | 3.23 | −0.32 3.02 −1.09 | 0.12 | 0.02 |
| Mn81 | 3.34 | 2.56 −0.34 2.12 | 0.08 | 4.59 |
| Cl9 | 3.43 | −1.70 −2.87 −0.80 | 0.08 | 0.09 |
| Zn99 | 3.45 | −0.61 1.33 3.12 | 0.11 | 0.00 |
| Cl17 | 3.46 | 0.39 −0.91 3.32 | 0.14 | 0.04 |
| Cl59 | 3.66 | 2.72 1.50 −1.93 | 0.08 | −0.04 |
| Zn101 | 4.13 | −1.40 2.24 −3.18 | 0.16 | 0.00 |
| Cl23 | 4.23 | −3.45 1.51 −1.93 | 0.10 | −0.04 |

These pairs are much closer than any of their kind in the perfect crystal: Cl–Cl at 2.55 Å and Cl–Cl at 2.61 Å.

VASP's levels round the last filled one were these, in eV.

```
 spin component 1
 k-point     1 :       0.2300   -0.2300    0.5000
  band No.  band energies     occupation
    474       1.4948      1.00000
    475       1.5210      1.00000
    476       1.5379      1.00000
    477       1.5634      1.00000
    478       1.6161      1.00000
    479       1.7599      1.00000
    480       2.9962      0.00000
    481       3.0076      0.00000
    482       3.0193      0.00000
    483       3.0314      0.00000
    484       3.1235      0.00000
    485       3.1338      0.00000
 spin component 2
 k-point     1 :       0.2300   -0.2300    0.5000
  band No.  band energies     occupation
    443       1.0382      1.00000
    444       1.0551      1.00000
    445       1.1073      1.00000
    446       1.1460      1.00000
    447       1.2625      1.00000
    448       1.7843      1.00000
    449       4.3591      0.00000
    450       4.3702      0.00000
    451       4.4006      0.00000
    452       4.4234      0.00000
    453       4.4325      0.00000
    454       4.4783      0.00000
```

The mean potential at the atoms differs from the perfect cell's so that −0.082 eV is added to each, and the perfect cell's highest filled level, 1.504 eV, is taken away. The shares are from VASP's projections on the atoms.

| Spin | Band | Level (eV) | Filling | Atoms spanned | Largest shares |
|---|---|---|---|---|---|
| up | 479 | 0.17 | 1.00 | 13.4 | Mn76 16%, Cl73 11%, Mn74 10% |
| up | 480 | 1.41 | 0.00 | 4.7 | Cu94 42%, Cu97 14%, Cu93 11% |
| down | 448 | 0.20 | 1.00 | 3.9 | Cl73 40%, Cl13 23%, Cl52 19% |
| down | 449 | 2.77 | 0.00 | 1.4 | Ni83 83%, Cl25 4%, Cl12 3% |

E_defect − E_perfect = −933.0460 − (−929.3027) = −3.743 eV.

With the second sampling of k the same atoms gave this.

```
   1 F= -.93303376E+03 E0= -.93303376E+03  d E =-.561093E-36  mag=    31.0000
```

There the difference is −933.0338 − (−929.2889) = −3.745 eV. The error bar is √(0.002² + 0.003²), which is rounded to 0.01 eV.

Against the pure elements, with E_F = 0, E_f = −3.743 − (−5.949) = 2.21 ± 0.01 eV. It becomes 2.21 − (0.02) = 2.19 eV when Cl-rich and 2.21 − (−0.97) = 3.18 eV when Cl-poor.

##### Charge 0, another start

VASP printed this energy after each step of the relaxation, in eV, and then these last iterations.

```
   1 F= -.92976975E+03 E0= -.92976975E+03  d E =-.189000E-37  mag=    37.0004
   1 F= -.93099792E+03 E0= -.93099792E+03  d E =-.930998E+03  mag=    41.0235
   2 F= -.93146602E+03 E0= -.93146602E+03  d E =-.931466E+03  mag=    40.9964
   1 F= -.93199490E+03 E0= -.93199490E+03  d E =-.159777E-26  mag=    33.0000
   1 F= -.93209904E+03 E0= -.93209904E+03  d E =-.981408E-66  mag=    33.0000
   1 F= -.93217548E+03 E0= -.93217548E+03  d E =-.155516E-65  mag=    33.0000
   1 F= -.93220255E+03 E0= -.93220255E+03  d E =-.215258E-65  mag=    33.0000
   1 F= -.93221096E+03 E0= -.93221096E+03  d E =-.176042E-61  mag=    32.9995
   1 F= -.93221673E+03 E0= -.93221673E+03  d E =-.205727E-60  mag=    33.0009
   1 F= -.93222238E+03 E0= -.93222238E+03  d E =-.332756E-61  mag=    33.0000
   1 F= -.93222215E+03 E0= -.93222215E+03  d E =-.137789E-64  mag=    33.0049
   1 F= -.93222686E+03 E0= -.93222686E+03  d E =-.106488E-58  mag=    33.0000
   1 F= -.93221216E+03 E0= -.93221216E+03  d E =-.508692E-17  mag=    32.9999
   1 F= -.93222900E+03 E0= -.93222900E+03  d E =-.130404E-65  mag=    33.0012
   1 F= -.93221637E+03 E0= -.93221637E+03  d E =-.719760E-14  mag=    33.0010
   1 F= -.93223078E+03 E0= -.93223078E+03  d E =-.366468E-66  mag=    33.0000

       N       E                     dE             d eps       ncg     rms          rms(c)
...
DAV:  17    -0.932231891320E+03    0.82111E-03   -0.26585E-04  1104   0.238E-01    0.608E-01
DAV:  18    -0.932231666149E+03    0.22517E-03   -0.29591E-02  3192   0.139E+00    0.702E-01
DAV:  19    -0.932231803933E+03   -0.13778E-03   -0.87009E-03  2444   0.301E-01    0.536E-01
DAV:  20    -0.932231486848E+03    0.31708E-03   -0.55257E-04  1304   0.146E-01    0.505E-01
DAV:  21    -0.932230773097E+03    0.71375E-03   -0.24866E-03  2636   0.274E-01    0.334E-01
DAV:  22    -0.932230781273E+03   -0.81764E-05   -0.10319E-03  1520   0.129E-01
   1 F= -.93223078E+03 E0= -.93223078E+03  d E =-.366468E-66  mag=    33.0000

  free  energy   TOTEN  =      -932.23078127 eV
  energy  without entropy=     -932.23078127  energy(sigma->0) =     -932.23078127
```

It has 1 hole more than the nominal charges would give. It started from PET-MAD's structure, slightly shaken. In 16 steps F fell by 2.46 eV, E0 ended at −932.2308 eV, and the largest force ended at 0.040 eV/Å. The cell's moment is 33.00 μB, against 32.00 without the defect. The relaxation and the second sampling of k took 197 min of wall time on 16 CPU cores.

Its atoms are Cl 1 to 73, Mn 74 to 81, Ni 82 to 89, Cu 90 to 97 and Zn 98 to 109. These are the relaxed atoms nearest to the defect, and any others that moved far, with the moments that VASP found in their spheres.

| Atom | From the defect (Å) | Offset x, y, z (Å) | Moved (Å) | Moment (μB) |
|---|---|---|---|---|
| Cl73 (the defect's) | 0.00 | 0.00 0.00 0.00 |  | 0.23 |
| Cu93 | 2.24 | 1.23 1.76 −0.63 | 1.24 | −0.54 |
| Cl71 | 2.49 | −0.87 2.33 0.01 | 0.63 | 0.13 |
| Cl26 | 2.82 | −1.04 −1.14 −2.36 | 0.38 | −0.19 |
| Cl64 | 2.92 | −2.09 −1.25 1.61 | 0.29 | 0.03 |
| Cl25 | 2.96 | 1.26 0.56 2.62 | 0.30 | 0.09 |
| Cl57 | 2.96 | 1.10 −2.67 0.67 | 0.14 | 0.06 |
| Cl30 | 2.98 | 2.70 0.23 −1.25 | 0.55 | −0.16 |
| Cu96 | 3.30 | −1.69 1.06 −2.63 | 0.25 | −0.63 |
| Cu91 | 3.55 | 1.50 −0.42 −3.19 | 0.11 | −0.62 |
| Cl34 | 3.63 | 0.49 1.64 −3.20 | 0.41 | −0.14 |
| Mn79 | 3.79 | −0.95 −0.24 3.66 | 0.15 | 4.58 |
| Cl66 | 3.97 | −3.69 0.53 −1.35 | 0.42 | −0.18 |
| Mn78 | 3.99 | 2.20 −1.77 2.81 | 0.19 | 4.58 |
| Cu94 | 5.03 | −1.73 −1.85 −4.35 | 0.34 | −0.60 |
| Cl63 | 5.40 | −2.61 0.24 −4.72 | 0.34 | −0.10 |

These pairs are much closer than any of their kind in the perfect crystal: Cl–Cl at 2.49 Å.

VASP's levels round the last filled one were these, in eV.

```
 spin component 1
 k-point     1 :       0.2300   -0.2300    0.5000
  band No.  band energies     occupation
    475       1.5345      1.00000
    476       1.5535      1.00000
    477       1.5703      1.00000
    478       1.5902      1.00000
    479       1.6083      1.00000
    480       1.6636      1.00000
    481       2.7996      0.00000
    482       2.8192      0.00000
    483       2.8337      0.00000
    484       2.9707      0.00000
    485       2.9944      0.00000
    486       3.0107      0.00000
 spin component 2
 k-point     1 :       0.2300   -0.2300    0.5000
  band No.  band energies     occupation
    442       1.0492      1.00000
    443       1.1240      1.00000
    444       1.1364      1.00000
    445       1.1974      1.00000
    446       1.2905      1.00000
    447       1.4216      1.00000
    448       2.3311      0.00000
    449       4.3856      0.00000
    450       4.4015      0.00000
    451       4.4064      0.00000
    452       4.4320      0.00000
    453       4.4430      0.00000
```

The mean potential at the atoms differs from the perfect cell's so that −0.084 eV is added to each, and the perfect cell's highest filled level, 1.504 eV, is taken away. The shares are from VASP's projections on the atoms.

| Spin | Band | Level (eV) | Filling | Atoms spanned | Largest shares |
|---|---|---|---|---|---|
| up | 480 | 0.08 | 1.00 | 8.6 | Mn74 29%, Cl64 10%, Mn77 8% |
| up | 481 | 1.21 | 0.00 | 2.7 | Cu97 59%, Cl70 7%, Cl66 6% |
| up | 482 | 1.23 | 0.00 | 3.6 | Cu96 50%, Cu93 11%, Cl26 6% |
| up | 483 | 1.25 | 0.00 | 4.9 | Cu93 42%, Cu96 9%, Cl73 8% |
| down | 447 | −0.17 | 1.00 | 7.4 | Cl26 22%, Cl73 22%, Cu94 14% |
| down | 448 | 0.74 | 0.00 | 3.8 | Cl73 42%, Cl71 29%, Ni88 8% |

E_defect − E_perfect = −932.2308 − (−929.3027) = −2.928 eV.

With the second sampling of k the same atoms gave this.

```
   1 F= -.93222899E+03 E0= -.93222899E+03  d E =-.269584E-15  mag=    32.9996
```

There the difference is −932.2290 − (−929.2889) = −2.940 eV. The error bar is √(0.012² + 0.002²), which is rounded to 0.01 eV.

Against the pure elements, with E_F = 0, E_f = −2.928 − (−5.949) = 3.02 ± 0.01 eV. It becomes 3.02 − (0.02) = 3.01 eV when Cl-rich and 3.02 − (−0.97) = 3.99 eV when Cl-poor. The first start shown for this charge has a formation energy lower by 0.815 eV, and that one counts.

##### Charge −1, from void 7

VASP printed this energy after each step of the relaxation, in eV, and then these last iterations.

```
   1 F= -.92962006E+03 E0= -.92961385E+03  d E =-.124193E-01  mag=    32.0000
   1 F= -.92994784E+03 E0= -.92994253E+03  d E =-.929948E+03  mag=    32.0000
   2 F= -.92993949E+03 E0= -.92993648E+03  d E =-.929939E+03  mag=    32.0000
   3 F= -.93007492E+03 E0= -.93007192E+03  d E =-.930075E+03  mag=    32.0000
   4 F= -.92936926E+03 E0= -.92936571E+03  d E =-.929369E+03  mag=    32.0000
   5 F= -.93008098E+03 E0= -.93007904E+03  d E =-.930081E+03  mag=    32.0000
   6 F= -.93014433E+03 E0= -.93014335E+03  d E =-.930144E+03  mag=    32.0000
   7 F= -.92986758E+03 E0= -.92986758E+03  d E =-.929868E+03  mag=    32.0000
   8 F= -.93019467E+03 E0= -.93019441E+03  d E =-.930195E+03  mag=    32.0000
   9 F= -.93023612E+03 E0= -.93023612E+03  d E =-.930236E+03  mag=    32.0000
  10 F= -.93012237E+03 E0= -.93012237E+03  d E =-.930122E+03  mag=    32.0000
  11 F= -.93029591E+03 E0= -.93029591E+03  d E =-.930296E+03  mag=    32.0000
  12 F= -.93032441E+03 E0= -.93032441E+03  d E =-.930324E+03  mag=    32.0000
  13 F= -.93012632E+03 E0= -.93012632E+03  d E =-.930126E+03  mag=    32.0000
  14 F= -.93034778E+03 E0= -.93034778E+03  d E =-.930348E+03  mag=    32.0000
  15 F= -.93035966E+03 E0= -.93035966E+03  d E =-.930360E+03  mag=    32.0000
  16 F= -.93034323E+03 E0= -.93034323E+03  d E =-.930343E+03  mag=    32.0000
  17 F= -.93035899E+03 E0= -.93035899E+03  d E =-.930359E+03  mag=    32.0000
  18 F= -.93030818E+03 E0= -.93030818E+03  d E =-.930308E+03  mag=    32.0000
  19 F= -.93037498E+03 E0= -.93037498E+03  d E =-.930375E+03  mag=    32.0000
  20 F= -.93037932E+03 E0= -.93037932E+03  d E =-.930379E+03  mag=    32.0000
  21 F= -.93025098E+03 E0= -.93025098E+03  d E =-.930251E+03  mag=    32.0000
  22 F= -.93037221E+03 E0= -.93037221E+03  d E =-.930372E+03  mag=    32.0000
  23 F= -.93038135E+03 E0= -.93038135E+03  d E =-.930381E+03  mag=    32.0000
  24 F= -.93037995E+03 E0= -.93037995E+03  d E =-.930380E+03  mag=    32.0000
  25 F= -.93037275E+03 E0= -.93037275E+03  d E =-.930373E+03  mag=    32.0000
  26 F= -.93036927E+03 E0= -.93036927E+03  d E =-.930369E+03  mag=    32.0000
  27 F= -.93031757E+03 E0= -.93031757E+03  d E =-.930318E+03  mag=    32.0000
   1 F= -.93037029E+03 E0= -.93037029E+03  d E =-.103276E-28  mag=    32.0000

       N       E                     dE             d eps       ncg     rms          rms(c)
DAV:   1    -0.930370288239E+03   -0.93037E+03   -0.34134E-04  1072   0.449E-02    0.330E-02
DAV:   2    -0.930370292782E+03   -0.45428E-05   -0.66126E-05  1080   0.257E-02    0.312E-02
DAV:   3    -0.930370294855E+03   -0.20734E-05   -0.29090E-05  1032   0.124E-02
   1 F= -.93037029E+03 E0= -.93037029E+03  d E =-.103276E-28  mag=    32.0000

  free  energy   TOTEN  =      -930.37029485 eV
  energy  without entropy=     -930.37029485  energy(sigma->0) =     -930.37029485
```

At this charge every ion could keep its nominal one. It started from PET-OMat's structure, slightly shaken. In 29 steps F fell by 0.75 eV, E0 ended at −930.3703 eV, and the largest force ended at 0.166 eV/Å. The cell's moment is 32.00 μB, against 32.00 without the defect. The relaxation and the second sampling of k took 208 min of wall time on 16 CPU cores.

Its atoms are Cl 1 to 73, Mn 74 to 81, Ni 82 to 89, Cu 90 to 97 and Zn 98 to 109. These are the relaxed atoms nearest to the defect, and any others that moved far, with the moments that VASP found in their spheres.

| Atom | From the defect (Å) | Offset x, y, z (Å) | Moved (Å) | Moment (μB) |
|---|---|---|---|---|
| Cl73 (the defect's) | 0.00 | 0.00 0.00 0.00 |  | 0.08 |
| Mn81 | 2.50 | 1.71 −0.71 1.67 | 0.53 | 4.58 |
| Mn76 | 2.51 | −1.16 −2.05 0.87 | 0.58 | 4.58 |
| Cl52 | 2.75 | 1.19 −2.47 −0.15 | 0.71 | 0.12 |
| Cl51 | 2.89 | 0.88 1.73 2.14 | 0.47 | 0.02 |
| Cl13 | 2.92 | −2.70 0.01 1.13 | 0.53 | 0.05 |
| Cl2 | 2.94 | −1.00 2.51 −1.17 | 0.15 | 0.02 |
| Cl36 | 3.13 | −1.03 −0.53 −2.90 | 0.15 | −0.09 |
| Cl59 | 3.14 | 2.15 1.01 −2.06 | 0.18 | −0.04 |
| Zn99 | 3.36 | −1.26 0.75 3.02 | 0.08 | 0.00 |
| Cl17 | 3.48 | −0.23 −1.42 3.17 | 0.24 | 0.04 |
| Cl49 | 4.10 | 3.99 −0.19 0.89 | 0.06 | 0.04 |
| Zn108 | 4.11 | 1.09 3.20 −2.34 | 0.14 | 0.01 |
| Zn101 | 4.14 | −2.07 1.66 −3.17 | 0.10 | 0.00 |
| Ni87 | 4.85 | 2.01 −4.38 0.54 | 0.40 | 1.65 |
| Mn77 | 5.16 | −4.45 −1.05 2.39 | 0.31 | 4.56 |
| Cl47 | 5.61 | −0.91 5.47 0.84 | 0.30 | 0.07 |

VASP's levels round the last filled one were these, in eV.

```
 spin component 1
 k-point     1 :       0.2300   -0.2300    0.5000
  band No.  band energies     occupation
    475       1.6672      1.00000
    476       1.7299      1.00000
    477       1.7913      1.00000
    478       1.9531      1.00000
    479       2.1185      1.00000
    480       2.4600      1.00000
    481       2.8578      0.00000
    482       2.8622      0.00000
    483       2.8943      0.00000
    484       2.9056      0.00000
    485       2.9684      0.00000
    486       2.9999      0.00000
 spin component 2
 k-point     1 :       0.2300   -0.2300    0.5000
  band No.  band energies     occupation
    443       0.9538      1.00000
    444       1.0194      1.00000
    445       1.0544      1.00000
    446       1.2190      1.00000
    447       1.3884      1.00000
    448       2.0163      1.00000
    449       4.3770      0.00000
    450       4.4018      0.00000
    451       4.4544      0.00000
    452       4.4633      0.00000
    453       4.4656      0.00000
    454       4.4925      0.00000
```

The mean potential at the atoms differs from the perfect cell's so that −0.087 eV is added to each, and the perfect cell's highest filled level, 1.504 eV, is taken away. The shares are from VASP's projections on the atoms.

| Spin | Band | Level (eV) | Filling | Atoms spanned | Largest shares |
|---|---|---|---|---|---|
| up | 476 | 0.14 | 1.00 | 14.2 | Mn74 15%, Mn79 14%, Cl73 8% |
| up | 477 | 0.20 | 1.00 | 7.5 | Mn80 26%, Mn75 18%, Cl48 11% |
| up | 478 | 0.36 | 1.00 | 7 | Cl73 31%, Mn81 11%, Cl51 11% |
| up | 479 | 0.53 | 1.00 | 7.7 | Cl73 24%, Mn77 17%, Cl13 16% |
| up | 480 | 0.87 | 1.00 | 5.4 | Cl73 37%, Cl52 17%, Ni87 6% |
| up | 481 | 1.27 | 0.00 | 5.3 | Cu93 32%, Cu97 27%, Cu90 5% |
| up | 482 | 1.27 | 0.00 | 4.3 | Cu97 37%, Cu93 29%, Cl70 4% |
| down | 448 | 0.43 | 1.00 | 2.9 | Cl73 57%, Cl52 9%, Ni87 7% |
| down | 449 | 2.79 | 0.00 | 1.3 | Ni86 87%, Cl37 4%, Cl41 4% |

VASP's potentials at the atoms were these, in eV.

```
       1 -95.9321       2 -96.1093       3 -96.1344       4 -96.1281       5 -96.0883
       6 -95.9399       7 -96.0106       8 -95.8627       9 -95.9835      10 -96.2390
      11 -95.9746      12 -95.7040      13 -95.6735      14 -95.9104      15 -95.8824
      16 -95.8206      17 -96.0296      18 -95.9175      19 -96.1292      20 -96.0559
      21 -95.9956      22 -96.1799      23 -96.1167      24 -96.2346      25 -95.9899
      26 -96.1962      27 -96.1756      28 -95.9819      29 -96.0198      30 -96.1852
      31 -96.0033      32 -96.3743      33 -96.3763      34 -96.2120      35 -95.9604
      36 -96.1846      37 -96.1450      38 -96.0362      39 -96.1538      40 -95.8710
      41 -96.2926      42 -96.0592      43 -95.9518      44 -95.3774      45 -95.7683
      46 -96.2049      47 -96.0512      48 -95.4783      49 -95.9370      50 -95.8219
      51 -95.7374      52 -95.5219      53 -95.9936      54 -95.9804      55 -96.1814
      56 -96.1250      57 -96.0409      58 -96.1274      59 -96.1776      60 -96.2611
      61 -95.7840      62 -96.1762      63 -96.1625      64 -95.9327      65 -95.9866
      66 -96.1680      67 -96.0089      68 -96.3751      69 -96.3547      70 -96.1916
      71 -95.9915      72 -96.1407      73 -94.4546      74 -76.7180      75 -76.7378
      76 -76.7694      77 -76.6452      78 -76.8636      79 -76.7783      80 -76.7148
      81 -76.7309      82 -95.0652      83 -95.0181      84 -95.0060      85 -95.1362
      86 -95.0778      87 -94.5873      88 -95.0457      89 -95.1592      90 -74.5956
      91 -74.5554      92 -74.4972      93 -74.6124      94 -74.5922      95 -74.5201
      96 -74.4937      97 -74.6084      98 -41.6361      99 -41.6063     100 -41.6038
     101 -41.6599     102 -41.6224     103 -41.6129     104 -41.6300     105 -41.5038
     106 -41.4526     107 -41.6304     108 -41.6697     109 -41.5782
```

The point-charge model gives +0.217 eV for the images. Beyond 6.23 Å the 53 far atoms' potentials differ from the model's by −0.092 V, with a scatter of 0.059 V. So E_corr = 0.217 − (−1)(−0.092) = +0.125 eV.

E_defect − E_perfect = −930.3703 − (−929.3027) = −1.068 eV.

With the second sampling of k the same atoms gave this.

```
   1 F= -.93035541E+03 E0= -.93035541E+03  d E =-.920885E-12  mag=    32.0000
```

There the difference is −930.3554 − (−929.2889) = −1.067 eV. The error bar is √(0.001² + 0.059² + 0.017²), which is rounded to 0.06 eV.

Against the pure elements, with E_F = 0, E_f = −1.068 + (0.125) − (−5.949) + (−1)(1.508) = 3.50 ± 0.06 eV. It becomes 3.50 − (0.02) = 3.48 eV when Cl-rich and 3.50 − (−0.97) = 4.47 eV when Cl-poor.

##### Charge −1, another start

VASP printed this energy after each step of the relaxation, in eV, and then these last iterations.

```
   1 F= -.92722753E+03 E0= -.92722751E+03  d E =-.256573E-04  mag=    32.0000
   1 F= -.92956753E+03 E0= -.92956753E+03  d E =-.929568E+03  mag=    32.0000
   2 F= -.92994047E+03 E0= -.92994047E+03  d E =-.929940E+03  mag=    32.0000
   3 F= -.93004039E+03 E0= -.93004039E+03  d E =-.930040E+03  mag=    32.0000
   4 F= -.93007509E+03 E0= -.93007509E+03  d E =-.930075E+03  mag=    32.0000
   5 F= -.93009265E+03 E0= -.93009265E+03  d E =-.930093E+03  mag=    32.0000
   6 F= -.93010302E+03 E0= -.93010302E+03  d E =-.930103E+03  mag=    32.0000
   7 F= -.93010901E+03 E0= -.93010901E+03  d E =-.930109E+03  mag=    32.0000
   8 F= -.93010862E+03 E0= -.93010862E+03  d E =-.930109E+03  mag=    32.0000
   9 F= -.93011784E+03 E0= -.93011784E+03  d E =-.930118E+03  mag=    32.0000
  10 F= -.93011712E+03 E0= -.93011712E+03  d E =-.930117E+03  mag=    32.0000
  11 F= -.93012303E+03 E0= -.93012303E+03  d E =-.930123E+03  mag=    32.0000
  12 F= -.93011896E+03 E0= -.93011896E+03  d E =-.930119E+03  mag=    32.0000
  13 F= -.93012475E+03 E0= -.93012475E+03  d E =-.930125E+03  mag=    32.0000
  14 F= -.93012076E+03 E0= -.93012076E+03  d E =-.930121E+03  mag=    32.0000
  15 F= -.93012801E+03 E0= -.93012801E+03  d E =-.930128E+03  mag=    32.0000
  16 F= -.93012950E+03 E0= -.93012950E+03  d E =-.930130E+03  mag=    32.0000
  17 F= -.93013116E+03 E0= -.93013116E+03  d E =-.930131E+03  mag=    32.0000
  18 F= -.93013279E+03 E0= -.93013279E+03  d E =-.930133E+03  mag=    32.0000
  19 F= -.93013771E+03 E0= -.93013771E+03  d E =-.930138E+03  mag=    32.0000
  20 F= -.93012059E+03 E0= -.93012059E+03  d E =-.930121E+03  mag=    32.0000
  21 F= -.93015082E+03 E0= -.93015082E+03  d E =-.930151E+03  mag=    32.0000
  22 F= -.93015936E+03 E0= -.93015936E+03  d E =-.930159E+03  mag=    32.0000
  23 F= -.93012394E+03 E0= -.93012394E+03  d E =-.930124E+03  mag=    32.0000
  24 F= -.93016576E+03 E0= -.93016576E+03  d E =-.930166E+03  mag=    32.0000
  25 F= -.93016103E+03 E0= -.93016103E+03  d E =-.930161E+03  mag=    32.0000
  26 F= -.93017761E+03 E0= -.93017761E+03  d E =-.930178E+03  mag=    32.0000
  27 F= -.93017959E+03 E0= -.93017959E+03  d E =-.930180E+03  mag=    32.0000
  28 F= -.93017916E+03 E0= -.93017916E+03  d E =-.930179E+03  mag=    32.0000
  29 F= -.93017852E+03 E0= -.93017852E+03  d E =-.930179E+03  mag=    32.0000
  30 F= -.93018462E+03 E0= -.93018462E+03  d E =-.930185E+03  mag=    32.0000
  31 F= -.93018529E+03 E0= -.93018529E+03  d E =-.930185E+03  mag=    32.0000
  32 F= -.93018637E+03 E0= -.93018637E+03  d E =-.930186E+03  mag=    32.0000
  33 F= -.93019075E+03 E0= -.93019075E+03  d E =-.930191E+03  mag=    32.0000
   1 F= -.93019213E+03 E0= -.93019213E+03  d E =-.414471E-28  mag=    32.0000
   1 F= -.92988606E+03 E0= -.92988606E+03  d E =-.432757E-33  mag=    32.0000
   1 F= -.93018323E+03 E0= -.93018323E+03  d E =-.538557E-45  mag=    32.0000

       N       E                     dE             d eps       ncg     rms          rms(c)
...
DAV:  19    -0.930184496637E+03   -0.41180E-02   -0.66114E-02  2768   0.703E-01    0.387E-01
DAV:  20    -0.930183896898E+03    0.59974E-03   -0.51341E-03  3136   0.291E-01    0.259E-01
DAV:  21    -0.930183248972E+03    0.64793E-03   -0.49986E-04  1360   0.285E-01    0.175E-01
DAV:  22    -0.930182913534E+03    0.33544E-03   -0.49306E-03  2536   0.575E-01    0.152E-01
DAV:  23    -0.930183353418E+03   -0.43988E-03   -0.56994E-03  2640   0.197E-01    0.169E-01
DAV:  24    -0.930183227309E+03    0.12611E-03   -0.18437E-04  1104   0.562E-02
   1 F= -.93018323E+03 E0= -.93018323E+03  d E =-.538557E-45  mag=    32.0000

  free  energy   TOTEN  =      -930.18322731 eV
  energy  without entropy=     -930.18322731  energy(sigma->0) =     -930.18322731
```

At this charge every ion could keep its nominal one. It started from PET-MAD's structure, slightly shaken. In 37 steps F fell by 2.96 eV, E0 ended at −930.1832 eV, and the largest force ended at 0.098 eV/Å. The cell's moment is 32.00 μB, against 32.00 without the defect. The relaxation and the second sampling of k took 157 min of wall time on 16 CPU cores.

Its atoms are Cl 1 to 73, Mn 74 to 81, Ni 82 to 89, Cu 90 to 97 and Zn 98 to 109. These are the relaxed atoms nearest to the defect, and any others that moved far, with the moments that VASP found in their spheres.

| Atom | From the defect (Å) | Offset x, y, z (Å) | Moved (Å) | Moment (μB) |
|---|---|---|---|---|
| Cl73 (the defect's) | 0.00 | 0.00 0.00 0.00 |  | 0.23 |
| Cu93 | 2.20 | 0.45 2.02 −0.75 | 1.13 | 0.55 |
| Cl30 | 2.79 | 2.23 0.79 −1.49 | 0.89 | 0.25 |
| Cl57 | 2.83 | 0.38 −2.67 0.85 | 0.33 | 0.04 |
| Cl26 | 2.89 | −1.80 −0.70 −2.15 | 0.28 | 0.04 |
| Cl25 | 2.93 | 0.47 0.88 2.75 | 0.33 | −0.01 |
| Cl71 | 2.93 | −1.76 2.32 −0.30 | 0.21 | −0.02 |
| Cl64 | 3.26 | −2.69 −0.89 1.61 | 0.13 | 0.00 |
| Cu91 | 3.40 | 0.86 −0.01 −3.29 | 0.30 | 0.63 |
| Mn78 | 3.49 | 1.42 −1.49 2.82 | 0.11 | 4.59 |
| Cu96 | 3.78 | −2.42 1.49 −2.49 | 0.24 | −0.64 |
| Cl29 | 3.80 | 1.53 −2.14 −2.74 | 0.09 | 0.07 |
| Cl28 | 3.90 | 3.49 −0.83 1.53 | 0.08 | 0.04 |
| Cl34 | 3.91 | −0.12 2.02 −3.35 | 0.15 | 0.08 |
| Cu92 | 5.01 | 4.00 1.59 −2.57 | 0.43 | 0.60 |
| Cl62 | 5.29 | 4.79 −0.68 −2.15 | 0.33 | 0.15 |
| Cl27 | 5.54 | 2.99 0.50 −4.64 | 0.35 | 0.10 |

On the way, 9 of the magnetic ions' moments turned over, so this energy also has that change of spin order in it.

VASP's levels round the last filled one were these, in eV.

```
 spin component 1
 k-point     1 :       0.2300   -0.2300    0.5000
  band No.  band energies     occupation
    475       1.4870      1.00000
    476       1.5058      1.00000
    477       1.5333      1.00000
    478       1.6039      1.00000
    479       1.7695      1.00000
    480       1.8280      1.00000
    481       3.0071      0.00000
    482       4.3830      0.00000
    483       4.4748      0.00000
    484       4.4989      0.00000
    485       4.5573      0.00000
    486       4.5883      0.00000
 spin component 2
 k-point     1 :       0.2300   -0.2300    0.5000
  band No.  band energies     occupation
    443       1.3973      1.00000
    444       1.4421      1.00000
    445       1.4795      1.00000
    446       1.5757      1.00000
    447       1.8035      1.00000
    448       1.8676      1.00000
    449       2.8807      0.00000
    450       2.9512      0.00000
    451       3.0562      0.00000
    452       3.0998      0.00000
    453       3.1225      0.00000
    454       3.1672      0.00000
```

The mean potential at the atoms differs from the perfect cell's so that −0.092 eV is added to each, and the perfect cell's highest filled level, 1.504 eV, is taken away. The shares are from VASP's projections on the atoms.

| Spin | Band | Level (eV) | Filling | Atoms spanned | Largest shares |
|---|---|---|---|---|---|
| up | 479 | 0.17 | 1.00 | 5.7 | Cl73 39%, Cl26 12%, Cl30 6% |
| up | 480 | 0.23 | 1.00 | 5.6 | Cl73 37%, Cl30 16%, Cu92 7% |
| up | 481 | 1.41 | 0.00 | 1.9 | Cu96 70%, Cl67 8%, Cl26 7% |
| down | 447 | 0.21 | 1.00 | 4.2 | Cl73 46%, Cl25 10%, Cu94 10% |
| down | 448 | 0.27 | 1.00 | 5.9 | Cl73 37%, Cu92 13%, Mn74 5% |
| down | 449 | 1.29 | 0.00 | 3.6 | Cu97 41%, Cu95 31%, Cl66 7% |

VASP's potentials at the atoms were these, in eV.

```
       1 -96.2169       2 -96.0698       3 -96.1043       4 -96.1860       5 -96.1863
       6 -96.0733       7 -95.8477       8 -96.0341       9 -96.0736      10 -96.1413
      11 -95.9999      12 -96.1554      13 -96.1444      14 -96.1320      15 -96.1293
      16 -96.1045      17 -96.0983      18 -96.1816      19 -96.0598      20 -96.0951
      21 -96.0474      22 -95.9515      23 -95.9995      24 -96.1877      25 -96.1071
      26 -95.9656      27 -95.4468      28 -96.0479      29 -95.8750      30 -96.3935
      31 -95.2268      32 -95.9063      33 -95.1481      34 -95.5048      35 -95.1857
      36 -95.9799      37 -96.1962      38 -95.9617      39 -96.1092      40 -96.2146
      41 -96.1971      42 -96.1069      43 -95.9154      44 -96.1057      45 -96.1276
      46 -96.1386      47 -96.1313      48 -96.1357      49 -96.1752      50 -96.1448
      51 -96.1534      52 -96.1331      53 -96.1144      54 -96.1558      55 -95.9298
      56 -96.0860      57 -96.1613      58 -95.9654      59 -96.0211      60 -95.9908
      61 -96.1003      62 -95.9070      63 -95.9595      64 -96.0103      65 -95.7435
      66 -96.1427      67 -95.8461      68 -96.0458      69 -96.1812      70 -96.2734
      71 -96.3419      72 -96.1670      73 -94.8627      74 -76.9091      75 -76.9568
      76 -76.9498      77 -76.9547      78 -77.0314      79 -76.9844      80 -76.9701
      81 -76.9764      82 -95.1639      83 -95.0365      84 -94.7194      85 -94.8279
      86 -95.1584      87 -95.2046      88 -94.7136      89 -94.9699      90 -74.3962
      91 -74.3437      92 -73.9708      93 -73.8952      94 -74.0951      95 -74.5500
      96 -74.4330      97 -74.5581      98 -41.6288      99 -41.7330     100 -41.7071
     101 -41.5586     102 -41.5997     103 -41.5096     104 -41.6255     105 -41.7393
     106 -41.7387     107 -41.5827     108 -41.6742     109 -41.5299
```

The point-charge model gives +0.217 eV for the images. Beyond 6.23 Å the 55 far atoms' potentials differ from the model's by −0.094 V, with a scatter of 0.061 V. So E_corr = 0.217 − (−1)(−0.094) = +0.123 eV.

E_defect − E_perfect = −930.1832 − (−929.3027) = −0.880 eV.

With the second sampling of k the same atoms gave this.

```
   1 F= -.93018695E+03 E0= -.93018695E+03  d E =-.719696E-35  mag=    32.0001
```

There the difference is −930.1870 − (−929.2889) = −0.898 eV. The error bar is √(0.018² + 0.061² + 0.012²), which is rounded to 0.07 eV.

Against the pure elements, with E_F = 0, E_f = −0.880 + (0.123) − (−5.949) + (−1)(1.508) = 3.68 ± 0.07 eV. It becomes 3.68 − (0.02) = 3.67 eV when Cl-rich and 3.68 − (−0.97) = 4.65 eV when Cl-poor. The first start shown for this charge has a formation energy lower by 0.185 eV, and that one counts.

##### Its transition levels

Its lowest states cross where E_F = (3.50 − (2.21))/1 = 1.29 eV, from 0 to −1.

### All the formation energies

| Defect | Charge | Cl-rich (eV) | Cl-poor (eV) | Error bar (eV) |
|---|---|---|---|---|
| Mn vacancy | 0 | 0.66 | 2.63 | 0.01 |
| Mn vacancy | −1 | 1.19 | 3.16 | 0.07 |
| Mn vacancy | −2 | 2.29 | 4.27 | 0.19 |
| Mn interstitial | +2 | 1.34 | −0.63 | 0.20 |
| Mn-on-Zn antisite | +1 | 0.07 | 0.07 | 0.05 |
| Mn-on-Zn antisite | 0 | 0.12 | 0.12 | 0.04 |
| Mn-on-Cu antisite | +1 | 0.06 | 0.06 | 0.06 |
| Mn-on-Cu antisite | 0 | 0.17 | 0.17 | 0.01 |
| Mn-on-Ni antisite | +1 | 0.15 | 0.15 | 0.05 |
| Mn-on-Ni antisite | 0 | 0.07 | 0.07 | 0.01 |
| Zn vacancy | +1 | 0.74 | 2.71 | 0.17 |
| Zn vacancy | 0 | 0.53 | 2.50 | 0.01 |
| Zn vacancy | −1 | 1.14 | 3.11 | 0.07 |
| Zn vacancy | −2 | 2.32 | 4.30 | 0.21 |
| Zn interstitial | +2 | 1.38 | −0.59 | 0.16 |
| Zn interstitial | +1 | 2.27 | 0.30 | 0.07 |
| Zn interstitial | 0 | 3.24 | 1.27 | 0.01 |
| Zn-on-Mn antisite | 0 | 0.03 | 0.04 | 0.01 |
| Zn-on-Ni antisite | 0 | 0.03 | 0.03 | 0.01 |
| Cu vacancy | −1 | 1.96 | 3.94 | 0.06 |
| Cu vacancy | −2 | 2.58 | 4.55 | 0.22 |
| Cu interstitial | +2 | 1.49 | −0.48 | 0.15 |
| Cu interstitial | +1 | 1.34 | −0.63 | 0.04 |
| Cu interstitial | 0 | 2.08 | 0.11 | 0.01 |
| Cu-on-Mn antisite | 0 | 0.14 | 0.14 | 0.01 |
| Cu-on-Zn antisite | 0 | −0.04 | −0.04 | 0.01 |
| Cu-on-Ni antisite | 0 | 0.16 | 0.16 | 0.01 |
| Ni vacancy | +1 | 0.26 | 2.23 | 0.08 |
| Ni vacancy | 0 | 0.46 | 2.43 | 0.01 |
| Ni vacancy | −1 | 1.10 | 3.07 | 0.04 |
| Ni vacancy | −2 | 2.22 | 4.19 | 0.17 |
| Ni interstitial | +2 | 1.41 | −0.56 | 0.18 |
| Ni interstitial | 0 | 3.19 | 1.22 | 0.01 |
| Ni-on-Mn antisite | 0 | 0.00 | 0.00 | 0.01 |
| Ni-on-Zn antisite | 0 | −0.05 | −0.05 | 0.01 |
| Ni-on-Cu antisite | 0 | −0.01 | −0.01 | 0.01 |
| Ni-on-Cu antisite | −1 | 1.69 | 1.69 | 0.18 |
| Cl vacancy | +1 | 0.89 | −0.09 | 0.06 |
| Cl vacancy | 0 | 1.50 | 0.51 | 0.01 |
| Cl vacancy | −1 | 3.14 | 2.15 | 0.10 |
| Cl interstitial | +1 | 3.11 | 4.09 | 0.13 |
| Cl interstitial | 0 | 2.19 | 3.18 | 0.01 |
| Cl interstitial | −1 | 3.48 | 4.47 | 0.06 |

These are for a Fermi level at the valence band's top, and each grows by its charge times the Fermi level.

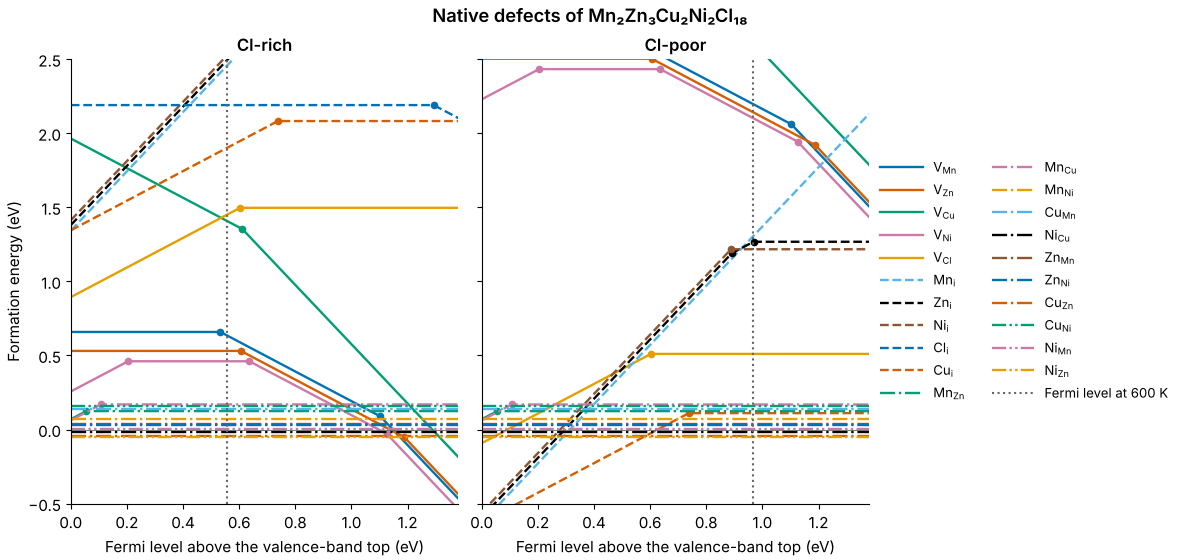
Each defect's formation energy against the Fermi level, in the lowest of the charge states that gave an energy, under Cl-rich and Cl-poor conditions. A line's slope is the charge, and a dot is a transition level. Vacancies (V) are solid, interstitials (i) dashed and antisites dash-dotted. The dotted line is the Fermi level at which the undoped crystal is neutral at 600 K. Lines above 2.5 eV or below −0.5 eV are cut off.

| Defect | Transition levels (eV above the valence band's top) |
|---|---|
| Mn vacancy | (0/−1) at 0.53 ± 0.07; (−1/−2) at 1.10 ± 0.20 (at 0 a hole is on a host Mn 3.5 Å away) (at −1 the hole is on a host Mn 3.5 Å away) |
| Mn interstitial | +2 throughout, of the charges tried |
| Mn-on-Zn antisite | (+1/0) at 0.06 ± 0.06 |
| Mn-on-Cu antisite | (+1/0) at 0.11 ± 0.06 |
| Mn-on-Ni antisite | 0 throughout, of the charges tried |
| Zn vacancy | (0/−1) at 0.61 ± 0.07; (−1/−2) at 1.19 ± 0.22 (at 0 a hole is on a host Mn 3.6 Å away) (at −1 the hole is on a host Mn 3.6 Å away) |
| Zn interstitial | (+2/+1) at 0.89 ± 0.17; (+1/0) at 0.97 ± 0.07 |
| Cu vacancy | (−1/−2) at 0.61 ± 0.23 |
| Cu-on-Mn antisite | 0 throughout, of the charges tried |
| Ni vacancy | (+1/0) at 0.20 ± 0.08; (0/−1) at 0.64 ± 0.03; (−1/−2) at 1.13 ± 0.17 (at +1 a hole is on a host Mn 3.6 Å away) (at 0 a hole is on a host Mn 3.6 Å away) (at −1 the hole is on a host Mn 3.5 Å away) |
| Ni interstitial | (+2/0) at 0.89 ± 0.09 (at 0 an electron is on a host Cu 3.7 Å away) |
| Ni-on-Cu antisite | 0 throughout, of the charges tried |
| Cl vacancy | (+1/0) at 0.60 ± 0.06 |
| Cl interstitial | (0/−1) at 1.29 ± 0.06 |
| Zn-on-Mn antisite | only 0 is known (no energy for charge −1) |
| Zn-on-Ni antisite | 0 throughout, of the charges tried |
| Cu interstitial | (+1/0) at 0.74 ± 0.04 |
| Cu-on-Zn antisite | 0 throughout, of the charges tried |
| Cu-on-Ni antisite | only 0 is known (no energy for charge −1) |
| Ni-on-Mn antisite | only 0 is known (no energy for charge +1) |
| Ni-on-Zn antisite | 0 throughout, of the charges tried |

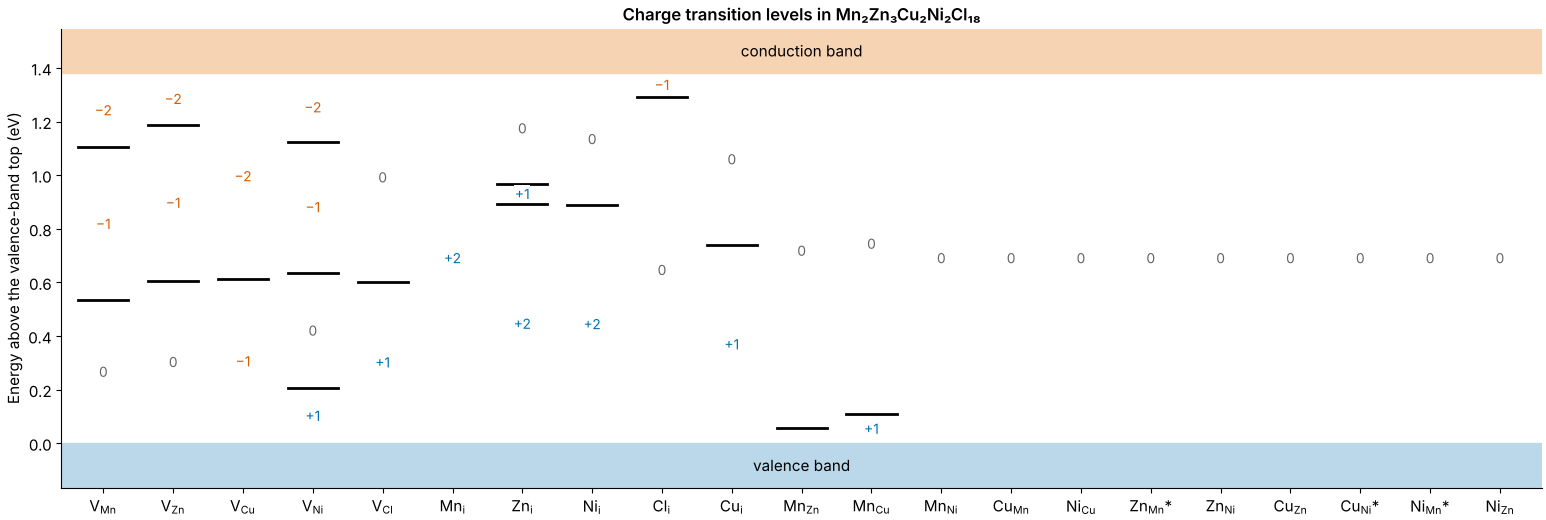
Each defect's transition levels in the gap, as black bars, with the charge that it takes for a Fermi level between them. Only some charges were tried, so a level can be missing, most of all for a dear defect. A defect without a bar keeps one of those charges across the gap, and a range too narrow for a label has none. A star marks one for which some charge gave no energy, so that its levels may be incomplete or misplaced.

### Disorder that keeps the composition

A set of defects that changes neither the composition nor the charge has an energy that depends on no chemical potential or band edge. Its members are far apart, and take the cheapest of their calculated charges that cancel, one for each kind. Where a charge gave no energy, that can force unlikely ones, and the sum is only an upper bound. In its error bar their changes with k add with their signs. A set whose energy is negative means that this ordering isn't the lowest, so the equilibrium below is only formal.

| Set | Defects | Their E_f against the pure elements (eV) | Sum (eV) | For each defect (eV) |
|---|---|---|---|---|
| Zn–Ni exchange | Zn-on-Ni antisite at 0, Ni-on-Zn antisite at 0 | (−0.08) + (0.06) | −0.02 ± 0.01 | −0.01 |
| Mn–Ni exchange | Mn-on-Ni antisite at 0, Ni-on-Mn antisite at 0 | (−1.79) + (1.86) | 0.07 ± 0.01 | 0.04 |
| Cu–Ni exchange | Cu-on-Ni antisite at 0, Ni-on-Cu antisite at 0 | (1.64) + (−1.49) | 0.15 ± 0.01 | 0.07 |
| Mn–Zn exchange | Mn-on-Zn antisite at 0, Zn-on-Mn antisite at 0 | (−1.62) + (1.78) | 0.16 ± 0.05 | 0.08 |
| Mn–Cu exchange | Mn-on-Cu antisite at 0, Cu-on-Mn antisite at 0 | (−3.16) + (3.47) | 0.31 ± 0.01 | 0.15 |
| Schottky set | 18 × Cl vacancy at 0, 2 × Cu vacancy at −1, 2 × Mn vacancy at 0, 2 × Ni vacancy at +1, 3 × Zn vacancy at 0 | 18 × (1.48) + 2 × (4.17) + 2 × (6.19) + 2 × (3.93) + 3 × (4.32), with 27 atoms returned to the crystal at −1.256 each | 34.29 ± 0.23 | 1.27 |
| Cu Frenkel pair | Cu vacancy at −1, Cu interstitial at +1 | (4.17) + (−0.86) | 3.31 ± 0.08 | 1.65 |
| Zn Frenkel pair | Zn vacancy at −1, Zn interstitial at +1 | (4.93) + (−1.52) | 3.41 ± 0.10 | 1.70 |
| Ni Frenkel pair | Ni vacancy at −2, Ni interstitial at +2 | (5.90) + (−2.27) | 3.63 ± 0.25 | 1.82 |
| Mn Frenkel pair | Mn vacancy at −2, Mn interstitial at +2 | (7.83) + (−4.19) | 3.64 ± 0.28 | 1.82 |
| Cl Frenkel pair | Cl vacancy at 0, Cl interstitial at 0 | (1.48) + (2.21) | 3.69 ± 0.01 | 1.84 |

### A larger supercell

The error bars leave out the supercell's size, so the leading defects were relaxed again in 216 atoms, a cell with edges of 15.65, 17.46 and 18.69 Å. Only the directions in which it grew are tested. Each started from the smaller cell's displacements, with the k-point (0.230, −0.230, 0.333).

The perfect supercell's runs took 90 min of wall time on 60 CPU cores. VASP's last iterations for it, and its energy in eV, were these.

```
       N       E                     dE             d eps       ncg     rms          rms(c)
...
DAV:  28    -0.185863958243E+04   -0.42962E-03   -0.10266E-02  4245   0.186E-01    0.724E-01
DAV:  29    -0.185863599400E+04    0.35884E-02   -0.65938E-04  2430   0.371E-01    0.655E-01
DAV:  30    -0.185862440121E+04    0.11593E-01   -0.26996E-02  6075   0.138E+00    0.596E-01
DAV:  31    -0.185862435137E+04    0.49838E-04   -0.28999E-02  5970   0.394E-01    0.622E-01
DAV:  32    -0.185862470833E+04   -0.35696E-03   -0.93116E-03  4710   0.196E-01    0.463E-01
DAV:  33    -0.185862434622E+04    0.36211E-03   -0.53179E-04  2205   0.754E-02
   1 F= -.18586243E+04 E0= -.18586243E+04  d E =-.463512E-14  mag=    56.0054

  free  energy   TOTEN  =     -1858.62434622 eV
  energy  without entropy=    -1858.62434622  energy(sigma->0) =    -1858.62434622
```

It printed this electrostatic potential at each atom, as an electron's energy in eV. Its atoms are Cl 1 to 144, Mn 145 to 160, Ni 161 to 176, Cu 177 to 192 and Zn 193 to 216.

```
       1 -96.2003       2 -96.1110       3 -96.1218       4 -96.1467       5 -96.1733
       6 -96.0694       7 -95.9383       8 -96.1043       9 -96.0909      10 -96.2211
      11 -96.0856      12 -96.1020      13 -96.0701      14 -96.1006      15 -96.0929
      16 -96.0871      17 -96.0884      18 -96.1495      19 -96.1537      20 -96.1489
      21 -96.1172      22 -96.1581      23 -96.1690      24 -96.2267      25 -96.1066
      26 -96.1266      27 -96.1257      28 -96.0696      29 -95.9479      30 -96.1154
      31 -95.9237      32 -96.3279      33 -96.3172      34 -96.1226      35 -95.9248
      36 -96.1466      37 -96.2082      38 -96.1672      39 -96.1370      40 -96.1622
      41 -96.1836      42 -96.1415      43 -95.9423      44 -96.0835      45 -96.0826
      46 -96.2273      47 -96.0435      48 -96.1006      49 -96.0777      50 -96.1104
      51 -96.1035      52 -96.0848      53 -96.0960      54 -96.1569      55 -96.1625
      56 -96.1432      57 -96.1805      58 -96.1690      59 -96.1912      60 -96.2366
      61 -96.0629      62 -96.1343      63 -96.1106      64 -96.0060      65 -95.9390
      66 -96.1135      67 -95.9301      68 -96.3325      69 -96.3262      70 -96.1201
      71 -95.9296      72 -96.1566      73 -96.1959      74 -96.1051      75 -96.1343
      76 -96.1552      77 -96.1853      78 -96.0945      79 -95.9413      80 -96.0897
      81 -96.1036      82 -96.2152      83 -96.0925      84 -96.1067      85 -96.0804
      86 -96.1079      87 -96.1071      88 -96.0883      89 -96.0947      90 -96.1521
      91 -96.1415      92 -96.1333      93 -96.1276      94 -96.1659      95 -96.1853
      96 -96.2300      97 -96.0983      98 -96.1178      99 -96.1050     100 -96.0907
     101 -95.9535     102 -96.1202     103 -95.9285     104 -96.3349     105 -96.3248
     106 -96.1228     107 -95.9350     108 -96.1513     109 -96.1877     110 -96.0582
     111 -96.1220     112 -96.1434     113 -96.1780     114 -96.0140     115 -95.9467
     116 -96.1116     117 -96.1087     118 -96.2283     119 -96.1602     120 -96.1196
     121 -96.0713     122 -96.1074     123 -96.0973     124 -96.1005     125 -96.0896
     126 -96.1457     127 -96.1356     128 -96.1374     129 -96.0692     130 -96.1538
     131 -96.1691     132 -96.2333     133 -96.1737     134 -96.1163     135 -96.1191
     136 -96.1330     137 -95.9479     138 -96.1151     139 -95.9301     140 -96.3339
     141 -96.3216     142 -96.1173     143 -95.9329     144 -96.1422     145 -76.9541
     146 -76.9386     147 -76.9437     148 -76.9555     149 -77.1858     150 -76.9276
     151 -76.9458     152 -76.9584     153 -76.9569     154 -76.9820     155 -76.9583
     156 -76.9626     157 -76.7479     158 -76.9768     159 -76.9566     160 -76.9642
     161 -95.1616     162 -95.1857     163 -95.0250     164 -95.1320     165 -95.1723
     166 -95.1660     167 -95.0337     168 -95.1440     169 -95.1671     170 -95.1835
     171 -95.0404     172 -95.1464     173 -95.1587     174 -95.2109     175 -95.0266
     176 -95.1364     177 -74.5928     178 -74.4882     179 -74.4444     180 -74.5731
     181 -74.5811     182 -74.4844     183 -74.4446     184 -74.5717     185 -74.6051
     186 -74.4918     187 -74.4808     188 -74.5777     189 -74.5877     190 -74.4794
     191 -74.4472     192 -74.5750     193 -41.6590     194 -41.6787     195 -41.6882
     196 -41.6651     197 -41.6578     198 -41.5784     199 -41.6694     200 -41.6890
     201 -41.6969     202 -41.6853     203 -41.6972     204 -41.5781     205 -41.6744
     206 -41.6859     207 -41.7024     208 -41.6685     209 -41.6963     210 -41.5870
     211 -41.6679     212 -41.6795     213 -41.6930     214 -41.6426     215 -41.6615
     216 -41.5860
```

#### The Cu-on-Zn antisite at 0

VASP's energies, step by step, were these.

```
   1 F= -.18579126E+04 E0= -.18579126E+04  d E =-.215850E-30  mag=    65.0057
   1 F= -.18579388E+04 E0= -.18579388E+04  d E =-.185794E+04  mag=    65.0000
   2 F= -.18579436E+04 E0= -.18579436E+04  d E =-.185794E+04  mag=    65.0000
   3 F= -.18579469E+04 E0= -.18579469E+04  d E =-.185795E+04  mag=    65.0000
   4 F= -.18579518E+04 E0= -.18579518E+04  d E =-.185795E+04  mag=    65.0000
   5 F= -.18579493E+04 E0= -.18579493E+04  d E =-.185795E+04  mag=    65.0000
   6 F= -.18579503E+04 E0= -.18579503E+04  d E =-.185795E+04  mag=    65.0000
   7 F= -.18579523E+04 E0= -.18579523E+04  d E =-.185795E+04  mag=    65.0000
   8 F= -.18579518E+04 E0= -.18579518E+04  d E =-.185795E+04  mag=    65.0000
   9 F= -.18579499E+04 E0= -.18579499E+04  d E =-.185795E+04  mag=    65.0000
  10 F= -.18579507E+04 E0= -.18579507E+04  d E =-.185795E+04  mag=    65.0000
  11 F= -.18579508E+04 E0= -.18579508E+04  d E =-.185795E+04  mag=    65.0000
  12 F= -.18579526E+04 E0= -.18579526E+04  d E =-.185795E+04  mag=    65.0000
   1 F= -.18579525E+04 E0= -.18579525E+04  d E =-.332448E-20  mag=    65.0000

  free  energy   TOTEN  =     -1857.95254890 eV
  energy  without entropy=    -1857.95254890  energy(sigma->0) =    -1857.95254890
```

The difference from the perfect cell is −1857.9525 − (−1858.6244) = 0.672 eV. So the formation energy changes by (0.672) − (0.681) = −0.01 eV. The relaxation took 56 min of wall time on 60 CPU cores.

#### The Ni-on-Zn antisite at 0

VASP's energies, step by step, were these.

```
   1 F= -.18602709E+04 E0= -.18602709E+04  d E =-.259784E-33  mag=    66.0034
   1 F= -.18602899E+04 E0= -.18602899E+04  d E =-.186029E+04  mag=    66.0000
   2 F= -.18602949E+04 E0= -.18602949E+04  d E =-.186029E+04  mag=    66.0000
   3 F= -.18602848E+04 E0= -.18602848E+04  d E =-.186028E+04  mag=    66.0000
   4 F= -.18602978E+04 E0= -.18602978E+04  d E =-.186030E+04  mag=    66.0000
   5 F= -.18602643E+04 E0= -.18602643E+04  d E =-.186026E+04  mag=    66.0000
   6 F= -.18602973E+04 E0= -.18602973E+04  d E =-.186030E+04  mag=    66.0000
   7 F= -.18602989E+04 E0= -.18602989E+04  d E =-.186030E+04  mag=    66.0000
   8 F= -.18602988E+04 E0= -.18602988E+04  d E =-.186030E+04  mag=    66.0000
   9 F= -.18602985E+04 E0= -.18602985E+04  d E =-.186030E+04  mag=    66.0000
  10 F= -.18602936E+04 E0= -.18602936E+04  d E =-.186029E+04  mag=    66.0000
  11 F= -.18603001E+04 E0= -.18603001E+04  d E =-.186030E+04  mag=    66.0000
  12 F= -.18602998E+04 E0= -.18602998E+04  d E =-.186030E+04  mag=    66.0000
   1 F= -.18603014E+04 E0= -.18603014E+04  d E =-.220757E-22  mag=    66.0000

  free  energy   TOTEN  =     -1860.30139627 eV
  energy  without entropy=    -1860.30139627  energy(sigma->0) =    -1860.30139627
```

The difference from the perfect cell is −1860.3014 − (−1858.6244) = −1.677 eV. So the formation energy changes by (−1.677) − (−1.667) = −0.01 eV. The relaxation took 56 min of wall time on 60 CPU cores.

The tables and diagrams keep the smaller cell's energies, so that all the defects are treated alike.

### Equilibrium

A charge state's concentration is its sites per cm³ times exp(−E_f/kT), held below the number of sites, which a defect's charges share, and the Fermi level is where all charges cancel. Different defects don't compete for a site. Only the chosen site and its equivalents are counted. The entropy of vibrations and of spins is left out, as are clusters of defects. Free carriers follow Boltzmann's statistics in one parabolic valley, whose mass comes from the curvatures along x, y and z at the band's very edge. Those are taken from the calculation that relaxed the crystal with no Hubbard term and parallel spins. In a band this undercounts the states, and so the carriers, if there are several valleys, other bands near the edge, or a heavy direction between the axes. For holes the inverse masses along x, y and z are 0.052, 0.178 and 0.073, so the mass is (1² × 19.23 × 5.62 × 13.70)^(1/3) = 11.40, where the first factor is the edge's degeneracy. For electrons the inverse masses along x, y and z are 0.063, 0.073 and 0.021, so the mass is (1² × 15.87 × 13.70 × 47.62)^(1/3) = 21.80, where the first factor is the edge's degeneracy. With a net moment each edge is taken to have one spin, so a band offers (2πmkT/h²)^(3/2) states, which at 600 K is 1.4×10²¹ cm⁻³ for holes and 3.6×10²¹ cm⁻³ for electrons. The temperatures are chosen to show the trend, and aren't a recipe for growth. In molecular dynamics with a machine-learned potential this polymorph melts at or below 1000 K, and it may decompose sooner, so any figure for that temperature or above is for a crystal that wouldn't exist.

#### Cl-rich

|  | 450 K | 600 K | 750 K | 900 K | E_f at 600 K (eV) |
|---|---|---|---|---|---|
| Fermi level (eV) | 0.55 | 0.56 | 0.56 | 0.57 |  |
| Ni-on-Zn antisite at 0 (cm⁻³) | 7.0×10²⁰ | 6.5×10²⁰ | 6.1×10²⁰ | 5.8×10²⁰ | −0.05 |
| Cu-on-Zn antisite at 0 (cm⁻³) | 6.7×10²⁰ | 6.2×10²⁰ | 5.9×10²⁰ | 5.7×10²⁰ | −0.04 |
| Ni-on-Cu antisite at 0 (cm⁻³) | 5.2×10²⁰ | 5.0×10²⁰ | 4.9×10²⁰ | 4.8×10²⁰ | −0.01 |
| Ni-on-Mn antisite at 0 (cm⁻³) | 4.2×10²⁰ | 4.2×10²⁰ | 4.3×10²⁰ | 4.3×10²⁰ | 0.00 |
| Zn-on-Ni antisite at 0 (cm⁻³) | 2.6×10²⁰ | 3.0×10²⁰ | 3.3×10²⁰ | 3.5×10²⁰ | 0.03 |
| Zn-on-Mn antisite at 0 (cm⁻³) | 2.6×10²⁰ | 3.0×10²⁰ | 3.3×10²⁰ | 3.4×10²⁰ | 0.03 |
| Mn-on-Ni antisite at 0 (cm⁻³) | 1.3×10²⁰ | 1.9×10²⁰ | 2.3×10²⁰ | 2.6×10²⁰ | 0.07 |
| Mn-on-Zn antisite at 0 (cm⁻³) | 3.4×10¹⁹ | 7.3×10¹⁹ | 1.1×10²⁰ | 1.5×10²⁰ | 0.12 |
| Cu-on-Mn antisite at 0 (cm⁻³) | 2.5×10¹⁹ | 5.9×10¹⁹ | 9.5×10¹⁹ | 1.3×10²⁰ | 0.14 |
| Cu-on-Ni antisite at 0 (cm⁻³) | 1.4×10¹⁹ | 3.8×10¹⁹ | 6.8×10¹⁹ | 9.9×10¹⁹ | 0.16 |
| Mn-on-Cu antisite at 0 (cm⁻³) | 1.1×10¹⁹ | 3.2×10¹⁹ | 6.0×10¹⁹ | 8.9×10¹⁹ | 0.17 |
| Ni vacancy at 0 (cm⁻³) | 6.1×10¹⁵ | 1.2×10¹⁷ | 7.1×10¹⁷ | 2.3×10¹⁸ | 0.46 |
| Zn vacancy at 0 (cm⁻³) | 1.0×10¹⁵ | 3.1×10¹⁶ | 2.4×10¹⁷ | 9.4×10¹⁷ | 0.53 |
| Ni vacancy at −1 (cm⁻³) | 6.2×10¹⁴ | 2.5×10¹⁶ | 2.3×10¹⁷ | 1.0×10¹⁸ | 0.54 |
| Free holes (cm⁻³) | 6.5×10¹⁴ | 3.0×10¹⁶ | 3.1×10¹⁷ | 1.6×10¹⁸ |  |
| Free electrons (cm⁻³) | 1.1×10¹² | 4.2×10¹⁴ | 1.6×10¹⁶ | 1.9×10¹⁷ |  |
| Fermi level after cooling to 300 K (eV) | 0.47 | 0.43 | 0.41 | 0.40 |  |
| Free holes after cooling (cm⁻³) | 7.0×10¹² | 2.9×10¹³ | 6.4×10¹³ | 1.0×10¹⁴ |  |
| Free electrons after cooling (cm⁻³) | 5.6×10⁵ | 1.3×10⁵ | 6.1×10⁴ | 3.9×10⁴ |  |

The neutrality was solved again 300 times, with each formation energy drawn independently from its error bar. The middle 68% of those put the Fermi level at 600 K at 0.53 to 0.57 eV and the Ni-on-Zn antisite at 0 at 6.1×10²⁰ to 6.8×10²⁰ cm⁻³, and after cooling gave 8.6×10¹² to 1.1×10¹⁴ free holes and 3.6×10⁴ to 4.6×10⁵ free electrons per cm³.

When Cl-rich, the Ni-on-Zn antisite at 0 fills 73% of the sites equivalent to its own at 600 K, which is beyond the dilute limit, so the figures only show that such disorder is easy.

#### Cl-poor

|  | 450 K | 600 K | 750 K | 900 K | E_f at 600 K (eV) |
|---|---|---|---|---|---|
| Fermi level (eV) | 0.98 | 0.96 | 0.94 | 0.92 |  |
| Ni-on-Zn antisite at 0 (cm⁻³) | 7.0×10²⁰ | 6.5×10²⁰ | 6.1×10²⁰ | 5.8×10²⁰ | −0.05 |
| Cu-on-Zn antisite at 0 (cm⁻³) | 6.7×10²⁰ | 6.2×10²⁰ | 5.9×10²⁰ | 5.7×10²⁰ | −0.04 |
| Ni-on-Cu antisite at 0 (cm⁻³) | 5.3×10²⁰ | 5.1×10²⁰ | 4.9×10²⁰ | 4.8×10²⁰ | −0.01 |
| Ni-on-Mn antisite at 0 (cm⁻³) | 4.1×10²⁰ | 4.2×10²⁰ | 4.3×10²⁰ | 4.3×10²⁰ | 0.00 |
| Zn-on-Ni antisite at 0 (cm⁻³) | 2.6×10²⁰ | 3.0×10²⁰ | 3.3×10²⁰ | 3.5×10²⁰ | 0.03 |
| Zn-on-Mn antisite at 0 (cm⁻³) | 2.5×10²⁰ | 3.0×10²⁰ | 3.3×10²⁰ | 3.4×10²⁰ | 0.04 |
| Mn-on-Ni antisite at 0 (cm⁻³) | 1.3×10²⁰ | 1.9×10²⁰ | 2.3×10²⁰ | 2.6×10²⁰ | 0.07 |
| Cu interstitial at 0 (cm⁻³) | 4.8×10¹⁹ | 9.3×10¹⁹ | 1.3×10²⁰ | 1.7×10²⁰ | 0.11 |
| Mn-on-Zn antisite at 0 (cm⁻³) | 3.5×10¹⁹ | 7.4×10¹⁹ | 1.1×10²⁰ | 1.5×10²⁰ | 0.12 |
| Cu-on-Mn antisite at 0 (cm⁻³) | 2.5×10¹⁹ | 5.8×10¹⁹ | 9.5×10¹⁹ | 1.3×10²⁰ | 0.14 |
| Cu-on-Ni antisite at 0 (cm⁻³) | 1.4×10¹⁹ | 3.8×10¹⁹ | 6.8×10¹⁹ | 9.9×10¹⁹ | 0.16 |
| Mn-on-Cu antisite at 0 (cm⁻³) | 1.1×10¹⁹ | 3.2×10¹⁹ | 6.0×10¹⁹ | 9.0×10¹⁹ | 0.17 |
| Cu interstitial at +1 (cm⁻³) | 8.4×10¹⁶ | 1.2×10¹⁸ | 5.7×10¹⁸ | 1.7×10¹⁹ | 0.34 |
| Cl vacancy at 0 (cm⁻³) | 1.7×10¹⁵ | 4.6×10¹⁶ | 3.3×10¹⁷ | 1.2×10¹⁸ | 0.51 |
| Free holes (cm⁻³) | 8.4×10⁹ | 1.1×10¹³ | 8.9×10¹⁴ | 1.8×10¹⁶ |  |
| Free electrons (cm⁻³) | 8.4×10¹⁶ | 1.2×10¹⁸ | 5.7×10¹⁸ | 1.7×10¹⁹ |  |
| Fermi level after cooling to 300 K (eV) | 1.02 | 1.03 | 1.03 | 1.04 |  |
| Free holes after cooling (cm⁻³) | 4.0×10³ | 2.8×10³ | 2.3×10³ | 1.9×10³ |  |
| Free electrons after cooling (cm⁻³) | 9.9×10¹⁴ | 1.4×10¹⁵ | 1.7×10¹⁵ | 2.1×10¹⁵ |  |

The neutrality was solved again 300 times, with each formation energy drawn independently from its error bar. The middle 68% of those put the Fermi level at 600 K at 0.94 to 0.98 eV and the Ni-on-Zn antisite at 0 at 6.1×10²⁰ to 6.8×10²⁰ cm⁻³, and after cooling gave 1.4×10³ to 6.5×10³ free holes and 6.1×10¹⁴ to 2.7×10¹⁵ free electrons per cm³.

When Cl-poor, the Ni-on-Zn antisite at 0 fills 73% of the sites equivalent to its own at 600 K, which is beyond the dilute limit, so the figures only show that such disorder is easy.

In cooling, each kind of defect keeps the number that it had when hot, and only its charge changes.

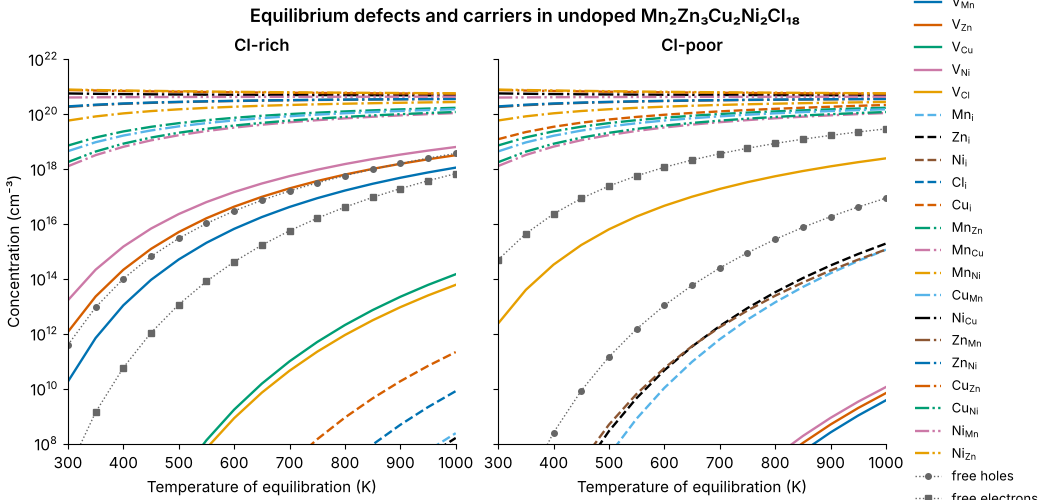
The concentrations of defects, summed over their charge states, and of carriers, if the crystal reaches equilibrium at each temperature. The formation energies and chemical potentials are those at 0 K. Two defects that compensate each other have nearly the same curve, so one can hide the other. What stays below the axis is left out.

### Limits on doping

Doping moves the Fermi level towards a band, which makes the defects of opposite sign cheaper, and it stops where one of them costs nothing. Each limit is taken at the point of the chemical potentials' region that favours it most, which a linear programme finds, and which can lie between corners. For p-type doping that is Δμ = −5.53 eV for Mn, −3.79 eV for Zn, −2.20 eV for Cu, −3.68 eV for Ni and 0.02 eV for Cl. For n-type doping that is Δμ = −4.37 eV for Mn, −2.62 eV for Zn, −1.04 eV for Cu, −2.51 eV for Ni and −0.57 eV for Cl. No native donor forbids p-type doping under the best conditions: the first, the Mn-on-Cu antisite at +1, would cost nothing only with the Fermi level 0.06 eV inside the band. No native acceptor forbids n-type doping under the best conditions: the first, the Ni-on-Cu antisite at −1 (tied with the Ni vacancy at −2), would cost nothing only with the Fermi level 0.31 eV inside the band. This says nothing of whether a suitable dopant exists.

### Limits

The supercell has 108 atoms. In 216 atoms the energy changed by −0.01 eV for the Cu-on-Zn antisite at 0 and −0.01 eV for the Ni-on-Zn antisite at 0. Each kind was calculated on one site, from one start for each charge, except for the few that were started again, where the lowest corrected formation energy counts. Clusters and impurities are left out, so the commonest defect is only that among defects of single atoms. The diagrams, the sets and the equilibrium lack the Zn-on-Mn antisite at −1, Zn-on-Cu antisite at 0, Cu-on-Ni antisite at −1 and Ni-on-Mn antisite at +1, for which no run reached a usable energy. In 5 of the states that count the energy had nearly stopped falling, but a force of over 0.1 eV/Å was left. The Zn-on-Cu antisite has no usable state. The error bars cover the k-points, the charge correction and the unfinished relaxation, and leave out the cell's size, the functional and any lower minimum that no start found. The gap of 1.38 eV is that of r²SCAN+rVV10+U, against 2.43 eV in HSE06, and the free carriers and doping limits depend on it. Charges beyond those listed weren't tried. Semilocal DFT tends to bind holes on anions too weakly. Self-trapping wasn't tried. The filling of the shells with U wasn't controlled, so part of an energy's change with k may be a change of filling. Spin–orbit coupling is left out. The balance between an ion's charges, and so the levels and chemical potentials, depends on U. Only one of the polymorph's orderings was used, and it stands for orderings with 75% of the weight at 300 K. The ions' moments start with 4 Mn + 2 Ni up and 2 Ni + 4 Cu down in the cell of 54 atoms, an order taken from the study of its magnetism. A Hubbard term is added, with U − J = 1.7 eV on the d shell of Mn (fitted to give half of HSE06's gap), 2.3 eV on the d shell of Ni (fitted so that the shell has HSE06's moment) and 3.3 eV on the d shell of Cu (fitted so that the shell has HSE06's moment), in the crystal and in every phase that holds those elements.

## Optical transitions of the defects in polymorph F2 of Mn₂Zn₃Cu₂Ni₂Cl₁₈

Light moves an electron faster than the atoms can follow. So a defect absorbs at its level's distance from a band plus the energy by which its new charge then relaxes, and emits at that distance less the relaxation of its old one. Each of those relaxation energies needs one charge calculated with the atoms where the other charge had left them.

The supercell of 108 atoms, the settings of VASP's r²SCAN+rVV10+U, the formation energy and the crystal's chemical potentials are those of the native point defects. There the perfect cell's energy was −929.3027 eV, and the band edges gave E_v = 1.508 eV and a gap of 1.38 eV.

In such a cell the atoms screen the old charge q′, and only the electrons screen the new one, q. A unit charge's images cost 0.4494 eV with the electronic permittivity (the mean over directions of the one that DFT gave for the dielectric response, with principal values of 3.43, 3.43 and 3.43) and 0.2167 eV with the static one, so the relaxed atoms hold a charge p = −q′(1 − 0.2167/0.4494). After Gake, Kumagai, Freysoldt and Oba, the correction is then the old charge's own, less 0.4494(q′ + p)², plus 0.4494(q + p)², less (q + p)C + (q − q′)C′. C is the constant by which the sudden change of potential at the far atoms differs from a point charge's, and C′ is the old charge's such constant, from its table. That point charge is put on the atom with the largest share of the orbital, if that is over a quarter, and otherwise on the defect. A transition's error bar has those two constants' scatter and the two states' change with k. Levels in the gap were taken with common defects first. The list needn't be complete, and some of its defects may be rare.

### The Cu interstitial (+1/0)

Among the native defects, the two relaxed states gave these values.

| State | E_defect − E_perfect (eV) | Far atoms' constant (V) | E_corr (eV) | E_f against the pure elements, at E_F = 0 (eV) |
|---|---|---|---|---|
| Cu interstitial at +1 | −12.071 | −0.069 | 0.286 | −0.86 |
| Cu interstitial at 0 | −9.539 | 0.000 | 0.000 | −0.12 |

At charge +1, with the atoms of charge 0, VASP ended with these iterations and levels, in eV.

```
       N       E                     dE             d eps       ncg     rms          rms(c)
...
DAV:  31    -0.940764869204E+03   -0.50346E-03   -0.13618E-02  2424   0.369E-01    0.129E+00
DAV:  32    -0.940762812106E+03    0.20571E-02   -0.36619E-03  2256   0.368E-01    0.625E-01
DAV:  33    -0.940763484547E+03   -0.67244E-03   -0.42051E-04  1264   0.307E-01    0.427E-01
DAV:  34    -0.940764058782E+03   -0.57423E-03   -0.10911E-03  1496   0.186E-01    0.199E-01
DAV:  35    -0.940764577366E+03   -0.51858E-03   -0.12983E-03  1872   0.167E-01    0.339E-01
DAV:  36    -0.940764536090E+03    0.41276E-04   -0.38333E-04  1192   0.831E-02
   1 F= -.94076454E+03 E0= -.94076231E+03  d E =-.444301E-02  mag=    32.0000

  free  energy   TOTEN  =      -940.76453609 eV
  energy  without entropy=     -940.76009308  energy(sigma->0) =     -940.76231458

 spin component 1
 k-point     1 :       0.2300   -0.2300    0.5000
  band No.  band energies     occupation
    476       1.5943      1.00000
    477       1.6217      1.00000
    478       1.6515      1.00000
    479       1.6751      0.99892
    480       1.6846      0.99170
    481       1.6978      0.92796
    482       1.7382      0.08142
    483       2.6198      0.00000
    484       2.6290      0.00000
    485       2.7261      0.00000
    486       2.8207      0.00000
    487       2.8262      0.00000
 spin component 2
 k-point     1 :       0.2300   -0.2300    0.5000
  band No.  band energies     occupation
    444       0.8880      1.00000
    445       0.9288      1.00000
    446       0.9490      1.00000
    447       0.9867      1.00000
    448       1.0348      1.00000
    449       1.0738      1.00000
    450       4.4557      0.00000
    451       4.4579      0.00000
    452       4.4846      0.00000
    453       4.4991      0.00000
    454       4.5160      0.00000
    455       4.5194      0.00000
```

This single point took 17 min of wall time on 16 CPU cores. Its potentials at the atoms were these, and are compared with those of the old charge's relaxed cell. Its atoms are Cl 1 to 72, Mn 73 to 80, Ni 81 to 88, Cu 89 to 97 and Zn 98 to 109.

```
       1 -96.0345       2 -95.9130       3 -95.9851       4 -96.0480       5 -96.0892
       6 -95.8890       7 -96.3794       8 -95.9053       9 -95.9097      10 -96.3169
      11 -95.8857      12 -95.9718      13 -95.9716      14 -96.3184      15 -95.9692
      16 -95.9294      17 -95.9759      18 -96.0304      19 -96.0052      20 -95.9912
      21 -95.9208      22 -96.0277      23 -95.9702      24 -96.2285      25 -95.9663
      26 -97.0074      27 -96.9188      28 -95.9510      29 -96.4198      30 -96.5561
      31 -96.0404      32 -96.3329      33 -96.3412      34 -96.5436      35 -95.9503
      36 -95.9896      37 -96.0354      38 -95.9258      39 -96.0673      40 -95.9703
      41 -96.0462      42 -95.9087      43 -95.8983      44 -95.8929      45 -95.9054
      46 -96.2176      47 -95.8810      48 -95.9150      49 -95.8829      50 -95.9394
      51 -95.9124      52 -95.8789      53 -95.9654      54 -96.0621      55 -96.0402
      56 -96.0502      57 -96.1311      58 -96.0825      59 -96.0016      60 -96.3251
      61 -95.9033      62 -96.2970      63 -96.2712      64 -95.9345      65 -95.9219
      66 -96.0629      67 -95.9768      68 -96.2066      69 -96.1972      70 -96.0767
      71 -96.0411      72 -96.0229      73 -76.7843      74 -76.7842      75 -76.8129
      76 -76.8872      77 -76.8162      78 -76.7945      79 -76.7885      80 -76.7941
      81 -95.0141      82 -95.0082      83 -94.9613      84 -94.9968      85 -95.0017
      86 -94.9747      87 -94.9827      88 -94.9798      89 -74.7911      90 -73.2464
      91 -74.6512      92 -74.6920      93 -74.7957      94 -74.4439      95 -74.6623
      96 -74.4975      97 -73.0857      98 -41.5759      99 -41.5828     100 -41.6065
     101 -41.4722     102 -41.4836     103 -41.7396     104 -41.5695     105 -41.4968
     106 -41.5083     107 -41.5370     108 -41.5209     109 -41.4802
```

Here p = 0.000, and C = 0.068 V with a scatter of 0.035 V, so the correction is 0.000 − 0.4494 × (0.000)² + 0.4494 × (1.000)² − (1.000)(0.068) − (+1)(0.000) = +0.381 eV. Charge +1 then relaxes by (−940.7623 + (0.381)) − (−941.3736 + (0.286)) = 0.71 eV.

At charge 0, with the atoms of charge +1, VASP ended with these iterations and levels, in eV.

```
       N       E                     dE             d eps       ncg     rms          rms(c)
DAV:   1    -0.938343709099E+03   -0.93834E+03   -0.22167E-02  1176   0.185E-01    0.231E+00
DAV:   2    -0.938340735293E+03    0.29738E-02   -0.53254E-03  1152   0.337E-01    0.121E+00
DAV:   3    -0.938340830404E+03   -0.95111E-04   -0.55735E-03  1136   0.167E-01
   1 F= -.93834083E+03 E0= -.93833380E+03  d E =-.140633E-01  mag=    33.0000

  free  energy   TOTEN  =      -938.34083040 eV
  energy  without entropy=     -938.32676706  energy(sigma->0) =     -938.33379873

 spin component 1
 k-point     1 :       0.2300   -0.2300    0.5000
  band No.  band energies     occupation
    477       1.4841      1.00000
    478       1.5589      1.00000
    479       1.5879      1.00000
    480       2.1171      1.00000
    481       2.2481      1.00000
    482       3.2193      0.58174
    483       3.2314      0.25782
    484       3.2382      0.12929
    485       3.2486      0.03115
    486       3.3021      0.00000
    487       3.3128      0.00000
    488       3.3383      0.00000
 spin component 2
 k-point     1 :       0.2300   -0.2300    0.5000
  band No.  band energies     occupation
    444       1.3934      1.00000
    445       1.4102      1.00000
    446       1.5056      1.00000
    447       1.5716      1.00000
    448       2.1240      1.00000
    449       2.1316      1.00000
    450       4.0726      0.00000
    451       4.2062      0.00000
    452       4.2214      0.00000
    453       4.2257      0.00000
    454       4.3973      0.00000
    455       4.4116      0.00000
```

This single point took 21 min of wall time on 16 CPU cores. Its potentials at the atoms were these, and are compared with those of the old charge's relaxed cell. Its atoms are Cl 1 to 72, Mn 73 to 80, Ni 81 to 88, Cu 89 to 97 and Zn 98 to 109.

```
       1 -96.1481       2 -96.3186       3 -96.0412       4 -96.1486       5 -96.0802
       6 -96.2325       7 -95.6218       8 -96.2632       9 -96.1757      10 -95.9358
      11 -96.2823      12 -96.1412      13 -96.1089      14 -96.0656      15 -96.0951
      16 -96.1586      17 -96.0752      18 -96.0824      19 -96.1672      20 -95.9549
      21 -96.1836      22 -96.0943      23 -96.2068      24 -95.9013      25 -96.4527
      26 -95.9466      27 -95.8468      28 -96.1596      29 -95.6405      30 -96.0351
      31 -95.7950      32 -96.0612      33 -96.0093      34 -95.6795      35 -95.7354
      36 -96.1543      37 -96.1291      38 -96.3154      39 -96.0311      40 -96.1333
      41 -96.0730      42 -96.3062      43 -95.6827      44 -96.1653      45 -96.1823
      46 -95.8579      47 -96.2961      48 -96.1277      49 -96.1108      50 -96.0726
      51 -96.1009      52 -96.1503      53 -96.0681      54 -96.0578      55 -96.1799
      56 -95.9651      57 -96.3938      58 -96.1668      59 -96.3425      60 -95.8502
      61 -96.1899      62 -95.7869      63 -95.6908      64 -96.3832      65 -95.6302
      66 -95.7428      67 -95.7079      68 -96.1132      69 -96.0774      70 -95.7926
      71 -95.9920      72 -96.2130      73 -77.1552      74 -77.0607      75 -76.9970
      76 -76.9760      77 -77.1536      78 -77.1500      79 -77.0152      80 -76.9732
      81 -95.0752      82 -95.3042      83 -94.8791      84 -95.0587      85 -95.0634
      86 -95.2683      87 -94.9174      88 -95.0946      89 -73.7828      90 -73.9031
      91 -74.1635      92 -73.1781      93 -73.1295      94 -74.1351      95 -73.9917
      96 -73.5591      97 -71.2000      98 -41.4922      99 -41.6642     100 -41.6386
     101 -41.7100     102 -41.7772     103 -41.3266     104 -41.4731     105 -41.6556
     106 -41.6433     107 -41.8166     108 -41.8547     109 -41.3339
```

Here p = −0.518, and C = −0.098 V with a scatter of 0.120 V, so the correction is 0.286 − 0.4494 × (0.482)² + 0.4494 × (−0.518)² − (−0.518)(−0.098) − (−1)(−0.069) = +0.182 eV. Charge 0 then relaxes by (−938.3338 + (0.182)) − (−938.8420 + (0.000)) = 0.69 eV. At these atoms the electron is spread widely enough to count as a band's, so the defect's own relaxation energy may be larger than this.

The level is the difference of the two formation energies, −0.12 − (−0.86) = 0.74 eV above the valence band. No band shape: the two structures differ by up to 4.9 Å, by a rebuilding or a change of site, so absorption and emission needn't belong to one cycle. A carrier spread out at the other charge's atoms, so the marked energies may be only bounds, with no band shape.

| The carrier comes from or goes to the | Zero-phonon line (eV) | Absorption (eV) | Emission (eV) | Width at 300 K (eV) |
|---|---|---|---|---|
| conduction band | 1.38 − 0.74 = 0.64 | 0.64 + 0.71 = 1.35 ± 0.04 | 0.64 − 0.69 = −0.05 ± 0.08 or less (so no light) |  |
| valence band | 0.74 | 0.74 + 0.69 = 1.43 ± 0.08 or more | 0.74 − 0.71 = 0.03 ± 0.04 |  |

### The Mn-on-Zn antisite (+1/0)

Among the native defects, the two relaxed states gave these values.

| State | E_defect − E_perfect (eV) | Far atoms' constant (V) | E_corr (eV) | E_f against the pure elements, at E_F = 0 (eV) |
|---|---|---|---|---|
| Mn-on-Zn antisite at +1 | −7.996 | −0.031 | 0.248 | −1.68 |
| Mn-on-Zn antisite at 0 | −6.185 | 0.000 | 0.000 | −1.62 |

At charge +1, with the atoms of charge 0, VASP ended with these iterations and levels, in eV.

```
       N       E                     dE             d eps       ncg     rms          rms(c)
...
DAV:  42    -0.937130212881E+03   -0.24690E-04   -0.29640E-03  2520   0.256E-01    0.788E-01
DAV:  43    -0.937130609931E+03   -0.39705E-03   -0.26522E-03  1600   0.154E-01    0.121E+00
DAV:  44    -0.937129406556E+03    0.12034E-02   -0.26377E-03  1552   0.171E-01    0.531E-01
DAV:  45    -0.937129887498E+03   -0.48094E-03   -0.77917E-04  1216   0.100E-01    0.632E-01
DAV:  46    -0.937129592005E+03    0.29549E-03   -0.13234E-03  1472   0.111E-01    0.265E-01
DAV:  47    -0.937129755822E+03   -0.16382E-03   -0.63379E-04  1216   0.625E-02
   1 F= -.93712976E+03 E0= -.93712356E+03  d E =-.123866E-01  mag=    37.9999

  free  energy   TOTEN  =      -937.12975582 eV
  energy  without entropy=     -937.11736924  energy(sigma->0) =     -937.12356253

 spin component 1
 k-point     1 :       0.2300   -0.2300    0.5000
  band No.  band energies     occupation
    474       1.3480      1.00000
    475       1.3517      1.00000
    476       1.3803      0.99999
    477       1.4079      0.98828
    478       1.4201      0.91965
    479       1.4309      0.73952
    480       1.4453      0.35256
    481       2.9527      0.00000
    482       2.9553      0.00000
    483       3.0444      0.00000
    484       3.0706      0.00000
    485       3.1582      0.00000
 spin component 2
 k-point     1 :       0.2300   -0.2300    0.5000
  band No.  band energies     occupation
    436       1.0289      1.00000
    437       1.0473      1.00000
    438       1.0671      1.00000
    439       1.0940      1.00000
    440       1.1391      1.00000
    441       1.1645      1.00000
    442       3.0079      0.00000
    443       4.2321      0.00000
    444       4.2396      0.00000
    445       4.2454      0.00000
    446       4.2545      0.00000
    447       4.2809      0.00000
```

This single point took 10 min of wall time on 16 CPU cores. Its potentials at the atoms were these, and are compared with those of the old charge's relaxed cell. Its atoms are Cl 1 to 72, Mn 73 to 81, Ni 82 to 89, Cu 90 to 97 and Zn 98 to 108.

```
       1 -96.1499       2 -96.1308       3 -96.0635       4 -96.0866       5 -96.1217
       6 -96.1119       7 -96.1608       8 -96.2459       9 -96.1713      10 -96.2817
      11 -96.1962      12 -96.2270      13 -96.1105      14 -96.1088      15 -96.1397
      16 -96.1761      17 -96.0814      18 -96.0484      19 -96.0201      20 -96.0231
      21 -96.0732      22 -95.9944      23 -96.0440      24 -96.1602      25 -96.2064
      26 -96.0337      27 -96.0313      28 -96.0854      29 -96.1736      30 -96.0161
      31 -95.7652      32 -96.1911      33 -96.1888      34 -96.0226      35 -95.7900
      36 -96.0246      37 -96.1733      38 -96.1177      39 -96.3672      40 -96.1666
      41 -96.1183      42 -96.1369      43 -95.8216      44 -96.1665      45 -96.2169
      46 -96.1621      47 -96.2022      48 -96.2112      49 -96.1803      50 -96.0900
      51 -96.1456      52 -96.1780      53 -96.1760      54 -96.1263      55 -96.0413
      56 -96.3112      57 -96.0782      58 -96.0289      59 -96.0469      60 -96.2744
      61 -96.2089      62 -96.0352      63 -96.0237      64 -96.0857      65 -95.8179
      66 -95.9724      67 -95.7900      68 -96.1784      69 -96.1510      70 -95.9680
      71 -95.8034      72 -96.0320      73 -77.2160      74 -77.1167      75 -77.1437
      76 -77.1930      77 -77.7236      78 -77.1865      79 -77.1499      80 -77.2503
      81 -77.2172      82 -95.0647      83 -95.2571      84 -94.8624      85 -94.9906
      86 -95.2007      87 -95.2465      88 -94.8833      89 -94.9873      90 -74.5312
      91 -74.5112      92 -74.3184      93 -74.4537      94 -74.5297      95 -74.3651
      96 -74.3322      97 -74.4157      98 -41.6335      99 -41.6300     100 -41.6391
     101 -41.5426     102 -41.6100     103 -41.6300     104 -41.6747     105 -41.6336
     106 -41.5560     107 -41.6146     108 -41.4570
```

Here p = 0.000, and C = 0.209 V with a scatter of 0.162 V, so the correction is 0.000 − 0.4494 × (0.000)² + 0.4494 × (1.000)² − (1.000)(0.209) − (+1)(0.000) = +0.241 eV. Charge +1 then relaxes by (−937.1236 + (0.241)) − (−937.2989 + (0.248)) = 0.17 eV. At these atoms the hole is spread widely enough to count as a band's, so the defect's own relaxation energy may be larger than this.

At charge 0, with the atoms of charge +1, VASP ended with these iterations and levels, in eV.

```
       N       E                     dE             d eps       ncg     rms          rms(c)
...
DAV:  25    -0.934899243900E+03   -0.21028E-03   -0.73970E-03  2640   0.826E-01    0.469E-01
DAV:  26    -0.934898937132E+03    0.30677E-03   -0.41280E-03  2912   0.275E-01    0.507E-01
DAV:  27    -0.934898296964E+03    0.64017E-03   -0.43325E-04  1224   0.156E-01    0.135E-01
DAV:  28    -0.934897657838E+03    0.63913E-03   -0.12326E-03  1624   0.396E-01    0.219E-01
DAV:  29    -0.934897861925E+03   -0.20409E-03   -0.45579E-03  2656   0.153E-01    0.205E-01
DAV:  30    -0.934897694915E+03    0.16701E-03   -0.19886E-04  1152   0.161E-01
   1 F= -.93489769E+03 E0= -.93489604E+03  d E =-.330971E-02  mag=    37.0000

  free  energy   TOTEN  =      -934.89769491 eV
  energy  without entropy=     -934.89438521  energy(sigma->0) =     -934.89604006

 spin component 1
 k-point     1 :       0.2300   -0.2300    0.5000
  band No.  band energies     occupation
    474       1.4534      1.00000
    475       1.4727      1.00000
    476       1.4956      1.00000
    477       1.5005      1.00000
    478       1.8961      1.00000
    479       2.8937      0.94135
    480       2.9380      0.05865
    481       3.0085      0.00000
    482       3.0180      0.00000
    483       3.2025      0.00000
    484       4.2685      0.00000
    485       4.2865      0.00000
 spin component 2
 k-point     1 :       0.2300   -0.2300    0.5000
  band No.  band energies     occupation
    437       1.0244      1.00000
    438       1.0426      1.00000
    439       1.0655      1.00000
    440       1.0917      1.00000
    441       1.1589      1.00000
    442       1.1810      1.00000
    443       2.9065      0.00000
    444       2.9983      0.00000
    445       3.0970      0.00000
    446       3.1176      0.00000
    447       4.2432      0.00000
    448       4.3066      0.00000
```

This single point took 8 min of wall time on 16 CPU cores. Its potentials at the atoms were these, and are compared with those of the old charge's relaxed cell. Its atoms are Cl 1 to 72, Mn 73 to 81, Ni 82 to 89, Cu 90 to 97 and Zn 98 to 108.

```
       1 -96.2346       2 -96.1444       3 -96.3227       4 -96.2229       5 -96.2059
       6 -96.1111       7 -95.5302       8 -96.0423       9 -96.1082      10 -95.9907
      11 -96.0416      12 -96.0495      13 -96.1333      14 -96.0475      15 -96.1395
      16 -96.0979      17 -96.1104      18 -96.1852      19 -96.1313      20 -96.2950
      21 -96.1173      22 -96.1561      23 -96.1808      24 -96.2226      25 -96.0907
      26 -96.0266      27 -96.0365      28 -96.0688      29 -95.5151      30 -96.0047
      31 -95.9201      32 -96.3109      33 -96.2444      34 -96.0085      35 -95.9166
      36 -96.1833      37 -96.1683      38 -96.1218      39 -95.6146      40 -96.1026
      41 -96.1174      42 -96.0757      43 -96.0481      44 -96.1189      45 -96.1117
      46 -96.2064      47 -96.1077      48 -96.1260      49 -96.1164      50 -96.1334
      51 -96.2060      52 -96.1380      53 -96.0294      54 -96.0536      55 -96.0781
      56 -95.6216      57 -96.0117      58 -96.0675      59 -96.1693      60 -95.9842
      61 -96.1447      62 -96.0414      63 -96.0215      64 -96.0696      65 -96.0562
      66 -96.0883      67 -95.8511      68 -96.2980      69 -96.2866      70 -96.0806
      71 -95.9099      72 -96.1556      73 -76.9960      74 -76.9812      75 -76.9887
      76 -76.9659      77 -76.1359      78 -76.9553      79 -76.9672      80 -76.9540
      81 -77.0185      82 -95.2309      83 -95.1707      84 -95.0458      85 -95.1323
      86 -94.9814      87 -95.2232      88 -95.0007      89 -95.1246      90 -74.4764
      91 -74.2179      92 -74.4339      93 -74.5762      94 -74.4701      95 -74.5269
      96 -74.4111      97 -74.3812      98 -41.6179      99 -41.7181     100 -41.6708
     101 -41.6910     102 -41.6944     103 -41.6007     104 -41.6693     105 -41.6966
     106 -41.6411     107 -41.6826     108 -41.6530
```

Here p = −0.518, and C = −0.047 V with a scatter of 0.049 V, so the correction is 0.248 − 0.4494 × (0.482)² + 0.4494 × (−0.518)² − (−0.518)(−0.047) − (−1)(−0.031) = +0.208 eV. Charge 0 then relaxes by (−934.8960 + (0.208)) − (−935.4878 + (0.000)) = 0.80 eV.

The level is the difference of the two formation energies, −1.62 − (−1.68) = 0.06 eV above the valence band. A carrier spread out at the other charge's atoms, so the marked energies may be only bounds, with no band shape.

| The carrier comes from or goes to the | Zero-phonon line (eV) | Absorption (eV) | Emission (eV) | Width at 300 K (eV) |
|---|---|---|---|---|
| conduction band | 1.38 − 0.06 = 1.33 | 1.33 + 0.17 = 1.49 ± 0.17 or more | 1.33 − 0.80 = 0.53 ± 0.07 |  |
| valence band | 0.06 | 0.06 + 0.80 = 0.86 ± 0.07 | 0.06 − 0.17 = −0.11 ± 0.17 or less (so no light) |  |

### The Mn-on-Cu antisite (+1/0)

Among the native defects, the two relaxed states gave these values.

| State | E_defect − E_perfect (eV) | Far atoms' constant (V) | E_corr (eV) | E_f against the pure elements, at E_F = 0 (eV) |
|---|---|---|---|---|
| Mn-on-Cu antisite at +1 | −8.727 | −0.029 | 0.246 | −3.27 |
| Mn-on-Cu antisite at 0 | −6.865 | 0.000 | 0.000 | −3.16 |

At charge +1, with the atoms of charge 0, VASP ended with these iterations and levels, in eV.

```
       N       E                     dE             d eps       ncg     rms          rms(c)
...
DAV:  27    -0.937528465374E+03   -0.69565E-02   -0.10155E-01  2640   0.683E-01    0.442E-01
DAV:  28    -0.937529173983E+03   -0.70861E-03   -0.77038E-03  2592   0.261E-01    0.360E-01
DAV:  29    -0.937528633531E+03    0.54045E-03   -0.68169E-04  1464   0.340E-01    0.317E-01
DAV:  30    -0.937528435827E+03    0.19770E-03   -0.84940E-03  2640   0.115E+00    0.256E-01
DAV:  31    -0.937528684084E+03   -0.24826E-03   -0.49451E-03  2816   0.493E-01    0.114E-01
DAV:  32    -0.937528817235E+03   -0.13315E-03   -0.16687E-03  2072   0.115E-01
   1 F= -.93752882E+03 E0= -.93752702E+03  d E =-.360344E-02  mag=    31.0000

  free  energy   TOTEN  =      -937.52881723 eV
  energy  without entropy=     -937.52521379  energy(sigma->0) =     -937.52701551

 spin component 1
 k-point     1 :       0.2300   -0.2300    0.5000
  band No.  band energies     occupation
    471       1.6221      1.00000
    472       1.6267      1.00000
    473       1.6735      1.00000
    474       1.6799      1.00000
    475       1.6852      1.00000
    476       1.7171      1.00000
    477       2.4937      0.00000
    478       2.5771      0.00000
    479       2.5860      0.00000
    480       2.7252      0.00000
    481       2.7360      0.00000
    482       2.8382      0.00000
 spin component 2
 k-point     1 :       0.2300   -0.2300    0.5000
  band No.  band energies     occupation
    440       0.7543      1.00000
    441       0.7793      1.00000
    442       0.7890      1.00000
    443       0.8094      1.00000
    444       0.8239      1.00000
    445       0.9805      0.93460
    446       1.0232      0.06540
    447       2.9925      0.00000
    448       4.3968      0.00000
    449       4.4433      0.00000
    450       4.4557      0.00000
    451       4.5107      0.00000
```

This single point took 5 min of wall time on 16 CPU cores. Its potentials at the atoms were these, and are compared with those of the old charge's relaxed cell. Its atoms are Cl 1 to 72, Mn 73 to 81, Ni 82 to 89, Cu 90 to 96 and Zn 97 to 108.

```
       1 -96.0569       2 -96.0012       3 -96.0753       4 -95.9900       5 -96.1983
       6 -95.8968       7 -96.0684       8 -95.8604       9 -95.9561      10 -96.4303
      11 -95.8702      12 -95.8963      13 -95.8768      14 -96.0049      15 -95.9297
      16 -95.8621      17 -95.9501      18 -96.0766      19 -96.0829      20 -96.1315
      21 -96.0671      22 -96.3116      23 -96.0753      24 -96.4689      25 -95.9087
      26 -96.1751      27 -96.8604      28 -96.0071      29 -96.1377      30 -96.7454
      31 -96.7197      32 -96.5280      33 -96.4391      34 -96.3367      35 -96.7146
      36 -96.2791      37 -96.1183      38 -95.9480      39 -96.0361      40 -95.9568
      41 -96.0592      42 -95.8707      43 -96.1227      44 -95.8867      45 -95.8750
      46 -96.1766      47 -95.8763      48 -95.8825      49 -95.8428      50 -95.9167
      51 -95.9200      52 -95.8707      53 -95.8628      54 -95.9941      55 -96.1465
      56 -96.0585      57 -95.9554      58 -96.1725      59 -96.0533      60 -96.2075
      61 -95.9516      62 -96.8619      63 -96.1700      64 -95.8939      65 -96.0816
      66 -96.3398      67 -96.0415      68 -96.4307      69 -96.5073      70 -96.7638
      71 -96.0393      72 -96.1598      73 -76.7693      74 -76.7663      75 -76.7329
      76 -76.7391      77 -79.0178      78 -76.7611      79 -76.7137      80 -76.6920
      81 -76.7297      82 -95.0751      83 -94.9695      84 -95.3903      85 -95.1953
      86 -95.0236      87 -94.9676      88 -95.1432      89 -95.1680      90 -74.9796
      91 -74.7580      92 -74.8563      93 -74.6293      94 -74.7664      95 -74.5407
      96 -74.8493      97 -41.6840      98 -41.5121      99 -41.5659     100 -41.6514
     101 -41.5676     102 -41.5908     103 -41.5599     104 -41.4590     105 -41.5162
     106 -41.5676     107 -41.5184     108 -41.6176
```

Here p = 0.000, and C = 0.049 V with a scatter of 0.052 V, so the correction is 0.000 − 0.4494 × (0.000)² + 0.4494 × (1.000)² − (1.000)(0.049) − (+1)(0.000) = +0.401 eV. Charge +1 then relaxes by (−937.5270 + (0.401)) − (−938.0296 + (0.246)) = 0.66 eV.

At charge 0, with the atoms of charge +1, VASP ended with these iterations and levels, in eV.

```
       N       E                     dE             d eps       ncg     rms          rms(c)
...
DAV:  26    -0.935526987545E+03    0.78041E-04   -0.31469E-02  2936   0.916E-01    0.377E-01
DAV:  27    -0.935527152993E+03   -0.16545E-03   -0.26050E-03  2152   0.125E-01    0.338E-01
DAV:  28    -0.935526697595E+03    0.45540E-03   -0.13147E-04  1128   0.191E-01    0.307E-01
DAV:  29    -0.935525793840E+03    0.90375E-03   -0.26676E-03  2136   0.455E-01    0.149E-01
DAV:  30    -0.935526291902E+03   -0.49806E-03   -0.49607E-03  2632   0.170E-01    0.124E-01
DAV:  31    -0.935526233447E+03    0.58454E-04   -0.22971E-04  1096   0.833E-02
   1 F= -.93552623E+03 E0= -.93552623E+03  d E =-.893045E-18  mag=    28.0001

  free  energy   TOTEN  =      -935.52623345 eV
  energy  without entropy=     -935.52623345  energy(sigma->0) =     -935.52623345

 spin component 1
 k-point     1 :       0.2300   -0.2300    0.5000
  band No.  band energies     occupation
    470       1.3820      1.00000
    471       1.3948      1.00000
    472       1.4307      1.00000
    473       1.4402      1.00000
    474       1.4529      1.00000
    475       1.4690      1.00000
    476       2.8252      0.00000
    477       2.9154      0.00000
    478       2.9254      0.00000
    479       2.9827      0.00000
    480       3.0802      0.00000
    481       3.0886      0.00000
 spin component 2
 k-point     1 :       0.2300   -0.2300    0.5000
  band No.  band energies     occupation
    442       1.2005      1.00000
    443       1.2731      1.00000
    444       1.3004      1.00000
    445       1.3064      1.00000
    446       2.0023      1.00000
    447       3.2244      1.00000
    448       4.2458      0.00000
    449       4.2610      0.00000
    450       4.2705      0.00000
    451       4.2734      0.00000
    452       4.2823      0.00000
    453       4.3141      0.00000
```

This single point took 13 min of wall time on 16 CPU cores. Its potentials at the atoms were these, and are compared with those of the old charge's relaxed cell. Its atoms are Cl 1 to 72, Mn 73 to 81, Ni 82 to 89, Cu 90 to 96 and Zn 97 to 108.

```
       1 -96.2649       2 -96.1851       3 -96.1779       4 -96.1981       5 -96.1143
       6 -96.1249       7 -95.9080       8 -96.1594       9 -96.0782      10 -96.0859
      11 -96.1435      12 -96.1128      13 -96.1315      14 -96.0638      15 -96.1934
      16 -96.1328      17 -96.0348      18 -96.0857      19 -96.1557      20 -96.1083
      21 -96.0330      22 -96.0334      23 -96.1827      24 -96.0458      25 -96.1252
      26 -96.2463      27 -95.4435      28 -96.0132      29 -95.8725      30 -96.1448
      31 -95.2599      32 -96.2696      33 -96.3357      34 -96.0704      35 -95.2896
      36 -96.1082      37 -96.2675      38 -96.1758      39 -96.2242      40 -96.2427
      41 -96.2101      42 -96.1725      43 -95.8698      44 -96.1278      45 -96.1538
      46 -96.3017      47 -96.1440      48 -96.1309      49 -96.1520      50 -96.1236
      51 -96.1805      52 -96.1151      53 -96.1161      54 -96.1828      55 -96.0912
      56 -96.1453      57 -96.1113      58 -96.1951      59 -96.2222      60 -96.2873
      61 -96.0599      62 -95.4862      63 -96.2242      64 -96.1273      65 -95.9066
      66 -96.0882      67 -96.0712      68 -96.3729      69 -96.2525      70 -96.1446
      71 -96.0917      72 -96.2200      73 -76.9842      74 -76.9651      75 -76.9764
      76 -77.0032      77 -75.7146      78 -76.9974      79 -77.0260      80 -77.0168
      81 -77.0009      82 -95.1610      83 -95.2237      84 -94.8433      85 -95.1048
      86 -95.2172      87 -95.2222      88 -95.1008      89 -95.1329      90 -74.3019
      91 -74.4378      92 -74.5471      93 -74.6616      94 -74.4428      95 -74.5457
      96 -74.5560      97 -41.6127      98 -41.6908      99 -41.7182     100 -41.6398
     101 -41.6743     102 -41.5634     103 -41.7069     104 -41.7458     105 -41.7335
     106 -41.6919     107 -41.7337     108 -41.5424
```

Here p = −0.518, and C = −0.015 V with a scatter of 0.040 V, so the correction is 0.246 − 0.4494 × (0.482)² + 0.4494 × (−0.518)² − (−0.518)(−0.015) − (−1)(−0.029) = +0.225 eV. Charge 0 then relaxes by (−935.5262 + (0.225)) − (−936.1679 + (0.000)) = 0.87 eV.

The level is the difference of the two formation energies, −3.16 − (−3.27) = 0.11 eV above the valence band. Between the two relaxed structures the atoms move by ΔQ = √(Σ m Δr²) = 3.40 amu^½ Å, and the furthest by 0.20 Å. ΔQ counts only the supercell's atoms, so the frequency takes the relaxation energies E′ before any correction, 0.503 eV at charge +1 and 0.642 eV at 0. Taking that one coordinate as harmonic, ħω = ħ√(2E′)/ΔQ is then 19.1 and 21.6 meV. The Huang–Rhys factors, the corrected energies over those, are 34.5 and 40.2. An emission band's width is √(8 ln 2) S_g ħω_g √(coth(ħω_e/2kT)/S_e), where g is the state that it ends in and e the one that it starts from.

| The carrier comes from or goes to the | Zero-phonon line (eV) | Absorption (eV) | Emission (eV) | Width at 300 K (eV) |
|---|---|---|---|---|
| conduction band | 1.38 − 0.11 = 1.27 | 1.27 + 0.66 = 1.93 ± 0.06 | 1.27 − 0.87 = 0.41 ± 0.06 | 0.59 |
| valence band | 0.11 | 0.11 + 0.87 = 0.97 ± 0.06 | 0.11 − 0.66 = −0.55 ± 0.06 (so no light) |  |

### The Ni vacancy (−1/−2)

Among the native defects, the two relaxed states gave these values.

| State | E_defect − E_perfect (eV) | Far atoms' constant (V) | E_corr (eV) | E_f against the pure elements, at E_F = 0 (eV) |
|---|---|---|---|---|
| Ni vacancy at −1 | 16.258 | 0.093 | 0.309 | 4.77 |
| Ni vacancy at −2 | 18.169 | 0.082 | 1.032 | 5.90 |

At charge −1, with the atoms of charge −2, VASP ended with these iterations and levels, in eV.

```
       N       E                     dE             d eps       ncg     rms          rms(c)
...
DAV:  33    -0.912904731355E+03    0.42173E-02   -0.55052E-03  2984   0.549E-01    0.358E-01
DAV:  34    -0.912898662588E+03    0.60688E-02   -0.43831E-03  2336   0.814E-01    0.388E-01
DAV:  35    -0.912896228221E+03    0.24344E-02   -0.10932E-02  3088   0.594E-01    0.344E-01
DAV:  36    -0.912896541631E+03   -0.31341E-03   -0.10061E-02  2624   0.251E-01    0.270E-01
DAV:  37    -0.912896314310E+03    0.22732E-03   -0.78563E-04  1400   0.132E-01    0.228E-01
DAV:  38    -0.912896141184E+03    0.17313E-03   -0.41660E-04  1128   0.915E-02
   1 F= -.91289614E+03 E0= -.91289203E+03  d E =-.821905E-02  mag=    30.9999

  free  energy   TOTEN  =      -912.89614118 eV
  energy  without entropy=     -912.88792214  energy(sigma->0) =     -912.89203166

 spin component 1
 k-point     1 :       0.2300   -0.2300    0.5000
  band No.  band energies     occupation
    466       1.3711      1.00000
    467       1.4334      1.00000
    468       1.4474      1.00000
    469       1.5114      0.99962
    470       1.5362      0.94695
    471       1.5430      0.87263
    472       1.5720      0.18080
    473       2.7262      0.00000
    474       2.7386      0.00000
    475       2.7439      0.00000
    476       2.7620      0.00000
    477       2.8545      0.00000
 spin component 2
 k-point     1 :       0.2300   -0.2300    0.5000
  band No.  band energies     occupation
    435       0.7941      1.00000
    436       0.8021      1.00000
    437       0.8217      1.00000
    438       0.8415      1.00000
    439       0.9022      1.00000
    440       0.9275      1.00000
    441       2.8635      0.00000
    442       4.1574      0.00000
    443       4.1775      0.00000
    444       4.1909      0.00000
    445       4.2006      0.00000
    446       4.2334      0.00000
```

This single point took 10 min of wall time on 16 CPU cores. Its potentials at the atoms were these, and are compared with those of the old charge's relaxed cell. Its atoms are Cl 1 to 72, Mn 73 to 80, Ni 81 to 87, Cu 88 to 95 and Zn 96 to 107.

```
       1 -96.3708       2 -96.2191       3 -96.3242       4 -96.2535       5 -96.2637
       6 -96.2250       7 -96.1346       8 -95.6126       9 -95.5962      10 -96.4239
      11 -95.6225      12 -95.5942      13 -96.1742      14 -96.1615      15 -96.2483
      16 -95.6153      17 -96.1966      18 -96.2021      19 -96.1796      20 -96.2389
      21 -96.1691      22 -96.2208      23 -96.2721      24 -96.3848      25 -95.5990
      26 -96.2826      27 -96.2774      28 -96.1430      29 -96.0918      30 -96.2860
      31 -96.0790      32 -96.4806      33 -96.4682      34 -96.2755      35 -96.1089
      36 -96.2892      37 -96.3638      38 -96.2241      39 -96.3450      40 -96.2991
      41 -96.2691      42 -96.1794      43 -96.1281      44 -96.1859      45 -96.2030
      46 -96.3891      47 -96.2208      48 -96.2208      49 -96.2531      50 -96.1936
      51 -96.2238      52 -96.2196      53 -96.1814      54 -96.2004      55 -96.1781
      56 -96.2606      57 -96.1746      58 -96.2128      59 -96.2195      60 -96.3198
      61 -96.2022      62 -96.3094      63 -96.2999      64 -96.1948      65 -96.1066
      66 -96.3107      67 -96.0846      68 -96.4855      69 -96.4455      70 -96.2986
      71 -96.1161      72 -96.2825      73 -77.1114      74 -77.3159      75 -77.3155
      76 -77.1613      77 -77.1806      78 -77.3038      79 -77.3415      80 -77.1087
      81 -95.2795      82 -95.1539      83 -95.2404      84 -95.3036      85 -95.3074
      86 -95.1462      87 -95.2209      88 -74.7422      89 -74.6603      90 -74.6048
      91 -74.7429      92 -74.7274      93 -74.6637      94 -74.6021      95 -74.7347
      96 -41.8261      97 -41.7880      98 -41.7957      99 -41.7743     100 -41.7902
     101 -41.7525     102 -41.8176     103 -41.8144     104 -41.8214     105 -41.7466
     106 -41.7838     107 -41.7448
```

Here p = 1.035, and C = 0.047 V with a scatter of 0.060 V, so the correction is 1.032 − 0.4494 × (−0.965)² + 0.4494 × (0.035)² − (0.035)(0.047) − (+1)(0.082) = +0.530 eV. Charge −1 then relaxes by (−912.8920 + (0.530)) − (−913.0451 + (0.309)) = 0.37 eV. At these atoms the hole is spread widely enough to count as a band's, so the defect's own relaxation energy may be larger than this.

At charge −2, with the atoms of charge −1, VASP ended with these iterations and levels, in eV.

```
       N       E                     dE             d eps       ncg     rms          rms(c)
...
DAV:  33    -0.910837635319E+03   -0.65660E-03   -0.19457E-03  2104   0.292E-01    0.136E+00
DAV:  34    -0.910836172785E+03    0.14625E-02   -0.12148E-03  1800   0.108E-01    0.115E+00
DAV:  35    -0.910835944692E+03    0.22809E-03   -0.17085E-04  1064   0.137E-01    0.792E-01
DAV:  36    -0.910836351391E+03   -0.40670E-03   -0.85227E-04  1312   0.332E-01    0.267E-01
DAV:  37    -0.910837108514E+03   -0.75712E-03   -0.16445E-03  2056   0.177E-01    0.281E-01
DAV:  38    -0.910837150197E+03   -0.41684E-04   -0.34469E-04  1144   0.875E-02
   1 F= -.91083715E+03 E0= -.91083477E+03  d E =-.475439E-02  mag=    30.0000

  free  energy   TOTEN  =      -910.83715020 eV
  energy  without entropy=     -910.83239580  energy(sigma->0) =     -910.83477300

 spin component 1
 k-point     1 :       0.2300   -0.2300    0.5000
  band No.  band energies     occupation
    466       1.8852      1.00000
    467       1.9151      1.00000
    468       1.9580      1.00000
    469       2.0220      1.00000
    470       2.3356      1.00000
    471       2.5102      0.91440
    472       2.5514      0.06174
    473       2.5579      0.02253
    474       2.5721      0.00132
    475       2.5937      0.00000
    476       2.6630      0.00000
    477       2.6913      0.00000
 spin component 2
 k-point     1 :       0.2300   -0.2300    0.5000
  band No.  band energies     occupation
    436       0.7480      1.00000
    437       0.9216      1.00000
    438       0.9342      1.00000
    439       1.1694      1.00000
    440       1.2044      1.00000
    441       1.3298      1.00000
    442       3.9824      0.00000
    443       3.9971      0.00000
    444       4.0412      0.00000
    445       4.0611      0.00000
    446       4.4815      0.00000
    447       4.5307      0.00000
```

This single point took 11 min of wall time on 16 CPU cores. Its potentials at the atoms were these, and are compared with those of the old charge's relaxed cell. Its atoms are Cl 1 to 72, Mn 73 to 80, Ni 81 to 87, Cu 88 to 95 and Zn 96 to 107.

```
       1 -96.4868       2 -96.2508       3 -96.4830       4 -96.3790       5 -96.5144
       6 -95.9453       7 -96.2950       8 -94.8998       9 -94.8633      10 -96.5546
      11 -94.8826      12 -95.0311      13 -95.9939      14 -96.2030      15 -96.1274
      16 -94.9179      17 -96.0544      18 -96.4163      19 -96.3932      20 -96.5256
      21 -96.2368      22 -96.4817      23 -96.3213      24 -96.6199      25 -94.9797
      26 -96.4670      27 -96.4552      28 -95.8815      29 -96.3151      30 -96.4478
      31 -96.3045      32 -96.5826      33 -96.6667      34 -96.4620      35 -96.2567
      36 -96.4294      37 -96.4743      38 -96.1127      39 -96.4292      40 -96.3500
      41 -96.5273      42 -95.9799      43 -96.2939      44 -95.7866      45 -95.7502
      46 -96.5227      47 -95.9131      48 -95.8873      49 -95.9272      50 -96.2548
      51 -96.2564      52 -95.8897      53 -95.8717      54 -96.3810      55 -96.3429
      56 -96.5154      57 -96.1595      58 -96.4462      59 -96.3296      60 -96.5985
      61 -95.8883      62 -96.4884      63 -96.4607      64 -96.0537      65 -96.3262
      66 -96.4520      67 -96.3072      68 -96.6248      69 -96.6657      70 -96.4664
      71 -96.2613      72 -96.3857      73 -76.9025      74 -76.2903      75 -76.4980
      76 -76.5914      77 -76.5571      78 -76.5047      79 -76.3408      80 -76.9031
      81 -95.4863      82 -95.3671      83 -95.4124      84 -95.4692      85 -94.9874
      86 -95.3528      87 -95.4300      88 -74.8185      89 -74.7899      90 -74.7898
      91 -74.7847      92 -74.8261      93 -74.7744      94 -74.7617      95 -74.7654
      96 -42.0396      97 -41.8355      98 -41.9066      99 -41.9208     100 -41.7498
     101 -41.9686     102 -42.0294     103 -41.7589     104 -41.9582     105 -41.8495
     106 -41.8126     107 -41.9802
```

Here p = 0.518, and C = −0.101 V with a scatter of 0.188 V, so the correction is 0.309 − 0.4494 × (−0.482)² + 0.4494 × (−1.482)² − (−1.482)(−0.101) − (−1)(0.093) = +1.135 eV. Charge −2 then relaxes by (−910.8348 + (1.135)) − (−911.1340 + (1.032)) = 0.40 eV. At these atoms the electron is spread widely enough to count as a band's, so the defect's own relaxation energy may be larger than this.

The level is the difference of the two formation energies, 5.90 − (4.77) = 1.13 eV above the valence band. At charge −1 the hole is on a host Mn 3.5 Å away. A carrier spread out at the other charge's atoms, so the marked energies may be only bounds, with no band shape.

| The carrier comes from or goes to the | Zero-phonon line (eV) | Absorption (eV) | Emission (eV) | Width at 300 K (eV) |
|---|---|---|---|---|
| conduction band | 1.38 − 1.13 = 0.26 | 0.26 + 0.37 = 0.63 ± 0.09 or more | 0.26 − 0.40 = −0.15 ± 0.29 or less (so no light) |  |
| valence band | 1.13 | 1.13 + 0.40 = 1.53 ± 0.29 or more | 1.13 − 0.37 = 0.75 ± 0.09 or less |  |

### The Ni vacancy (0/−1)

Among the native defects, the two relaxed states gave these values.

| State | E_defect − E_perfect (eV) | Far atoms' constant (V) | E_corr (eV) | E_f against the pure elements, at E_F = 0 (eV) |
|---|---|---|---|---|
| Ni vacancy at 0 | 14.423 | 0.000 | 0.000 | 4.14 |
| Ni vacancy at −1 | 16.258 | 0.093 | 0.309 | 4.77 |

At charge 0, with the atoms of charge −1, VASP ended with these iterations and levels, in eV.

```
       N       E                     dE             d eps       ncg     rms          rms(c)
...
DAV:  28    -0.914674963956E+03    0.15516E-03   -0.43913E-03  2608   0.184E-01    0.349E-01
DAV:  29    -0.914674419109E+03    0.54485E-03   -0.25843E-04  1176   0.153E-01    0.303E-01
DAV:  30    -0.914672541271E+03    0.18778E-02   -0.19462E-03  1984   0.496E-01    0.201E-01
DAV:  31    -0.914671694044E+03    0.84723E-03   -0.31462E-03  2536   0.354E-01    0.159E-01
DAV:  32    -0.914671680337E+03    0.13707E-04   -0.25951E-03  2472   0.141E-01    0.131E-01
DAV:  33    -0.914671619584E+03    0.60753E-04   -0.19166E-04  1096   0.859E-02
   1 F= -.91467162E+03 E0= -.91466581E+03  d E =-.116288E-01  mag=    28.0002

  free  energy   TOTEN  =      -914.67161958 eV
  energy  without entropy=     -914.65999076  energy(sigma->0) =     -914.66580517

 spin component 1
 k-point     1 :       0.2300   -0.2300    0.5000
  band No.  band energies     occupation
    464       1.1954      1.00000
    465       1.2373      1.00000
    466       1.3022      1.00000
    467       1.3388      1.00000
    468       1.3904      0.97800
    469       1.4147      0.61594
    470       1.4223      0.40606
    471       1.5251      0.00000
    472       2.8604      0.00000
    473       2.8707      0.00000
    474       2.8768      0.00000
    475       2.8881      0.00000
 spin component 2
 k-point     1 :       0.2300   -0.2300    0.5000
  band No.  band energies     occupation
    436       0.8910      1.00000
    437       0.8946      1.00000
    438       0.9171      1.00000
    439       0.9488      1.00000
    440       1.0040      1.00000
    441       1.0232      1.00000
    442       3.9622      0.00000
    443       4.0202      0.00000
    444       4.2177      0.00000
    445       4.2396      0.00000
    446       4.2718      0.00000
    447       4.2979      0.00000
```

This single point took 6 min of wall time on 16 CPU cores. Its potentials at the atoms were these, and are compared with those of the old charge's relaxed cell. Its atoms are Cl 1 to 72, Mn 73 to 80, Ni 81 to 87, Cu 88 to 95 and Zn 96 to 107.

```
       1 -96.3098       2 -96.2613       3 -96.2328       4 -96.2592       5 -96.2056
       6 -96.5694       7 -96.0061       8 -96.2091       9 -96.0492      10 -96.2827
      11 -96.0915      12 -95.7322      13 -96.2709      14 -96.2150      15 -96.3160
      16 -96.2115      17 -96.2762      18 -96.1943      19 -96.1568      20 -96.1562
      21 -96.2089      22 -96.1657      23 -96.2761      24 -96.2593      25 -95.7170
      26 -96.1515      27 -96.1323      28 -96.2277      29 -95.9631      30 -96.1698
      31 -95.9372      32 -96.3751      33 -96.3380      34 -96.1347      35 -95.9882
      36 -96.2283      37 -96.3169      38 -96.3199      39 -96.2494      40 -96.3228
      41 -96.2288      42 -96.2714      43 -95.9935      44 -96.3507      45 -96.3653
      46 -96.2711      47 -96.3588      48 -96.7092      49 -96.6869      50 -96.2554
      51 -96.2921      52 -96.3534      53 -96.2661      54 -96.2055      55 -96.1549
      56 -96.1675      57 -96.2117      58 -96.1352      59 -96.2157      60 -96.2506
      61 -96.5922      62 -96.1712      63 -96.1558      64 -96.2487      65 -95.9749
      66 -96.1758      67 -95.9485      68 -96.3802      69 -96.3272      70 -96.1499
      71 -95.9897      72 -96.2235      73 -77.2668      74 -78.2454      75 -77.4473
      76 -77.3197      77 -77.3918      78 -77.4136      79 -78.6042      80 -77.3031
      81 -95.2326      82 -95.0473      83 -95.1777      84 -95.2568      85 -95.4953
      86 -95.0411      87 -95.1648      88 -74.6111      89 -74.5018      90 -74.4722
      91 -74.6079      92 -74.6185      93 -74.5297      94 -74.4725      95 -74.6122
      96 -41.7173      97 -41.8320      98 -41.7795      99 -41.7368     100 -41.8434
     101 -41.6265     102 -41.7153     103 -41.8849     104 -41.8069     105 -41.7208
     106 -41.8046     107 -41.6156
```

Here p = 0.518, and C = 0.052 V with a scatter of 0.061 V, so the correction is 0.309 − 0.4494 × (−0.482)² + 0.4494 × (0.518)² − (0.518)(0.052) − (+1)(0.093) = +0.206 eV. Charge 0 then relaxes by (−914.6658 + (0.206)) − (−914.8801 + (0.000)) = 0.42 eV. At these atoms the hole is spread widely enough to count as a band's, so the defect's own relaxation energy may be larger than this.

At charge −1, with the atoms of charge 0, VASP ended with these iterations and levels, in eV.

```
       N       E                     dE             d eps       ncg     rms          rms(c)
...
DAV:  28    -0.912695161705E+03    0.59198E-02   -0.33251E-02  3280   0.122E+00    0.125E+00
DAV:  29    -0.912691829345E+03    0.33324E-02   -0.28667E-02  3216   0.785E-01    0.830E-01
DAV:  30    -0.912690780136E+03    0.10492E-02   -0.60491E-03  2880   0.371E-01    0.825E-01
DAV:  31    -0.912688763437E+03    0.20167E-02   -0.58369E-03  2768   0.515E-01    0.531E-01
DAV:  32    -0.912688745846E+03    0.17591E-04   -0.82914E-03  3024   0.509E-01    0.188E-01
DAV:  33    -0.912688826657E+03   -0.80810E-04   -0.15284E-03  1680   0.126E-01
   1 F= -.91268883E+03 E0= -.91268882E+03  d E =-.227175E-04  mag=    30.9996

  free  energy   TOTEN  =      -912.68882666 eV
  energy  without entropy=     -912.68880394  energy(sigma->0) =     -912.68881530

 spin component 1
 k-point     1 :       0.2300   -0.2300    0.5000
  band No.  band energies     occupation
    466       1.5835      1.00000
    467       1.7107      1.00000
    468       1.7487      1.00000
    469       1.8024      1.00000
    470       1.8687      1.00000
    471       2.4601      0.99979
    472       2.5598      0.00021
    473       2.6275      0.00000
    474       2.6400      0.00000
    475       2.6443      0.00000
    476       2.6763      0.00000
    477       2.7437      0.00000
 spin component 2
 k-point     1 :       0.2300   -0.2300    0.5000
  band No.  band energies     occupation
    435       0.7823      1.00000
    436       0.8028      1.00000
    437       0.8158      1.00000
    438       0.9689      1.00000
    439       0.9925      1.00000
    440       1.0339      1.00000
    441       2.7746      0.00000
    442       4.0486      0.00000
    443       4.0602      0.00000
    444       4.1077      0.00000
    445       4.1191      0.00000
    446       4.2948      0.00000
```

This single point took 16 min of wall time on 16 CPU cores. Its potentials at the atoms were these, and are compared with those of the old charge's relaxed cell. Its atoms are Cl 1 to 72, Mn 73 to 80, Ni 81 to 87, Cu 88 to 95 and Zn 96 to 107.

```
       1 -96.4148       2 -96.2694       3 -96.3673       4 -96.3427       5 -96.4571
       6 -96.1412       7 -96.2045       8 -95.4261       9 -95.4255      10 -96.4652
      11 -95.4118      12 -95.1034      13 -96.0490      14 -96.2158      15 -96.1138
      16 -95.4137      17 -96.1345      18 -96.3852      19 -96.3761      20 -96.4333
      21 -96.2680      22 -96.4254      23 -96.3048      24 -96.5517      25 -95.0894
      26 -96.3946      27 -96.3734      28 -95.9445      29 -96.2282      30 -96.3287
      31 -96.1889      32 -96.4945      33 -96.5801      34 -96.3498      35 -96.1583
      36 -96.3591      37 -96.3965      38 -96.1157      39 -96.3240      40 -96.3241
      41 -96.4652      42 -96.0540      43 -96.2019      44 -95.8638      45 -95.8603
      46 -96.4480      47 -96.0005      48 -96.2080      49 -96.1106      50 -96.2812
      51 -96.2621      52 -96.0002      53 -95.9562      54 -96.3869      55 -96.3812
      56 -96.4259      57 -96.2072      58 -96.4109      59 -96.3106      60 -96.5307
      61 -96.2179      62 -96.4062      63 -96.3887      64 -96.1366      65 -96.2361
      66 -96.3855      67 -96.2201      68 -96.5574      69 -96.5920      70 -96.4034
      71 -96.1655      72 -96.3219      73 -76.9941      74 -77.4202      75 -76.6486
      76 -76.7237      77 -76.7060      78 -76.6517      79 -77.4409      80 -77.0028
      81 -95.4185      82 -95.2718      83 -95.3666      84 -95.4091      85 -95.1355
      86 -95.2736      87 -95.3832      88 -74.8276      89 -74.7461      90 -74.6932
      91 -74.7208      92 -74.8434      93 -74.7453      94 -74.6875      95 -74.8322
      96 -41.9388      97 -41.8581      98 -41.8748      99 -41.8812     100 -41.7878
     101 -41.8511     102 -41.9287     103 -41.8091     104 -41.9278     105 -41.8236
     106 -41.8392     107 -41.8573
```

Here p = 0.000, and C = −0.091 V with a scatter of 0.227 V, so the correction is 0.000 − 0.4494 × (0.000)² + 0.4494 × (−1.000)² − (−1.000)(−0.091) − (−1)(0.000) = +0.359 eV. Charge −1 then relaxes by (−912.6888 + (0.359)) − (−913.0451 + (0.309)) = 0.41 eV. At these atoms the electron is spread widely enough to count as a band's, so the defect's own relaxation energy may be larger than this.

The level is the difference of the two formation energies, 4.77 − (4.14) = 0.64 eV above the valence band. At charge 0 a hole is on a host Mn 3.6 Å away. At charge −1 the hole is on a host Mn 3.5 Å away. A carrier spread out at the other charge's atoms, so the marked energies may be only bounds, with no band shape.

| The carrier comes from or goes to the | Zero-phonon line (eV) | Absorption (eV) | Emission (eV) | Width at 300 K (eV) |
|---|---|---|---|---|
| conduction band | 1.38 − 0.64 = 0.74 | 0.74 + 0.42 = 1.16 ± 0.05 or more | 0.74 − 0.41 = 0.34 ± 0.23 or less |  |
| valence band | 0.64 | 0.64 + 0.41 = 1.04 ± 0.23 or more | 0.64 − 0.42 = 0.22 ± 0.05 or less |  |

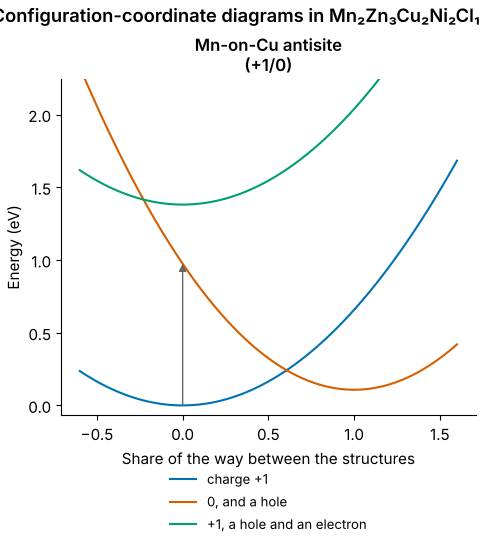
For one transition that has a band shape, each charge state's energy along the straight line between the two relaxed structures, drawn as a parabola through its two calculated points. The arrow up is absorption of an electron from the valence band into the defect, and any arrow down is emission as a hole is caught. The green curve is the blue one raised by the gap.

### Limits

Only two points fix each parabola, so a large change of structure is described roughly. No transition's strength was calculated, nor the rate at which it would pass without light, so these are where bands would lie and not how bright they would be. An absorption above the gap would be hidden by the crystal's own. The error bars leave out the cell's size and the functional.
